# Simulated properties of La2GaCu10Si5Sb6, polymorph F1

La2GaCu10Si5Sb6 is treated as an alloy, with no charges. A structure search gave the polymorphs and their orderings their names. “The learned potential” is the interatomic potential of that search. PET-MAD and PET-OMat are open learned potentials, and are named wherever they're used. Our DFT code, like VASP, is a plane-wave DFT code. These logs supplement a report on the compound, whose other calculations supply the inputs that aren't derived here.

F1-1, one ordering of polymorph F1, as relaxed in r²SCAN+rVV10 with no U, in fractional coordinates:
Cm; a 11.555, b 4.132, c 18.348, α 90.0, β 94.6, γ 90.0
La 2a 0.041 0.000 0.905
La 2a 0.206 0.000 0.131
Ga 2a 0.157 0.500 0.261
Si 2a 0.127 0.000 0.616
Si 2a 0.418 0.500 0.622
Si 2a 0.024 0.500 0.042
Si 2a 0.399 0.000 0.542
Si 2a 0.108 0.500 0.535
Cu 2a 0.132 0.500 0.402
Cu 2a 0.458 0.000 0.305
Cu 2a 0.317 0.500 0.496
Cu 2a 0.355 0.000 0.964
Cu 2a 0.439 0.500 0.071
Cu 2a 0.004 0.500 0.166
Cu 2a 0.208 0.500 0.661
Cu 2a 0.339 0.000 0.671
Cu 2a 0.187 0.000 0.485
Cu 2a 0.395 0.500 0.752
Sb 2a 0.054 0.500 0.763
Sb 2a 0.248 0.000 0.344
Sb 2a 0.400 0.500 0.214
Sb 2a 0.308 0.000 0.822
Sb 2a 0.477 0.500 0.400
Sb 2a 0.232 0.500 0.990
La has 17 or 19 neighbours at 3.15–4.43 Å (uncounted ones from 3.95); Ga has 7 neighbours at 2.38–3.23 Å (uncounted ones from 3.01); Cu has 8 to 12 neighbours at 2.30–3.71 Å (uncounted ones from 3.37); Si has 7 to 9 neighbours at 2.30–3.29 Å; Sb has 6 to 8 neighbours at 2.57–3.89 Å (uncounted ones from 3.01).

A calculation below may use another cell or other axes, or relax the structure again.

## Vibrations at the zone centre, in DFT: polymorph F1 of La2GaCu10Si5Sb6

The state of this polymorph that was run is F1-1.

### The relaxed cell

Frequencies are curvatures of the energy at its minimum, and a low one moves a lot with a small error in the structure. So the cell and the atoms were relaxed again with the settings that give the forces: r²SCAN+rVV10 in our DFT code, with projector-augmented waves up to 500 eV and a mesh of 9×6×2 k-points through Γ. All the runs here are without spin polarisation or spin–orbit coupling, so what follows holds for the unpolarised crystal only. Our DFT code's steps follow, between which the energy can also shift slightly as the basis follows the cell. The aim was forces under 0.004 eV/Å and stresses under 0.01 GPa.

| Step | Energy above the lowest (meV/atom) | Largest force component (eV/Å) | Pressure (GPa) |
| --- | --- | --- | --- |
| 1 | 0.207 | 0.0744 | -0.404 |
| 2 | 0.112 | 0.0996 | 0.175 |
| 3 | 0.021 | 0.0480 | 0.044 |
| 4 | 0.001 | 0.0042 | 0.004 |
| 5 | 0.000 | 0.0029 | -0.002 |

The volume went from 18.209 to 18.126 Å³ per atom. The total energy at rest is -5199.8692 eV per atom, which compares only with runs of the same build and settings. The space group is P1 and the point group 1. The primitive cell that it returned, averaged over that symmetry, has these vectors, as rows in Å. They fix the Cartesian axes x, y and z of every tensor below:

```
 -0.0009   -4.1347   -0.0013
 -5.7677    2.0661    0.0028
  1.4907   -0.0053  -18.2411
```

| Atom | Fractional coordinates in the primitive cell |
| --- | --- |
| Si1 | 0.12781 0.25471 0.61527 |
| Si2 | 0.91825 0.83604 0.62179 |
| Si3 | 0.52330 0.04746 0.04214 |
| Si4 | 0.39986 0.79853 0.54227 |
| Si5 | 0.60868 0.21694 0.53466 |
| Cu1 | 0.63266 0.26506 0.40201 |
| Cu2 | 0.45798 0.91551 0.30550 |
| Cu3 | 0.81834 0.63548 0.49543 |
| Cu4 | 0.35353 0.70844 0.96446 |
| Cu5 | 0.93690 0.87510 0.07086 |
| Cu6 | 0.50370 0.00719 0.16614 |
| Cu7 | 0.70841 0.41567 0.66108 |
| Cu8 | 0.33920 0.67773 0.67129 |
| Cu9 | 0.18795 0.37514 0.48505 |
| Cu10 | 0.89498 0.79005 0.75177 |
| Ga1 | 0.65660 0.31403 0.26115 |
| Sb1 | 0.55501 0.10951 0.76277 |
| Sb2 | 0.24827 0.49755 0.34334 |
| Sb3 | 0.90047 0.80092 0.21379 |
| Sb4 | 0.30678 0.61439 0.82204 |
| Sb5 | 0.97805 0.95615 0.40037 |
| Sb6 | 0.73069 0.46249 0.99029 |
| La1 | 0.03951 0.07931 0.90470 |
| La2 | 0.20446 0.40946 0.13180 |

Within 0.02 Å the structure has the symmetry Cm, so a line or a tensor's entry that only P1 allows may be a remnant of the relaxation.

On the 9×6×2 k-mesh, r²SCAN+rVV10 gives this structure no gap. The levels are filled as a metal's, with a Gaussian smearing of 0.1 eV, and the frequencies can depend on both that width and the mesh. The response to an electric field wasn't calculated, as that is done here only for gaps above 0.3 eV.

### Displaced cells and force constants

Each atom that symmetry doesn't relate to an earlier one was moved by 0.015 Å, in as many directions as its site's symmetry needs, and in both senses unless symmetry turns one into the other. That takes 144 cells, where there would be 144 without symmetry. Our DFT code returned these energies in eV (at zero smearing) and forces along x, y and z in eV/Å, with the shifts in Å:

```
at rest; energy -124796.859819
Si1 -0.00031 -0.00065 -0.00002
Si2 0.00029 -0.00010 0.00042
Si3 -0.00048 0.00026 -0.00151
Si4 0.00029 0.00026 0.00031
Si5 -0.00036 0.00047 -0.00030
Cu1 0.00075 -0.00056 -0.00028
Cu2 -0.00028 -0.00064 -0.00024
Cu3 -0.00010 0.00062 0.00016
Cu4 -0.00071 -0.00007 -0.00023
Cu5 0.00013 -0.00025 0.00030
Cu6 -0.00047 0.00055 -0.00046
Cu7 -0.00012 0.00022 0.00055
Cu8 0.00010 -0.00005 0.00108
Cu9 0.00060 0.00013 -0.00085
Cu10 -0.00074 -0.00007 -0.00003
Ga1 0.00043 0.00065 0.00286
Sb1 0.00049 -0.00007 -0.00016
Sb2 0.00054 0.00071 -0.00241
Sb3 -0.00109 0.00010 0.00074
Sb4 -0.00036 -0.00009 0.00040
Sb5 -0.00178 -0.00125 -0.00030
Sb6 0.00129 -0.00021 0.00004
La1 0.00033 0.00019 -0.00001
La2 0.00154 -0.00016 -0.00008

Si1 moved by 0.00000 -0.01500 0.00000; energy -124796.858916
Si1 0.00049 0.11990 -0.00032
Si2 -0.00007 -0.00411 0.00050
Si3 -0.00046 0.00059 -0.00153
Si4 0.00051 -0.00542 0.00026
Si5 -0.00037 -0.03888 0.00140
Cu1 0.00075 -0.00074 -0.00025
Cu2 -0.00022 0.00060 -0.00018
Cu3 -0.00007 -0.00015 0.00025
Cu4 -0.00075 -0.00007 -0.00018
Cu5 0.00006 -0.00035 0.00033
Cu6 -0.00046 0.00080 -0.00048
Cu7 -0.00107 -0.07198 -0.00061
Cu8 0.00020 -0.00129 0.00113
Cu9 0.00067 0.00734 -0.00109
Cu10 -0.00071 -0.00147 -0.00001
Ga1 0.00037 -0.00010 0.00278
Sb1 0.00056 -0.00018 -0.00020
Sb2 0.00063 0.00189 -0.00232
Sb3 -0.00109 0.00125 0.00063
Sb4 -0.00025 -0.00057 0.00025
Sb5 -0.00187 -0.00536 -0.00030
Sb6 0.00129 0.00036 0.00006
La1 0.00030 -0.00160 -0.00003
La2 0.00154 -0.00045 -0.00008

Si1 moved by 0.00000 0.01500 0.00000; energy -124796.858914
Si1 0.00113 -0.12120 0.00011
Si2 0.00017 0.00391 0.00024
Si3 -0.00051 -0.00007 -0.00149
Si4 0.00024 0.00595 0.00043
Si5 -0.00029 0.03978 0.00098
Cu1 0.00076 -0.00038 -0.00029
Cu2 -0.00032 -0.00187 -0.00028
Cu3 -0.00007 0.00140 0.00009
Cu4 -0.00068 -0.00006 -0.00028
Cu5 0.00020 -0.00014 0.00027
Cu6 -0.00049 0.00029 -0.00042
Cu7 -0.00157 0.07246 -0.00083
Cu8 0.00019 0.00120 0.00115
Cu9 0.00067 -0.00707 -0.00101
Cu10 -0.00081 0.00133 -0.00004
Ga1 0.00047 0.00141 0.00291
Sb1 0.00042 0.00005 -0.00014
Sb2 0.00049 -0.00048 -0.00247
Sb3 -0.00108 -0.00106 0.00087
Sb4 -0.00038 0.00037 0.00053
Sb5 -0.00172 0.00286 -0.00030
Sb6 0.00131 -0.00078 0.00004
La1 0.00033 0.00197 0.00002
La2 0.00153 0.00013 -0.00008

Si1 moved by -0.01412 0.00506 0.00001; energy -124796.858773
Si1 0.12725 -0.04232 0.01428
Si2 -0.08004 0.00143 0.00545
Si3 -0.00024 0.00010 -0.00111
Si4 -0.00688 0.00208 -0.00564
Si5 -0.00207 0.01373 -0.00189
Cu1 0.00012 -0.00047 -0.00036
Cu2 -0.00060 -0.00100 0.00002
Cu3 -0.00610 0.00080 0.00477
Cu4 -0.00100 -0.00010 -0.00013
Cu5 0.00025 -0.00019 -0.00004
Cu6 -0.00066 0.00047 -0.00036
Cu7 -0.01366 0.02553 -0.01341
Cu8 -0.01115 0.00042 -0.00410
Cu9 -0.00447 -0.00232 0.00351
Cu10 -0.00326 0.00038 -0.00047
Ga1 0.00020 0.00091 0.00293
Sb1 0.00083 0.00004 0.00347
Sb2 0.00057 0.00024 -0.00270
Sb3 -0.00066 -0.00029 0.00128
Sb4 0.00078 0.00009 -0.00289
Sb5 -0.00192 0.00016 -0.00182
Sb6 0.00165 -0.00034 0.00036
La1 -0.00042 0.00079 -0.00113
La2 0.00148 -0.00012 -0.00001

Si1 moved by 0.01412 -0.00506 -0.00001; energy -124796.858832
Si1 -0.13230 0.03959 -0.01298
Si2 0.08592 -0.00134 -0.00470
Si3 -0.00072 0.00043 -0.00190
Si4 0.00769 -0.00161 0.00616
Si5 0.00127 -0.01299 0.00107
Cu1 0.00142 -0.00064 -0.00018
Cu2 0.00004 -0.00027 -0.00049
Cu3 0.00608 0.00041 -0.00443
Cu4 -0.00041 -0.00004 -0.00034
Cu5 0.00001 -0.00030 0.00063
Cu6 -0.00028 0.00063 -0.00055
Cu7 0.01343 -0.02357 0.01406
Cu8 0.01017 -0.00056 0.00570
Cu9 0.00566 0.00250 -0.00506
Cu10 0.00178 -0.00050 0.00040
Ga1 0.00067 0.00040 0.00276
Sb1 0.00009 -0.00017 -0.00375
Sb2 0.00056 0.00118 -0.00211
Sb3 -0.00151 0.00049 0.00027
Sb4 -0.00146 -0.00028 0.00372
Sb5 -0.00173 -0.00266 0.00110
Sb6 0.00094 -0.00008 -0.00025
La1 0.00108 -0.00042 0.00107
La2 0.00160 -0.00019 -0.00018

Si1 moved by 0.00122 0.00000 -0.01495; energy -124796.859156
Si1 0.00346 -0.00082 0.08227
Si2 0.00731 -0.00002 -0.00441
Si3 -0.00045 0.00018 -0.00140
Si4 -0.00742 0.00005 -0.00022
Si5 -0.00005 0.00073 -0.02381
Cu1 0.00058 -0.00048 -0.00086
Cu2 -0.00020 -0.00061 -0.00034
Cu3 0.00280 0.00068 -0.00240
Cu4 -0.00114 -0.00011 0.00012
Cu5 0.00011 -0.00022 0.00023
Cu6 -0.00033 0.00060 -0.00058
Cu7 -0.00677 0.00035 -0.00575
Cu8 -0.00679 -0.00005 -0.00513
Cu9 0.00687 0.00003 -0.02310
Cu10 0.00122 -0.00011 -0.00264
Ga1 -0.00030 0.00051 0.00312
Sb1 0.00323 -0.00025 -0.00237
Sb2 0.00088 0.00074 -0.00049
Sb3 -0.00102 0.00007 0.00211
Sb4 0.00061 0.00006 -0.00735
Sb5 -0.00538 -0.00124 -0.00497
Sb6 0.00094 -0.00023 0.00100
La1 0.00038 0.00032 -0.00118
La2 0.00146 -0.00018 -0.00184

Si1 moved by -0.00122 0.00000 0.01495; energy -124796.859230
Si1 -0.00284 -0.00047 -0.08601
Si2 -0.00699 -0.00018 0.00524
Si3 -0.00052 0.00034 -0.00160
Si4 0.00809 0.00048 0.00100
Si5 -0.00070 0.00019 0.02427
Cu1 0.00094 -0.00064 0.00041
Cu2 -0.00033 -0.00066 -0.00011
Cu3 -0.00288 0.00056 0.00274
Cu4 -0.00029 -0.00003 -0.00058
Cu5 0.00015 -0.00028 0.00037
Cu6 -0.00063 0.00050 -0.00031
Cu7 0.00633 0.00010 0.00732
Cu8 0.00687 -0.00005 0.00739
Cu9 -0.00644 0.00023 0.02329
Cu10 -0.00266 -0.00004 0.00258
Ga1 0.00117 0.00080 0.00259
Sb1 -0.00231 0.00011 0.00202
Sb2 0.00019 0.00067 -0.00424
Sb3 -0.00116 0.00012 -0.00062
Sb4 -0.00130 -0.00024 0.00805
Sb5 0.00175 -0.00127 0.00438
Sb6 0.00164 -0.00019 -0.00088
La1 0.00030 0.00006 0.00107
La2 0.00162 -0.00014 0.00165

Si2 moved by 0.00000 -0.01500 0.00000; energy -124796.859091
Si1 -0.00007 -0.00466 -0.00001
Si2 -0.00071 0.09585 0.00000
Si3 -0.00048 0.00033 -0.00154
Si4 0.00049 -0.04207 0.00163
Si5 -0.00048 -0.00476 -0.00028
Cu1 0.00077 -0.00119 -0.00021
Cu2 -0.00030 -0.00001 -0.00029
Cu3 -0.00012 0.00947 -0.00006
Cu4 -0.00067 -0.00032 -0.00021
Cu5 0.00011 -0.00016 0.00028
Cu6 -0.00050 0.00056 -0.00041
Cu7 -0.00023 -0.00059 0.00065
Cu8 0.00092 -0.04830 0.00022
Cu9 0.00058 -0.00006 -0.00084
Cu10 -0.00075 0.00199 0.00009
Ga1 0.00040 0.00079 0.00279
Sb1 0.00059 -0.00147 -0.00018
Sb2 0.00050 0.00139 -0.00248
Sb3 -0.00100 0.00038 0.00070
Sb4 -0.00046 -0.00052 0.00030
Sb5 -0.00182 -0.00454 -0.00013
Sb6 0.00133 -0.00040 -0.00005
La1 0.00040 -0.00160 0.00008
La2 0.00150 -0.00010 -0.00003

Si2 moved by 0.00000 0.01500 0.00000; energy -124796.859105
Si1 -0.00012 0.00336 -0.00017
Si2 -0.00081 -0.09607 -0.00017
Si3 -0.00047 0.00019 -0.00147
Si4 0.00045 0.04261 0.00193
Si5 -0.00032 0.00570 -0.00017
Cu1 0.00070 0.00008 -0.00032
Cu2 -0.00028 -0.00126 -0.00018
Cu3 -0.00027 -0.00823 -0.00016
Cu4 -0.00077 0.00018 -0.00024
Cu5 0.00014 -0.00033 0.00032
Cu6 -0.00046 0.00054 -0.00050
Cu7 -0.00030 0.00105 0.00058
Cu8 0.00114 0.04821 0.00015
Cu9 0.00058 0.00033 -0.00089
Cu10 -0.00073 -0.00213 0.00003
Ga1 0.00046 0.00052 0.00292
Sb1 0.00044 0.00133 -0.00002
Sb2 0.00061 0.00002 -0.00233
Sb3 -0.00120 -0.00019 0.00076
Sb4 -0.00023 0.00033 0.00046
Sb5 -0.00171 0.00204 -0.00042
Sb6 0.00126 -0.00003 0.00014
La1 0.00029 0.00198 -0.00013
La2 0.00159 -0.00021 -0.00013

Si2 moved by -0.01412 0.00506 0.00001; energy -124796.858783
Si1 -0.08601 0.00043 0.00013
Si2 0.13098 -0.03174 -0.02170
Si3 -0.00037 0.00027 -0.00174
Si4 -0.00278 0.01451 -0.00144
Si5 -0.00416 0.00222 0.00414
Cu1 0.00079 -0.00033 -0.00023
Cu2 -0.00015 -0.00076 -0.00038
Cu3 -0.00488 -0.00219 -0.00735
Cu4 -0.00074 0.00009 -0.00021
Cu5 -0.00019 -0.00031 0.00064
Cu6 -0.00045 0.00050 -0.00055
Cu7 -0.01262 0.00055 0.00537
Cu8 -0.00985 0.01557 0.01169
Cu9 -0.00264 0.00023 -0.00589
Cu10 -0.00310 -0.00072 0.01326
Ga1 0.00032 0.00062 0.00262
Sb1 0.00052 0.00036 -0.00272
Sb2 -0.00012 0.00039 -0.00111
Sb3 -0.00158 -0.00009 0.00015
Sb4 -0.00364 0.00005 0.00509
Sb5 -0.00244 -0.00013 0.00199
Sb6 0.00102 -0.00011 -0.00024
La1 0.00050 0.00069 -0.00149
La2 0.00161 -0.00011 -0.00002

Si2 moved by 0.01412 -0.00506 -0.00001; energy -124796.858880
Si1 0.08006 -0.00207 0.00024
Si2 -0.12577 0.03288 0.02284
Si3 -0.00060 0.00024 -0.00126
Si4 0.00328 -0.01408 0.00184
Si5 0.00335 -0.00125 -0.00480
Cu1 0.00073 -0.00079 -0.00030
Cu2 -0.00042 -0.00052 -0.00012
Cu3 0.00463 0.00354 0.00790
Cu4 -0.00069 -0.00022 -0.00026
Cu5 0.00046 -0.00019 -0.00005
Cu6 -0.00050 0.00060 -0.00036
Cu7 0.01352 -0.00006 -0.00463
Cu8 0.01017 -0.01676 -0.00993
Cu9 0.00375 0.00005 0.00423
Cu10 0.00139 0.00061 -0.01319
Ga1 0.00054 0.00068 0.00307
Sb1 0.00049 -0.00050 0.00240
Sb2 0.00121 0.00102 -0.00373
Sb3 -0.00059 0.00028 0.00138
Sb4 0.00291 -0.00025 -0.00423
Sb5 -0.00112 -0.00238 -0.00267
Sb6 0.00156 -0.00031 0.00033
La1 0.00014 -0.00030 0.00145
La2 0.00148 -0.00021 -0.00014

Si2 moved by 0.00122 0.00000 -0.01495; energy -124796.858808
Si1 0.01248 -0.00051 -0.00462
Si2 -0.03564 -0.00003 0.13176
Si3 -0.00080 0.00019 -0.00170
Si4 -0.00146 0.00016 -0.02703
Si5 0.00484 0.00060 -0.00223
Cu1 0.00146 -0.00048 -0.00027
Cu2 -0.00062 -0.00068 0.00020
Cu3 -0.00772 0.00057 -0.02516
Cu4 -0.00106 -0.00006 0.00034
Cu5 0.00010 -0.00025 0.00027
Cu6 -0.00042 0.00057 -0.00024
Cu7 0.00678 0.00017 -0.00301
Cu8 0.01095 0.00004 -0.00324
Cu9 -0.00073 0.00009 -0.00244
Cu10 0.00800 -0.00006 -0.04188
Ga1 0.00091 0.00067 0.00249
Sb1 -0.00767 -0.00026 -0.00291
Sb2 0.00034 0.00065 -0.00288
Sb3 -0.00117 0.00004 0.00090
Sb4 0.00639 -0.00007 -0.00996
Sb5 0.00160 -0.00125 -0.00562
Sb6 0.00209 -0.00025 0.00049
La1 0.00008 0.00035 -0.00337
La2 0.00127 -0.00019 0.00011

Si2 moved by -0.00122 0.00000 0.01495; energy -124796.858816
Si1 -0.01271 -0.00079 0.00415
Si2 0.03353 -0.00017 -0.13067
Si3 -0.00016 0.00033 -0.00130
Si4 0.00236 0.00037 0.02867
Si5 -0.00550 0.00033 0.00201
Cu1 0.00010 -0.00063 -0.00029
Cu2 0.00006 -0.00059 -0.00063
Cu3 0.00844 0.00067 0.02732
Cu4 -0.00036 -0.00007 -0.00081
Cu5 0.00016 -0.00024 0.00033
Cu6 -0.00053 0.00052 -0.00067
Cu7 -0.00705 0.00028 0.00428
Cu8 -0.01042 -0.00014 0.00577
Cu9 0.00181 0.00018 0.00067
Cu10 -0.00875 -0.00008 0.03845
Ga1 -0.00002 0.00064 0.00322
Sb1 0.00857 0.00012 0.00255
Sb2 0.00068 0.00076 -0.00193
Sb3 -0.00102 0.00015 0.00055
Sb4 -0.00692 -0.00012 0.01051
Sb5 -0.00515 -0.00125 0.00523
Sb6 0.00049 -0.00018 -0.00040
La1 0.00060 0.00003 0.00320
La2 0.00180 -0.00012 -0.00024

Si3 moved by 0.00000 -0.01500 0.00000; energy -124796.859022
Si1 -0.00036 -0.00033 -0.00010
Si2 0.00032 -0.00003 0.00035
Si3 -0.00184 0.10681 -0.00069
Si4 0.00035 0.00007 0.00035
Si5 -0.00044 0.00004 -0.00028
Cu1 0.00070 -0.00067 -0.00023
Cu2 -0.00034 -0.00177 -0.00024
Cu3 -0.00007 0.00071 0.00019
Cu4 -0.00099 0.00796 -0.00039
Cu5 0.00187 -0.08486 -0.00058
Cu6 -0.00048 0.00562 -0.00027
Cu7 -0.00010 0.00006 0.00055
Cu8 0.00014 -0.00007 0.00109
Cu9 0.00059 0.00015 -0.00090
Cu10 -0.00074 -0.00050 -0.00004
Ga1 0.00043 0.00014 0.00295
Sb1 0.00059 -0.00161 -0.00022
Sb2 0.00063 0.00095 -0.00250
Sb3 -0.00119 -0.00270 0.00082
Sb4 -0.00051 0.00067 0.00041
Sb5 -0.00178 -0.00177 -0.00017
Sb6 0.00138 -0.00315 -0.00019
La1 0.00022 -0.01339 0.00032
La2 0.00161 -0.01233 -0.00022

Si3 moved by 0.00000 0.01500 0.00000; energy -124796.859018
Si1 -0.00025 -0.00098 0.00006
Si2 0.00025 -0.00017 0.00050
Si3 -0.00145 -0.10628 -0.00110
Si4 0.00022 0.00046 0.00027
Si5 -0.00027 0.00089 -0.00030
Cu1 0.00080 -0.00045 -0.00032
Cu2 -0.00024 0.00050 -0.00024
Cu3 -0.00014 0.00053 0.00013
Cu4 -0.00087 -0.00810 -0.00036
Cu5 0.00160 0.08435 -0.00036
Cu6 -0.00058 -0.00452 -0.00007
Cu7 -0.00014 0.00039 0.00055
Cu8 0.00006 -0.00003 0.00106
Cu9 0.00060 0.00012 -0.00081
Cu10 -0.00072 0.00036 0.00000
Ga1 0.00045 0.00117 0.00278
Sb1 0.00041 0.00148 -0.00010
Sb2 0.00044 0.00046 -0.00235
Sb3 -0.00098 0.00291 0.00068
Sb4 -0.00026 -0.00086 0.00037
Sb5 -0.00177 -0.00072 -0.00045
Sb6 0.00143 0.00272 0.00016
La1 0.00033 0.01378 0.00010
La2 0.00107 0.01202 -0.00021

Si3 moved by -0.01412 0.00506 0.00001; energy -124796.858765
Si1 -0.00003 -0.00074 0.00005
Si2 0.00038 -0.00012 0.00015
Si3 0.13434 -0.03514 -0.00668
Si4 -0.00025 0.00037 0.00058
Si5 -0.00002 0.00056 -0.00053
Cu1 0.00023 -0.00051 -0.00027
Cu2 -0.00129 -0.00025 -0.00091
Cu3 -0.00002 0.00062 -0.00012
Cu4 -0.04103 -0.00271 -0.03297
Cu5 -0.01922 0.02752 0.01220
Cu6 -0.00433 -0.00120 0.01264
Cu7 -0.00025 0.00029 0.00035
Cu8 -0.00022 -0.00010 0.00108
Cu9 0.00057 0.00010 -0.00072
Cu10 -0.00090 0.00007 0.00027
Ga1 0.00045 0.00089 0.00165
Sb1 0.00062 0.00053 0.00052
Sb2 0.00097 0.00061 -0.00351
Sb3 -0.00457 0.00103 0.00877
Sb4 -0.00114 -0.00041 -0.00317
Sb5 -0.00290 -0.00110 -0.00111
Sb6 -0.05845 0.00072 0.02037
La1 0.00044 0.00472 0.00420
La2 -0.00337 0.00424 -0.01284

Si3 moved by 0.01412 -0.00506 -0.00001; energy -124796.858797
Si1 -0.00057 -0.00057 -0.00011
Si2 0.00019 -0.00007 0.00069
Si3 -0.13394 0.03713 0.00098
Si4 0.00082 0.00015 0.00004
Si5 -0.00069 0.00038 -0.00008
Cu1 0.00128 -0.00061 -0.00028
Cu2 0.00074 -0.00103 0.00040
Cu3 -0.00018 0.00062 0.00045
Cu4 0.04145 0.00283 0.03447
Cu5 0.01992 -0.03001 -0.01218
Cu6 0.00321 0.00233 -0.01325
Cu7 0.00002 0.00016 0.00075
Cu8 0.00040 0.00001 0.00109
Cu9 0.00063 0.00016 -0.00098
Cu10 -0.00059 -0.00021 -0.00033
Ga1 0.00047 0.00041 0.00408
Sb1 0.00036 -0.00067 -0.00082
Sb2 0.00011 0.00081 -0.00130
Sb3 0.00229 -0.00085 -0.00725
Sb4 0.00040 0.00023 0.00395
Sb5 -0.00065 -0.00139 0.00051
Sb6 0.05784 -0.00131 -0.01899
La1 0.00032 -0.00425 -0.00433
La2 0.00617 -0.00425 0.01250

Si3 moved by 0.00122 0.00000 -0.01495; energy -124796.858634
Si1 0.00009 -0.00067 0.00009
Si2 0.00000 -0.00014 0.00022
Si3 -0.01671 0.00047 0.16255
Si4 -0.00002 0.00027 0.00048
Si5 -0.00002 0.00038 -0.00049
Cu1 0.00091 -0.00057 -0.00084
Cu2 -0.00076 -0.00061 0.00005
Cu3 0.00001 0.00062 0.00012
Cu4 -0.03006 -0.00010 -0.02550
Cu5 0.01826 -0.00037 0.00235
Cu6 0.01208 0.00034 -0.07970
Cu7 -0.00007 0.00028 0.00081
Cu8 0.00003 -0.00006 0.00187
Cu9 0.00074 0.00011 -0.00141
Cu10 -0.00142 -0.00007 -0.00015
Ga1 -0.00182 0.00065 -0.00393
Sb1 0.00118 -0.00015 -0.00163
Sb2 -0.00015 0.00060 -0.00182
Sb3 0.00444 0.00018 -0.00971
Sb4 -0.00247 0.00006 -0.00762
Sb5 -0.00210 -0.00107 -0.00004
Sb6 0.02440 -0.00021 -0.00715
La1 0.00312 0.00008 -0.02363
La2 -0.00968 -0.00001 -0.00491

Si3 moved by -0.00122 0.00000 0.01495; energy -124796.858560
Si1 -0.00069 -0.00063 -0.00017
Si2 0.00056 -0.00006 0.00062
Si3 0.01435 0.00006 -0.16138
Si4 0.00060 0.00025 0.00015
Si5 -0.00071 0.00056 -0.00011
Cu1 0.00060 -0.00055 0.00027
Cu2 0.00022 -0.00067 -0.00060
Cu3 -0.00022 0.00062 0.00023
Cu4 0.02998 -0.00004 0.02549
Cu5 -0.01801 -0.00012 -0.00121
Cu6 -0.01189 0.00075 0.07324
Cu7 -0.00016 0.00016 0.00028
Cu8 0.00016 -0.00003 0.00029
Cu9 0.00045 0.00016 -0.00029
Cu10 -0.00005 -0.00007 0.00011
Ga1 0.00266 0.00066 0.00951
Sb1 -0.00021 0.00002 0.00135
Sb2 0.00123 0.00082 -0.00298
Sb3 -0.00657 0.00002 0.01112
Sb4 0.00181 -0.00024 0.00841
Sb5 -0.00144 -0.00144 -0.00061
Sb6 -0.02258 -0.00022 0.00710
La1 -0.00256 0.00030 0.02438
La2 0.01249 -0.00030 0.00482

Si4 moved by 0.00000 -0.01500 0.00000; energy -124796.858903
Si1 -0.00044 -0.00633 -0.00031
Si2 0.00027 -0.04245 -0.00117
Si3 -0.00044 0.00007 -0.00150
Si4 -0.00099 0.12426 0.00049
Si5 0.00006 -0.00378 -0.00013
Cu1 0.00076 -0.00167 -0.00030
Cu2 -0.00021 -0.00194 -0.00024
Cu3 0.00116 -0.06951 0.00149
Cu4 -0.00077 0.00007 -0.00023
Cu5 0.00018 -0.00025 0.00029
Cu6 -0.00041 0.00056 -0.00048
Cu7 -0.00019 -0.00072 0.00048
Cu8 0.00006 0.00800 0.00132
Cu9 0.00043 -0.00135 -0.00090
Cu10 -0.00080 -0.00080 -0.00006
Ga1 0.00048 0.00033 0.00285
Sb1 0.00046 -0.00314 -0.00006
Sb2 0.00050 0.00008 -0.00235
Sb3 -0.00122 -0.00043 0.00082
Sb4 -0.00019 0.00045 0.00045
Sb5 -0.00177 -0.00039 -0.00038
Sb6 0.00123 0.00005 0.00010
La1 0.00026 0.00000 -0.00006
La2 0.00156 -0.00108 -0.00012

Si4 moved by 0.00000 0.01500 0.00000; energy -124796.858873
Si1 -0.00028 0.00503 0.00014
Si2 0.00020 0.04223 -0.00097
Si3 -0.00053 0.00045 -0.00152
Si4 -0.00058 -0.12371 0.00044
Si5 -0.00032 0.00471 -0.00032
Cu1 0.00078 0.00056 -0.00027
Cu2 -0.00033 0.00067 -0.00025
Cu3 0.00095 0.07074 0.00128
Cu4 -0.00065 -0.00020 -0.00022
Cu5 0.00010 -0.00024 0.00030
Cu6 -0.00054 0.00054 -0.00044
Cu7 -0.00010 0.00117 0.00061
Cu8 0.00000 -0.00809 0.00126
Cu9 0.00055 0.00162 -0.00095
Cu10 -0.00069 0.00066 -0.00002
Ga1 0.00040 0.00098 0.00284
Sb1 0.00051 0.00300 -0.00036
Sb2 0.00054 0.00133 -0.00245
Sb3 -0.00097 0.00063 0.00075
Sb4 -0.00049 -0.00064 0.00037
Sb5 -0.00183 -0.00211 -0.00020
Sb6 0.00135 -0.00048 0.00003
La1 0.00038 0.00038 0.00004
La2 0.00153 0.00077 -0.00007

Si4 moved by -0.01412 0.00506 0.00001; energy -124796.858752
Si1 -0.00765 0.00142 -0.00781
Si2 -0.00271 0.01427 -0.00140
Si3 -0.00102 0.00038 -0.00185
Si4 0.12828 -0.04106 0.01074
Si5 -0.08182 0.00171 0.00453
Cu1 -0.00191 -0.00021 -0.00016
Cu2 -0.00034 -0.00027 -0.00057
Cu3 -0.01383 0.02369 -0.01168
Cu4 -0.00059 -0.00012 -0.00001
Cu5 0.00035 -0.00023 0.00038
Cu6 -0.00073 0.00053 -0.00049
Cu7 -0.00590 0.00060 0.00455
Cu8 -0.00437 -0.00276 0.00556
Cu9 -0.00899 0.00060 -0.00534
Cu10 -0.00163 0.00018 0.00061
Ga1 0.00042 0.00079 0.00349
Sb1 -0.00047 0.00097 -0.00070
Sb2 -0.00074 0.00088 -0.00666
Sb3 -0.00082 0.00034 0.00036
Sb4 0.00069 -0.00027 -0.00047
Sb5 0.00096 -0.00152 0.00476
Sb6 0.00094 -0.00036 -0.00025
La1 0.00019 0.00030 0.00177
La2 0.00169 0.00014 0.00064

Si4 moved by 0.01412 -0.00506 -0.00001; energy -124796.858899
Si1 0.00679 -0.00267 0.00788
Si2 0.00336 -0.01431 0.00260
Si3 0.00004 0.00013 -0.00117
Si4 -0.12324 0.04296 -0.01159
Si5 0.07585 -0.00106 -0.00498
Cu1 0.00339 -0.00093 -0.00036
Cu2 -0.00023 -0.00100 0.00013
Cu3 0.01363 -0.02389 0.01243
Cu4 -0.00082 -0.00002 -0.00045
Cu5 -0.00008 -0.00026 0.00020
Cu6 -0.00022 0.00057 -0.00041
Cu7 0.00550 -0.00012 -0.00346
Cu8 0.00456 0.00273 -0.00355
Cu9 0.01129 -0.00029 0.00418
Cu10 0.00012 -0.00033 -0.00067
Ga1 0.00047 0.00052 0.00218
Sb1 0.00147 -0.00109 0.00045
Sb2 0.00179 0.00057 0.00183
Sb3 -0.00135 -0.00014 0.00115
Sb4 -0.00142 0.00007 0.00132
Sb5 -0.00441 -0.00101 -0.00548
Sb6 0.00166 -0.00007 0.00034
La1 0.00045 0.00008 -0.00181
La2 0.00139 -0.00045 -0.00076

Si4 moved by 0.00122 0.00000 -0.01495; energy -124796.859057
Si1 -0.00601 -0.00075 -0.00053
Si2 -0.00126 -0.00026 -0.02787
Si3 -0.00014 0.00029 -0.00128
Si4 0.00070 0.00031 0.10061
Si5 0.00750 0.00050 -0.00505
Cu1 0.00373 -0.00057 -0.00267
Cu2 -0.00089 -0.00063 -0.00144
Cu3 -0.00630 0.00078 -0.00701
Cu4 -0.00063 -0.00008 -0.00111
Cu5 0.00021 -0.00023 0.00040
Cu6 -0.00058 0.00052 -0.00047
Cu7 0.00241 0.00027 -0.00183
Cu8 0.00830 -0.00002 -0.02505
Cu9 -0.00574 0.00017 -0.00775
Cu10 -0.00114 -0.00006 -0.00183
Ga1 0.00093 0.00069 0.00264
Sb1 -0.00088 -0.00003 -0.00590
Sb2 -0.00080 0.00077 -0.01157
Sb3 -0.00106 0.00021 0.00015
Sb4 -0.00100 -0.00018 0.00191
Sb5 0.00060 -0.00150 -0.00523
Sb6 0.00051 -0.00017 -0.00013
La1 0.00003 0.00012 0.00004
La2 0.00151 -0.00014 0.00098

Si4 moved by -0.00122 0.00000 0.01495; energy -124796.859106
Si1 0.00529 -0.00056 0.00034
Si2 0.00182 0.00005 0.02779
Si3 -0.00082 0.00023 -0.00173
Si4 -0.00126 0.00022 -0.09643
Si5 -0.00799 0.00044 0.00442
Cu1 -0.00226 -0.00054 0.00212
Cu2 0.00034 -0.00065 0.00104
Cu3 0.00628 0.00047 0.00690
Cu4 -0.00078 -0.00006 0.00066
Cu5 0.00005 -0.00027 0.00018
Cu6 -0.00035 0.00057 -0.00043
Cu7 -0.00275 0.00018 0.00292
Cu8 -0.00726 -0.00007 0.02525
Cu9 0.00704 0.00010 0.00592
Cu10 -0.00035 -0.00008 0.00167
Ga1 -0.00010 0.00062 0.00302
Sb1 0.00185 -0.00011 0.00552
Sb2 0.00193 0.00065 0.00694
Sb3 -0.00110 -0.00002 0.00141
Sb4 0.00029 -0.00001 -0.00115
Sb5 -0.00413 -0.00100 0.00468
Sb6 0.00209 -0.00025 0.00023
La1 0.00064 0.00026 -0.00011
La2 0.00155 -0.00017 -0.00116

Si5 moved by 0.00000 -0.01500 0.00000; energy -124796.859077
Si1 -0.00038 -0.03997 -0.00110
Si2 0.00030 -0.00533 0.00048
Si3 -0.00054 -0.00016 -0.00160
Si4 0.00002 -0.00398 0.00040
Si5 0.00069 0.09494 -0.00016
Cu1 0.00066 0.00170 -0.00036
Cu2 -0.00026 -0.00286 -0.00031
Cu3 -0.00002 0.00000 0.00015
Cu4 -0.00072 -0.00014 -0.00025
Cu5 0.00025 0.00001 0.00032
Cu6 -0.00052 -0.00002 -0.00044
Cu7 -0.00011 0.00849 0.00079
Cu8 0.00007 0.00026 0.00101
Cu9 -0.00019 -0.04871 -0.00014
Cu10 -0.00073 -0.00036 0.00001
Ga1 0.00039 0.00081 0.00293
Sb1 0.00062 -0.00244 -0.00022
Sb2 0.00043 -0.00065 -0.00229
Sb3 -0.00109 -0.00126 0.00079
Sb4 -0.00051 -0.00001 0.00040
Sb5 -0.00157 -0.00132 -0.00036
Sb6 0.00126 -0.00049 0.00010
La1 0.00038 0.00037 -0.00005
La2 0.00158 0.00113 -0.00009

Si5 moved by 0.00000 0.01500 0.00000; energy -124796.859142
Si1 -0.00060 0.03870 -0.00167
Si2 0.00035 0.00513 0.00021
Si3 -0.00043 0.00068 -0.00141
Si4 0.00014 0.00451 0.00035
Si5 0.00066 -0.09405 0.00030
Cu1 0.00081 -0.00282 -0.00030
Cu2 -0.00031 0.00159 -0.00016
Cu3 0.00014 0.00125 0.00007
Cu4 -0.00070 0.00000 -0.00023
Cu5 0.00003 -0.00050 0.00027
Cu6 -0.00042 0.00111 -0.00047
Cu7 0.00004 -0.00803 0.00086
Cu8 0.00018 -0.00036 0.00116
Cu9 -0.00048 0.04898 0.00019
Cu10 -0.00075 0.00022 -0.00010
Ga1 0.00044 0.00051 0.00279
Sb1 0.00040 0.00231 -0.00019
Sb2 0.00071 0.00205 -0.00245
Sb3 -0.00103 0.00145 0.00073
Sb4 -0.00027 -0.00019 0.00044
Sb5 -0.00204 -0.00118 -0.00038
Sb6 0.00134 0.00006 -0.00001
La1 0.00028 0.00001 0.00003
La2 0.00151 -0.00144 -0.00006

Si5 moved by -0.01412 0.00506 0.00001; energy -124796.858932
Si1 -0.00199 0.01260 0.00019
Si2 -0.00346 0.00158 0.00496
Si3 -0.00016 0.00032 -0.00113
Si4 -0.07583 0.00204 0.00100
Si5 0.12218 -0.03204 -0.01957
Cu1 -0.00120 -0.00134 0.00928
Cu2 0.00004 0.00007 -0.00024
Cu3 -0.01415 0.00082 0.00496
Cu4 -0.00070 -0.00006 -0.00049
Cu5 -0.00003 -0.00035 -0.00003
Cu6 -0.00031 0.00079 -0.00067
Cu7 -0.00584 -0.00265 -0.00722
Cu8 -0.00255 -0.00022 -0.00306
Cu9 -0.01034 0.01725 0.01065
Cu10 -0.00105 0.00001 -0.00079
Ga1 -0.00078 0.00059 0.00220
Sb1 -0.00008 0.00071 0.00033
Sb2 -0.00064 0.00122 0.00332
Sb3 -0.00124 0.00056 0.00135
Sb4 -0.00093 -0.00014 0.00243
Sb5 -0.00381 -0.00125 -0.00572
Sb6 0.00142 -0.00010 0.00030
La1 0.00028 0.00017 -0.00126
La2 0.00115 -0.00059 -0.00078

Si5 moved by 0.01412 -0.00506 -0.00001; energy -124796.858787
Si1 0.00145 -0.01383 0.00002
Si2 0.00409 -0.00179 -0.00410
Si3 -0.00081 0.00020 -0.00190
Si4 0.08167 -0.00120 -0.00077
Si5 -0.12720 0.03165 0.01859
Cu1 0.00292 0.00020 -0.00990
Cu2 -0.00061 -0.00136 -0.00020
Cu3 0.01274 0.00038 -0.00423
Cu4 -0.00072 -0.00007 0.00003
Cu5 0.00029 -0.00015 0.00064
Cu6 -0.00064 0.00030 -0.00023
Cu7 0.00565 0.00300 0.00812
Cu8 0.00283 0.00011 0.00518
Cu9 0.01138 -0.01585 -0.01197
Cu10 -0.00045 -0.00015 0.00072
Ga1 0.00167 0.00071 0.00349
Sb1 0.00110 -0.00086 -0.00062
Sb2 0.00176 0.00020 -0.00817
Sb3 -0.00088 -0.00037 0.00016
Sb4 0.00018 -0.00004 -0.00160
Sb5 0.00009 -0.00125 0.00505
Sb6 0.00120 -0.00032 -0.00021
La1 0.00037 0.00020 0.00125
La2 0.00192 0.00029 0.00065

Si5 moved by 0.00122 0.00000 -0.01495; energy -124796.858951
Si1 -0.00181 -0.00044 -0.02468
Si2 0.00530 -0.00015 -0.00190
Si3 -0.00075 0.00027 -0.00175
Si4 0.01198 0.00034 -0.00390
Si5 -0.03013 0.00022 0.11820
Cu1 0.00613 -0.00058 -0.02995
Cu2 -0.00117 -0.00062 -0.00222
Cu3 0.00670 0.00069 -0.00241
Cu4 -0.00052 -0.00002 -0.00048
Cu5 0.00016 -0.00029 0.00068
Cu6 -0.00106 0.00051 -0.00045
Cu7 -0.00877 0.00019 -0.02476
Cu8 -0.00157 -0.00008 -0.00022
Cu9 0.01158 0.00008 -0.00573
Cu10 -0.00044 0.00000 -0.00010
Ga1 0.00056 0.00067 0.00144
Sb1 0.00249 0.00009 -0.00744
Sb2 0.00669 0.00077 -0.01005
Sb3 -0.00113 0.00006 -0.00137
Sb4 0.00014 -0.00024 -0.00042
Sb5 -0.00811 -0.00135 -0.00464
Sb6 0.00083 -0.00013 -0.00061
La1 0.00055 0.00012 0.00141
La2 0.00236 -0.00011 0.00136

Si5 moved by -0.00122 0.00000 0.01495; energy -124796.858874
Si1 0.00092 -0.00085 0.02366
Si2 -0.00477 -0.00005 0.00236
Si3 -0.00023 0.00024 -0.00127
Si4 -0.01177 0.00019 0.00491
Si5 0.03187 0.00069 -0.11852
Cu1 -0.00522 -0.00053 0.03213
Cu2 0.00066 -0.00065 0.00184
Cu3 -0.00689 0.00056 0.00260
Cu4 -0.00089 -0.00011 0.00001
Cu5 0.00011 -0.00021 -0.00008
Cu6 0.00012 0.00059 -0.00045
Cu7 0.00760 0.00026 0.02401
Cu8 0.00186 -0.00002 0.00243
Cu9 -0.01072 0.00019 0.00365
Cu10 -0.00110 -0.00014 0.00008
Ga1 0.00026 0.00064 0.00433
Sb1 -0.00140 -0.00023 0.00691
Sb2 -0.00573 0.00063 0.00546
Sb3 -0.00103 0.00013 0.00293
Sb4 -0.00082 0.00005 0.00120
Sb5 0.00458 -0.00114 0.00406
Sb6 0.00177 -0.00029 0.00070
La1 0.00011 0.00026 -0.00144
La2 0.00072 -0.00020 -0.00153

Cu1 moved by 0.00000 -0.01500 0.00000; energy -124796.859263
Si1 -0.00027 -0.00083 0.00002
Si2 0.00030 -0.00073 0.00050
Si3 -0.00047 0.00015 -0.00152
Si4 0.00026 -0.00085 0.00030
Si5 -0.00040 0.00273 -0.00022
Cu1 0.00075 0.07619 -0.00049
Cu2 -0.00027 0.00411 -0.00027
Cu3 -0.00007 0.00279 0.00019
Cu4 -0.00071 -0.00004 -0.00021
Cu5 0.00013 -0.00001 0.00030
Cu6 -0.00044 0.00046 -0.00045
Cu7 -0.00012 -0.00013 0.00054
Cu8 0.00011 -0.00029 0.00106
Cu9 0.00042 -0.02666 -0.00142
Cu10 -0.00074 -0.00032 -0.00003
Ga1 0.00041 0.00697 0.00261
Sb1 0.00045 -0.00041 -0.00017
Sb2 -0.00029 -0.03264 -0.00150
Sb3 -0.00114 -0.00014 0.00071
Sb4 -0.00035 -0.00020 0.00039
Sb5 -0.00069 -0.03023 -0.00025
Sb6 0.00127 -0.00046 0.00003
La1 0.00037 0.00012 -0.00004
La2 0.00150 0.00043 -0.00007

Cu1 moved by 0.00000 0.01500 0.00000; energy -124796.859225
Si1 -0.00032 -0.00047 -0.00015
Si2 0.00026 0.00054 0.00034
Si3 -0.00050 0.00037 -0.00151
Si4 0.00029 0.00138 0.00033
Si5 -0.00040 -0.00179 -0.00016
Cu1 0.00090 -0.07730 0.00033
Cu2 -0.00039 -0.00538 -0.00034
Cu3 -0.00002 -0.00154 0.00018
Cu4 -0.00071 -0.00009 -0.00025
Cu5 0.00013 -0.00048 0.00029
Cu6 -0.00050 0.00063 -0.00045
Cu7 -0.00011 0.00057 0.00055
Cu8 0.00009 0.00019 0.00109
Cu9 0.00028 0.02694 -0.00181
Cu10 -0.00073 0.00018 -0.00002
Ga1 0.00040 -0.00566 0.00283
Sb1 0.00052 0.00027 -0.00014
Sb2 0.00015 0.03404 -0.00207
Sb3 -0.00108 0.00034 0.00080
Sb4 -0.00037 0.00001 0.00040
Sb5 -0.00112 0.02772 -0.00024
Sb6 0.00131 0.00003 0.00005
La1 0.00030 0.00026 0.00002
La2 0.00160 -0.00074 -0.00010

Cu1 moved by -0.01412 0.00506 0.00001; energy -124796.859297
Si1 -0.00097 -0.00059 -0.00029
Si2 0.00031 0.00015 0.00104
Si3 -0.00103 0.00025 -0.00141
Si4 -0.00233 0.00064 0.00292
Si5 -0.00255 -0.00036 0.00492
Cu1 0.06263 -0.02657 0.00761
Cu2 -0.01067 -0.00218 -0.01550
Cu3 -0.00960 -0.00015 -0.00808
Cu4 -0.00062 -0.00003 -0.00028
Cu5 -0.00002 -0.00032 0.00041
Cu6 -0.00010 0.00057 -0.00141
Cu7 -0.00028 0.00037 0.00115
Cu8 0.00000 0.00003 0.00063
Cu9 0.00318 0.00938 -0.00662
Cu10 -0.00082 0.00000 0.00033
Ga1 0.00390 -0.00153 0.00863
Sb1 0.00014 0.00007 -0.00070
Sb2 -0.01599 0.01212 0.00391
Sb3 -0.00327 0.00019 0.00055
Sb4 -0.00009 0.00000 0.00036
Sb5 -0.02477 0.00823 0.00145
Sb6 0.00156 -0.00014 -0.00002
La1 0.00019 0.00018 -0.00010
La2 0.00119 -0.00030 0.00048

Cu1 moved by 0.01412 -0.00506 -0.00001; energy -124796.859332
Si1 0.00035 -0.00071 0.00022
Si2 0.00024 -0.00035 -0.00019
Si3 0.00006 0.00027 -0.00162
Si4 0.00296 -0.00009 -0.00231
Si5 0.00162 0.00131 -0.00549
Cu1 -0.06183 0.02538 -0.00879
Cu2 0.01069 0.00102 0.01582
Cu3 0.00887 0.00134 0.00784
Cu4 -0.00080 -0.00010 -0.00018
Cu5 0.00029 -0.00018 0.00019
Cu6 -0.00085 0.00053 0.00051
Cu7 0.00003 0.00007 -0.00005
Cu8 0.00021 -0.00012 0.00151
Cu9 -0.00190 -0.00879 0.00479
Cu10 -0.00067 -0.00014 -0.00040
Ga1 -0.00304 0.00280 -0.00303
Sb1 0.00084 -0.00022 0.00040
Sb2 0.01675 -0.00986 -0.00809
Sb3 0.00109 0.00001 0.00099
Sb4 -0.00063 -0.00019 0.00045
Sb5 0.02233 -0.01190 -0.00206
Sb6 0.00102 -0.00028 0.00011
La1 0.00047 0.00020 0.00007
La2 0.00189 -0.00002 -0.00069

Cu1 moved by 0.00122 0.00000 -0.01495; energy -124796.859181
Si1 -0.00031 -0.00063 -0.00070
Si2 0.00032 -0.00005 0.00039
Si3 -0.00041 0.00031 -0.00207
Si4 0.00063 0.00025 -0.00230
Si5 0.01023 0.00045 -0.03233
Cu1 0.00404 -0.00097 0.08700
Cu2 -0.01250 -0.00062 -0.00953
Cu3 -0.01218 0.00057 -0.00676
Cu4 -0.00078 -0.00009 -0.00019
Cu5 0.00009 -0.00024 0.00014
Cu6 -0.00040 0.00056 -0.00133
Cu7 -0.00059 0.00023 0.00137
Cu8 0.00020 -0.00008 0.00054
Cu9 -0.00632 0.00032 -0.01072
Cu10 -0.00035 -0.00006 -0.00074
Ga1 -0.00143 0.00066 -0.02002
Sb1 0.00059 -0.00015 0.00003
Sb2 0.01496 0.00087 -0.00589
Sb3 -0.00067 0.00011 0.00058
Sb4 -0.00062 -0.00004 0.00040
Sb5 0.00260 -0.00118 0.00218
Sb6 0.00111 -0.00029 -0.00011
La1 0.00018 0.00024 0.00003
La2 0.00165 -0.00017 0.00003

Cu1 moved by -0.00122 0.00000 0.01495; energy -124796.859164
Si1 -0.00025 -0.00067 0.00055
Si2 0.00021 -0.00015 0.00047
Si3 -0.00055 0.00021 -0.00095
Si4 -0.00002 0.00027 0.00292
Si5 -0.01041 0.00049 0.02900
Cu1 -0.00232 -0.00015 -0.08658
Cu2 0.01266 -0.00065 0.00948
Cu3 0.01156 0.00067 0.00680
Cu4 -0.00064 -0.00005 -0.00027
Cu5 0.00019 -0.00025 0.00047
Cu6 -0.00055 0.00054 0.00045
Cu7 0.00036 0.00022 -0.00025
Cu8 0.00002 -0.00002 0.00161
Cu9 0.00728 -0.00005 0.00873
Cu10 -0.00113 -0.00009 0.00068
Ga1 0.00190 0.00065 0.02740
Sb1 0.00039 0.00002 -0.00035
Sb2 -0.01418 0.00053 0.00113
Sb3 -0.00147 0.00008 0.00101
Sb4 -0.00010 -0.00015 0.00040
Sb5 -0.00633 -0.00131 -0.00269
Sb6 0.00147 -0.00013 0.00020
La1 0.00050 0.00014 -0.00006
La2 0.00141 -0.00014 -0.00017

Cu2 moved by 0.00000 -0.01500 0.00000; energy -124796.859464
Si1 -0.00024 0.00058 0.00001
Si2 0.00038 0.00053 0.00039
Si3 -0.00046 -0.00087 -0.00149
Si4 0.00019 -0.00104 0.00032
Si5 -0.00039 -0.00175 -0.00031
Cu1 0.00087 0.00419 -0.00022
Cu2 -0.00061 0.04878 -0.00044
Cu3 -0.00011 0.00073 0.00016
Cu4 -0.00070 -0.00008 -0.00025
Cu5 0.00014 0.00125 0.00031
Cu6 -0.00033 0.00583 -0.00062
Cu7 -0.00016 0.00015 0.00052
Cu8 0.00007 -0.00022 0.00106
Cu9 0.00060 -0.00006 -0.00083
Cu10 -0.00072 -0.00022 -0.00007
Ga1 0.00058 0.00307 0.00279
Sb1 0.00049 -0.00074 -0.00017
Sb2 0.00022 0.00475 -0.00227
Sb3 -0.00062 -0.03133 0.00195
Sb4 -0.00034 0.00012 0.00041
Sb5 -0.00182 -0.03634 -0.00120
Sb6 0.00128 -0.00018 -0.00004
La1 0.00030 0.00090 0.00003
La2 0.00139 0.00197 -0.00008

Cu2 moved by 0.00000 0.01500 0.00000; energy -124796.859436
Si1 -0.00035 -0.00189 -0.00005
Si2 0.00019 -0.00072 0.00046
Si3 -0.00049 0.00139 -0.00155
Si4 0.00035 0.00157 0.00032
Si5 -0.00032 0.00269 -0.00034
Cu1 0.00088 -0.00531 -0.00023
Cu2 -0.00057 -0.05004 0.00018
Cu3 -0.00009 0.00052 0.00014
Cu4 -0.00070 -0.00005 -0.00021
Cu5 0.00011 -0.00175 0.00030
Cu6 -0.00050 -0.00474 -0.00047
Cu7 -0.00006 0.00030 0.00060
Cu8 0.00013 0.00013 0.00111
Cu9 0.00060 0.00033 -0.00088
Cu10 -0.00076 0.00008 0.00000
Ga1 0.00045 -0.00177 0.00289
Sb1 0.00047 0.00061 -0.00021
Sb2 0.00054 -0.00334 -0.00247
Sb3 -0.00097 0.03153 0.00128
Sb4 -0.00038 -0.00032 0.00039
Sb5 -0.00188 0.03384 -0.00127
Sb6 0.00129 -0.00025 0.00011
La1 0.00037 -0.00052 0.00001
La2 0.00169 -0.00228 -0.00011

Cu2 moved by -0.01412 0.00506 0.00001; energy -124796.859042
Si1 -0.00062 -0.00102 0.00001
Si2 0.00039 -0.00032 0.00012
Si3 -0.00153 0.00060 -0.00207
Si4 0.00028 0.00076 -0.00025
Si5 -0.00002 0.00124 -0.00115
Cu1 -0.01016 -0.00214 -0.01343
Cu2 0.10139 -0.01712 -0.00768
Cu3 0.00134 0.00060 0.00009
Cu4 -0.00077 -0.00007 -0.00037
Cu5 0.00044 -0.00074 0.00012
Cu6 0.00007 -0.00124 0.00352
Cu7 -0.00007 0.00022 0.00076
Cu8 0.00003 0.00000 0.00158
Cu9 0.00147 0.00020 -0.00144
Cu10 -0.00086 -0.00001 -0.00005
Ga1 -0.03542 -0.00029 0.01174
Sb1 0.00027 0.00020 -0.00006
Sb2 -0.05773 -0.00061 0.00814
Sb3 0.00003 0.01057 -0.00589
Sb4 -0.00035 -0.00022 0.00015
Sb5 -0.00238 0.01043 0.00118
Sb6 0.00128 -0.00022 -0.00018
La1 0.00050 0.00003 0.00043
La2 0.00241 -0.00086 0.00471

Cu2 moved by 0.01412 -0.00506 -0.00001; energy -124796.859070
Si1 0.00002 -0.00029 -0.00004
Si2 0.00019 0.00012 0.00072
Si3 0.00055 -0.00007 -0.00095
Si4 0.00029 -0.00024 0.00091
Si5 -0.00071 -0.00030 0.00054
Cu1 0.01116 0.00094 0.01209
Cu2 -0.10294 0.01624 0.00826
Cu3 -0.00154 0.00064 0.00019
Cu4 -0.00064 -0.00006 -0.00009
Cu5 -0.00016 0.00024 0.00050
Cu6 -0.00089 0.00233 -0.00441
Cu7 -0.00017 0.00023 0.00035
Cu8 0.00017 -0.00010 0.00058
Cu9 -0.00027 0.00007 -0.00031
Cu10 -0.00063 -0.00013 -0.00002
Ga1 0.03418 0.00142 -0.00511
Sb1 0.00072 -0.00034 -0.00030
Sb2 0.06212 0.00222 -0.01424
Sb3 -0.00218 -0.01079 0.00755
Sb4 -0.00039 0.00002 0.00064
Sb5 -0.00109 -0.01284 -0.00188
Sb6 0.00133 -0.00021 0.00027
La1 0.00017 0.00034 -0.00042
La2 0.00070 0.00054 -0.00483

Cu2 moved by 0.00122 0.00000 -0.01495; energy -124796.859218
Si1 0.00000 -0.00061 -0.00013
Si2 0.00012 -0.00016 0.00083
Si3 -0.00110 0.00027 -0.00119
Si4 -0.00008 0.00026 -0.00091
Si5 -0.00044 0.00039 -0.00228
Cu1 -0.01520 -0.00052 -0.01024
Cu2 -0.01719 -0.00094 0.07418
Cu3 -0.00005 0.00066 0.00001
Cu4 -0.00063 -0.00008 0.00002
Cu5 0.00011 -0.00024 0.00085
Cu6 0.00666 0.00053 -0.01645
Cu7 0.00019 0.00027 0.00059
Cu8 -0.00006 -0.00004 0.00091
Cu9 0.00011 0.00013 -0.00054
Cu10 -0.00064 -0.00008 0.00017
Ga1 0.01439 0.00053 0.00120
Sb1 0.00060 -0.00002 -0.00150
Sb2 0.01939 0.00080 -0.00519
Sb3 -0.01278 0.00038 -0.01461
Sb4 -0.00057 -0.00011 0.00082
Sb5 0.00223 -0.00126 -0.02560
Sb6 0.00051 -0.00017 -0.00041
La1 0.00074 0.00014 0.00095
La2 0.00369 -0.00014 -0.00150

Cu2 moved by -0.00122 0.00000 0.01495; energy -124796.859277
Si1 -0.00063 -0.00070 0.00006
Si2 0.00047 -0.00004 -0.00002
Si3 0.00010 0.00025 -0.00182
Si4 0.00064 0.00027 0.00153
Si5 -0.00029 0.00054 0.00164
Cu1 0.01609 -0.00059 0.00928
Cu2 0.01747 -0.00032 -0.07541
Cu3 -0.00016 0.00058 0.00025
Cu4 -0.00078 -0.00005 -0.00049
Cu5 0.00022 -0.00026 -0.00020
Cu6 -0.00802 0.00056 0.01693
Cu7 -0.00043 0.00018 0.00053
Cu8 0.00026 -0.00006 0.00124
Cu9 0.00112 0.00013 -0.00122
Cu10 -0.00084 -0.00006 -0.00022
Ga1 -0.01395 0.00077 0.00446
Sb1 0.00041 -0.00011 0.00116
Sb2 -0.01801 0.00062 0.00046
Sb3 0.01101 -0.00019 0.01688
Sb4 -0.00018 -0.00008 -0.00002
Sb5 -0.00588 -0.00124 0.02401
Sb6 0.00208 -0.00026 0.00054
La1 -0.00009 0.00024 -0.00095
La2 -0.00060 -0.00017 0.00137

Cu3 moved by 0.00000 -0.01500 0.00000; energy -124796.859045
Si1 -0.00042 -0.00143 0.00001
Si2 0.00042 0.00875 0.00051
Si3 -0.00045 0.00035 -0.00151
Si4 -0.00074 -0.06986 -0.00067
Si5 -0.00034 -0.00016 -0.00023
Cu1 0.00073 0.00161 -0.00037
Cu2 -0.00026 -0.00053 -0.00018
Cu3 -0.00034 0.10114 0.00107
Cu4 -0.00072 -0.00014 -0.00020
Cu5 0.00011 -0.00029 0.00030
Cu6 -0.00048 0.00047 -0.00049
Cu7 -0.00013 0.00103 0.00058
Cu8 0.00013 -0.00090 0.00108
Cu9 0.00186 -0.03787 -0.00071
Cu10 -0.00075 -0.00056 -0.00004
Ga1 0.00043 -0.00059 0.00287
Sb1 0.00051 0.00032 -0.00024
Sb2 0.00050 0.00010 -0.00236
Sb3 -0.00109 0.00087 0.00086
Sb4 -0.00037 -0.00038 0.00033
Sb5 -0.00172 -0.00154 -0.00054
Sb6 0.00132 -0.00011 0.00002
La1 0.00028 0.00023 0.00001
La2 0.00152 -0.00051 -0.00010

Cu3 moved by 0.00000 0.01500 0.00000; energy -124796.859086
Si1 -0.00028 0.00012 -0.00010
Si2 0.00017 -0.00895 0.00061
Si3 -0.00052 0.00017 -0.00151
Si4 -0.00103 0.07039 -0.00104
Si5 -0.00035 0.00109 -0.00036
Cu1 0.00076 -0.00272 -0.00025
Cu2 -0.00030 -0.00074 -0.00026
Cu3 0.00044 -0.09990 0.00133
Cu4 -0.00070 0.00001 -0.00026
Cu5 0.00015 -0.00020 0.00030
Cu6 -0.00047 0.00063 -0.00044
Cu7 -0.00012 -0.00058 0.00055
Cu8 0.00012 0.00080 0.00102
Cu9 0.00136 0.03813 -0.00073
Cu10 -0.00075 0.00042 -0.00005
Ga1 0.00044 0.00190 0.00283
Sb1 0.00043 -0.00045 -0.00008
Sb2 0.00056 0.00131 -0.00249
Sb3 -0.00109 -0.00067 0.00063
Sb4 -0.00033 0.00019 0.00047
Sb5 -0.00170 -0.00096 -0.00019
Sb6 0.00126 -0.00031 0.00006
La1 0.00038 0.00015 0.00001
La2 0.00155 0.00020 -0.00005

Cu3 moved by -0.01412 0.00506 0.00001; energy -124796.859196
Si1 -0.00643 -0.00038 0.00210
Si2 -0.00451 -0.00305 -0.00770
Si3 -0.00041 0.00026 -0.00140
Si4 -0.01360 0.02472 -0.00707
Si5 -0.01316 0.00066 0.00477
Cu1 -0.00821 -0.00127 -0.01190
Cu2 0.00115 -0.00068 -0.00008
Cu3 0.08131 -0.03376 0.00782
Cu4 -0.00070 -0.00002 -0.00023
Cu5 0.00027 -0.00022 0.00012
Cu6 -0.00016 0.00054 -0.00069
Cu7 -0.00001 -0.00005 -0.00037
Cu8 0.00019 0.00029 0.00235
Cu9 -0.01419 0.01254 -0.00301
Cu10 -0.00078 0.00010 -0.00045
Ga1 0.00048 0.00111 0.00236
Sb1 0.00029 -0.00020 -0.00066
Sb2 -0.00148 0.00082 -0.00366
Sb3 -0.00069 -0.00013 0.00207
Sb4 -0.00037 0.00000 0.00084
Sb5 -0.02195 -0.00109 0.01509
Sb6 0.00157 -0.00027 0.00038
La1 0.00010 0.00015 -0.00002
La2 0.00129 -0.00007 -0.00067

Cu3 moved by 0.01412 -0.00506 -0.00001; energy -124796.859114
Si1 0.00570 -0.00091 -0.00224
Si2 0.00504 0.00277 0.00827
Si3 -0.00056 0.00026 -0.00162
Si4 0.01388 -0.02278 0.00717
Si5 0.01378 0.00039 -0.00584
Cu1 0.01027 0.00022 0.01200
Cu2 -0.00171 -0.00059 -0.00039
Cu3 -0.08248 0.03481 -0.00800
Cu4 -0.00072 -0.00011 -0.00023
Cu5 -0.00001 -0.00028 0.00049
Cu6 -0.00079 0.00056 -0.00023
Cu7 -0.00023 0.00051 0.00147
Cu8 0.00003 -0.00036 -0.00021
Cu9 0.01590 -0.01356 0.00142
Cu10 -0.00072 -0.00023 0.00038
Ga1 0.00040 0.00020 0.00334
Sb1 0.00069 0.00007 0.00035
Sb2 0.00255 0.00060 -0.00119
Sb3 -0.00147 0.00032 -0.00057
Sb4 -0.00034 -0.00019 -0.00006
Sb5 0.01742 -0.00150 -0.01453
Sb6 0.00102 -0.00016 -0.00030
La1 0.00056 0.00023 0.00002
La2 0.00178 -0.00025 0.00049

Cu3 moved by 0.00122 0.00000 -0.01495; energy -124796.859313
Si1 0.00514 -0.00058 -0.00243
Si2 -0.00786 -0.00004 -0.02671
Si3 -0.00078 0.00029 -0.00161
Si4 -0.01134 0.00035 -0.00701
Si5 0.00586 0.00052 -0.00284
Cu1 -0.00661 -0.00054 -0.00658
Cu2 -0.00048 -0.00063 -0.00033
Cu3 0.00213 0.00053 0.06493
Cu4 -0.00062 -0.00009 0.00013
Cu5 0.00009 -0.00025 0.00015
Cu6 -0.00060 0.00054 -0.00012
Cu7 -0.00115 0.00015 0.00147
Cu8 -0.00182 -0.00007 -0.00268
Cu9 0.00006 0.00015 0.00184
Cu10 -0.00042 -0.00007 0.00133
Ga1 -0.00032 0.00059 0.00096
Sb1 -0.00010 -0.00008 -0.00202
Sb2 0.00472 0.00080 -0.00296
Sb3 -0.00215 0.00013 0.00161
Sb4 -0.00105 -0.00013 0.00007
Sb5 0.01367 -0.00138 -0.01629
Sb6 0.00153 -0.00019 -0.00008
La1 0.00039 0.00022 0.00075
La2 0.00170 -0.00020 -0.00157

Cu3 moved by -0.00122 0.00000 0.01495; energy -124796.859368
Si1 -0.00571 -0.00073 0.00229
Si2 0.00748 -0.00016 0.02570
Si3 -0.00018 0.00024 -0.00143
Si4 0.01174 0.00018 0.00775
Si5 -0.00621 0.00042 0.00229
Cu1 0.00864 -0.00057 0.00629
Cu2 -0.00013 -0.00065 -0.00006
Cu3 -0.00045 0.00071 -0.06392
Cu4 -0.00079 -0.00004 -0.00058
Cu5 0.00016 -0.00024 0.00046
Cu6 -0.00036 0.00056 -0.00079
Cu7 0.00086 0.00030 -0.00025
Cu8 0.00203 -0.00002 0.00474
Cu9 0.00097 0.00012 -0.00364
Cu10 -0.00111 -0.00007 -0.00136
Ga1 0.00124 0.00072 0.00479
Sb1 0.00105 -0.00005 0.00174
Sb2 -0.00371 0.00061 -0.00195
Sb3 -0.00004 0.00007 -0.00017
Sb4 0.00034 -0.00007 0.00067
Sb5 -0.01851 -0.00112 0.01658
Sb6 0.00105 -0.00024 0.00014
La1 0.00026 0.00016 -0.00073
La2 0.00138 -0.00012 0.00144

Cu4 moved by 0.00000 -0.01500 0.00000; energy -124796.859196
Si1 -0.00034 -0.00066 -0.00007
Si2 0.00037 -0.00035 0.00043
Si3 -0.00046 0.00829 -0.00144
Si4 0.00029 0.00040 0.00030
Si5 -0.00039 0.00040 -0.00025
Cu1 0.00080 -0.00053 -0.00029
Cu2 -0.00028 -0.00065 -0.00025
Cu3 -0.00008 0.00055 0.00014
Cu4 -0.00215 0.08162 0.00039
Cu5 0.00007 0.00023 0.00024
Cu6 -0.00047 0.00032 -0.00046
Cu7 -0.00011 0.00031 0.00053
Cu8 0.00008 -0.00038 0.00107
Cu9 0.00058 0.00007 -0.00082
Cu10 -0.00070 -0.00026 0.00001
Ga1 0.00051 0.00053 0.00286
Sb1 0.00043 0.00054 -0.00019
Sb2 0.00051 0.00027 -0.00244
Sb3 -0.00117 0.00094 0.00079
Sb4 -0.00040 -0.00189 0.00031
Sb5 -0.00184 -0.00094 -0.00023
Sb6 0.00297 -0.07785 -0.00060
La1 0.00019 -0.01046 -0.00001
La2 0.00158 -0.00049 -0.00001

Cu4 moved by 0.00000 0.01500 0.00000; energy -124796.859217
Si1 -0.00027 -0.00065 0.00001
Si2 0.00022 0.00015 0.00041
Si3 -0.00029 -0.00777 -0.00134
Si4 0.00030 0.00013 0.00033
Si5 -0.00034 0.00054 -0.00034
Cu1 0.00071 -0.00058 -0.00026
Cu2 -0.00026 -0.00062 -0.00022
Cu3 -0.00012 0.00070 0.00018
Cu4 -0.00248 -0.08176 0.00018
Cu5 0.00008 -0.00072 0.00019
Cu6 -0.00047 0.00078 -0.00041
Cu7 -0.00013 0.00014 0.00056
Cu8 0.00011 0.00029 0.00109
Cu9 0.00062 0.00020 -0.00089
Cu10 -0.00080 0.00012 -0.00003
Ga1 0.00036 0.00078 0.00287
Sb1 0.00056 -0.00068 -0.00011
Sb2 0.00057 0.00114 -0.00237
Sb3 -0.00101 -0.00074 0.00070
Sb4 -0.00033 0.00170 0.00027
Sb5 -0.00172 -0.00156 -0.00037
Sb6 0.00302 0.07742 -0.00041
La1 0.00018 0.01084 0.00008
La2 0.00149 0.00018 -0.00013

Cu4 moved by -0.01412 0.00506 0.00001; energy -124796.859154
Si1 -0.00060 -0.00068 -0.00044
Si2 0.00025 0.00003 0.00009
Si3 -0.04271 -0.00262 -0.03417
Si4 0.00038 0.00016 0.00039
Si5 -0.00035 0.00048 -0.00014
Cu1 0.00083 -0.00057 -0.00033
Cu2 -0.00034 -0.00063 -0.00017
Cu3 -0.00010 0.00064 0.00025
Cu4 0.07921 -0.02648 0.01968
Cu5 0.00511 -0.00039 0.00023
Cu6 -0.00073 0.00065 -0.00017
Cu7 0.00034 0.00020 0.00025
Cu8 -0.00029 0.00009 0.00062
Cu9 0.00044 0.00016 -0.00094
Cu10 -0.00124 -0.00003 0.00032
Ga1 0.00024 0.00070 0.00298
Sb1 0.00144 -0.00032 0.00275
Sb2 0.00044 0.00087 -0.00215
Sb3 -0.00116 -0.00026 0.00009
Sb4 -0.00109 0.00055 -0.00489
Sb5 -0.00175 -0.00133 -0.00040
Sb6 -0.02536 0.02481 0.00878
La1 -0.01352 0.00395 0.00518
La2 0.00055 0.00000 0.00217

Cu4 moved by 0.01412 -0.00506 -0.00001; energy -124796.859225
Si1 -0.00001 -0.00062 0.00038
Si2 0.00032 -0.00023 0.00076
Si3 0.03976 0.00288 0.02926
Si4 0.00019 0.00036 0.00023
Si5 -0.00037 0.00045 -0.00046
Cu1 0.00068 -0.00055 -0.00022
Cu2 -0.00021 -0.00064 -0.00031
Cu3 -0.00010 0.00061 0.00007
Cu4 -0.07953 0.02838 -0.01766
Cu5 -0.00483 -0.00003 0.00034
Cu6 -0.00021 0.00043 -0.00074
Cu7 -0.00056 0.00025 0.00085
Cu8 0.00048 -0.00019 0.00153
Cu9 0.00075 0.00010 -0.00077
Cu10 -0.00024 -0.00010 -0.00036
Ga1 0.00063 0.00061 0.00274
Sb1 -0.00046 0.00019 -0.00301
Sb2 0.00065 0.00054 -0.00267
Sb3 -0.00102 0.00045 0.00138
Sb4 0.00033 -0.00072 0.00556
Sb5 -0.00182 -0.00117 -0.00019
Sb6 0.02892 -0.02730 -0.00938
La1 0.01410 -0.00339 -0.00502
La2 0.00255 -0.00029 -0.00231

Cu4 moved by 0.00122 0.00000 -0.01495; energy -124796.859305
Si1 -0.00015 -0.00060 0.00037
Si2 0.00033 -0.00009 0.00104
Si3 -0.03328 0.00027 -0.02742
Si4 0.00052 0.00026 -0.00056
Si5 -0.00064 0.00046 -0.00058
Cu1 0.00070 -0.00054 -0.00023
Cu2 -0.00043 -0.00066 0.00001
Cu3 -0.00009 0.00066 0.00051
Cu4 0.01269 0.00002 0.07158
Cu5 0.00004 -0.00019 -0.00037
Cu6 -0.00105 0.00054 -0.00230
Cu7 -0.00079 0.00019 -0.00016
Cu8 0.00035 -0.00006 0.00014
Cu9 0.00079 0.00016 -0.00059
Cu10 -0.00032 -0.00010 -0.00100
Ga1 0.00038 0.00063 0.00262
Sb1 0.00219 -0.00005 -0.00169
Sb2 0.00060 0.00079 -0.00342
Sb3 -0.00046 0.00011 0.00112
Sb4 -0.00617 -0.00020 -0.03703
Sb5 -0.00208 -0.00134 -0.00043
Sb6 0.01830 -0.00029 0.00362
La1 0.00529 0.00024 -0.00059
La2 0.00328 -0.00020 -0.00465

Cu4 moved by -0.00122 0.00000 0.01495; energy -124796.859255
Si1 -0.00046 -0.00071 -0.00043
Si2 0.00026 -0.00011 -0.00017
Si3 0.03098 0.00025 0.02392
Si4 0.00007 0.00026 0.00118
Si5 -0.00008 0.00048 -0.00001
Cu1 0.00081 -0.00058 -0.00031
Cu2 -0.00012 -0.00061 -0.00047
Cu3 -0.00011 0.00059 -0.00019
Cu4 -0.01324 -0.00016 -0.07479
Cu5 0.00018 -0.00030 0.00084
Cu6 0.00011 0.00055 0.00139
Cu7 0.00057 0.00025 0.00124
Cu8 -0.00014 -0.00004 0.00194
Cu9 0.00040 0.00011 -0.00111
Cu10 -0.00118 -0.00004 0.00103
Ga1 0.00049 0.00067 0.00309
Sb1 -0.00124 -0.00008 0.00144
Sb2 0.00048 0.00063 -0.00140
Sb3 -0.00169 0.00009 0.00027
Sb4 0.00587 0.00001 0.04106
Sb5 -0.00149 -0.00116 -0.00017
Sb6 -0.01569 -0.00014 -0.00327
La1 -0.00469 0.00013 0.00060
La2 -0.00010 -0.00011 0.00431

Cu5 moved by 0.00000 -0.01500 0.00000; energy -124796.859148
Si1 -0.00029 -0.00076 0.00001
Si2 0.00025 -0.00002 0.00042
Si3 -0.00177 -0.08433 -0.00082
Si4 0.00031 0.00025 0.00034
Si5 -0.00038 0.00072 -0.00034
Cu1 0.00076 -0.00032 -0.00027
Cu2 -0.00026 0.00086 -0.00024
Cu3 -0.00009 0.00058 0.00016
Cu4 -0.00066 0.00041 -0.00010
Cu5 0.00149 0.08551 -0.00027
Cu6 -0.00054 -0.00564 -0.00063
Cu7 -0.00012 0.00038 0.00059
Cu8 0.00008 -0.00005 0.00107
Cu9 0.00060 0.00023 -0.00085
Cu10 -0.00076 -0.00001 -0.00002
Ga1 0.00039 0.00065 0.00283
Sb1 0.00054 0.00014 -0.00019
Sb2 0.00055 0.00051 -0.00236
Sb3 -0.00111 0.00040 0.00073
Sb4 -0.00034 -0.00039 0.00039
Sb5 -0.00177 -0.00047 -0.00033
Sb6 0.00113 0.00302 -0.00001
La1 0.00039 0.00094 0.00001
La2 0.00157 -0.00259 -0.00010

Cu5 moved by 0.00000 0.01500 0.00000; energy -124796.859206
Si1 -0.00032 -0.00054 -0.00006
Si2 0.00032 -0.00018 0.00043
Si3 -0.00226 0.08487 -0.00066
Si4 0.00028 0.00027 0.00030
Si5 -0.00035 0.00021 -0.00025
Cu1 0.00074 -0.00080 -0.00029
Cu2 -0.00029 -0.00214 -0.00026
Cu3 -0.00012 0.00067 0.00017
Cu4 -0.00063 -0.00055 -0.00020
Cu5 0.00208 -0.08603 -0.00009
Cu6 -0.00057 0.00674 -0.00097
Cu7 -0.00012 0.00007 0.00052
Cu8 0.00012 -0.00004 0.00109
Cu9 0.00060 0.00004 -0.00085
Cu10 -0.00072 -0.00013 -0.00004
Ga1 0.00049 0.00066 0.00287
Sb1 0.00043 -0.00027 -0.00016
Sb2 0.00053 0.00090 -0.00244
Sb3 -0.00119 -0.00020 0.00095
Sb4 -0.00037 0.00020 0.00039
Sb5 -0.00177 -0.00202 -0.00027
Sb6 0.00123 -0.00344 0.00001
La1 0.00031 -0.00056 -0.00004
La2 0.00158 0.00228 -0.00012

Cu5 moved by -0.01412 0.00506 0.00001; energy -124796.859456
Si1 -0.00021 -0.00068 -0.00005
Si2 -0.00003 -0.00014 0.00037
Si3 -0.02034 0.02989 0.01440
Si4 0.00051 0.00030 0.00041
Si5 -0.00048 0.00048 -0.00027
Cu1 0.00059 -0.00064 -0.00034
Cu2 0.00003 -0.00112 -0.00027
Cu3 0.00003 0.00062 0.00014
Cu4 0.00426 -0.00027 0.00011
Cu5 0.05248 -0.03051 -0.00588
Cu6 -0.00060 0.00276 -0.00416
Cu7 0.00002 0.00017 0.00066
Cu8 0.00016 -0.00004 0.00095
Cu9 0.00032 0.00009 -0.00103
Cu10 -0.00045 -0.00010 0.00017
Ga1 0.00178 0.00056 0.00274
Sb1 0.00053 -0.00005 0.00085
Sb2 0.00041 0.00083 -0.00226
Sb3 -0.00357 0.00007 0.00468
Sb4 -0.00106 -0.00007 0.00096
Sb5 -0.00156 -0.00150 0.00052
Sb6 -0.01604 -0.00130 -0.01305
La1 -0.00051 -0.00002 0.00134
La2 -0.01624 0.00067 -0.00099

Cu5 moved by 0.01412 -0.00506 -0.00001; energy -124796.859297
Si1 -0.00040 -0.00062 0.00000
Si2 0.00061 -0.00006 0.00047
Si3 0.01888 -0.02743 -0.01674
Si4 0.00006 0.00022 0.00023
Si5 -0.00024 0.00045 -0.00033
Cu1 0.00091 -0.00048 -0.00021
Cu2 -0.00057 -0.00014 -0.00021
Cu3 -0.00023 0.00062 0.00018
Cu4 -0.00569 0.00007 -0.00053
Cu5 -0.05231 0.02790 0.00522
Cu6 -0.00032 -0.00151 0.00318
Cu7 -0.00026 0.00028 0.00045
Cu8 0.00003 -0.00005 0.00120
Cu9 0.00088 0.00017 -0.00068
Cu10 -0.00102 -0.00004 -0.00022
Ga1 -0.00090 0.00075 0.00293
Sb1 0.00045 -0.00009 -0.00116
Sb2 0.00067 0.00057 -0.00256
Sb3 0.00123 0.00014 -0.00316
Sb4 0.00032 -0.00012 -0.00017
Sb5 -0.00198 -0.00099 -0.00112
Sb6 0.01965 0.00102 0.01404
La1 0.00121 0.00039 -0.00144
La2 0.01901 -0.00106 0.00061

Cu5 moved by 0.00122 0.00000 -0.01495; energy -124796.859376
Si1 -0.00066 -0.00062 -0.00012
Si2 0.00067 -0.00012 0.00043
Si3 0.01408 0.00011 -0.00030
Si4 0.00036 0.00025 0.00043
Si5 -0.00069 0.00048 0.00005
Cu1 0.00088 -0.00055 -0.00043
Cu2 -0.00050 -0.00063 0.00026
Cu3 -0.00031 0.00063 -0.00001
Cu4 -0.00116 -0.00004 -0.00081
Cu5 -0.01066 -0.00030 0.05417
Cu6 -0.00332 0.00074 -0.00196
Cu7 -0.00013 0.00019 0.00041
Cu8 0.00016 -0.00005 0.00051
Cu9 0.00064 0.00014 -0.00018
Cu10 -0.00055 -0.00009 -0.00007
Ga1 0.00018 0.00066 0.00278
Sb1 -0.00022 -0.00013 -0.00013
Sb2 0.00060 0.00073 -0.00217
Sb3 0.01015 0.00004 -0.03064
Sb4 -0.00002 0.00001 0.00176
Sb5 -0.00183 -0.00129 -0.00238
Sb6 -0.01188 -0.00024 -0.01032
La1 0.00691 0.00017 -0.01046
La2 -0.00269 -0.00010 -0.00084

Cu5 moved by -0.00122 0.00000 0.01495; energy -124796.859464
Si1 0.00005 -0.00069 0.00008
Si2 -0.00010 -0.00008 0.00042
Si3 -0.01502 0.00041 -0.00327
Si4 0.00022 0.00027 0.00020
Si5 -0.00002 0.00045 -0.00065
Cu1 0.00062 -0.00056 -0.00013
Cu2 -0.00004 -0.00064 -0.00076
Cu3 0.00010 0.00062 0.00033
Cu4 -0.00020 -0.00009 0.00046
Cu5 0.01017 -0.00020 -0.05098
Cu6 0.00214 0.00036 0.00074
Cu7 -0.00009 0.00026 0.00069
Cu8 0.00004 -0.00004 0.00164
Cu9 0.00056 0.00012 -0.00154
Cu10 -0.00093 -0.00005 0.00002
Ga1 0.00067 0.00065 0.00290
Sb1 0.00119 -0.00001 -0.00020
Sb2 0.00050 0.00068 -0.00265
Sb3 -0.01171 0.00015 0.02971
Sb4 -0.00070 -0.00019 -0.00094
Sb5 -0.00173 -0.00121 0.00180
Sb6 0.01490 -0.00019 0.01055
La1 -0.00644 0.00020 0.01087
La2 0.00582 -0.00022 0.00070

Cu6 moved by 0.00000 -0.01500 0.00000; energy -124796.859219
Si1 -0.00030 -0.00040 0.00003
Si2 0.00024 -0.00009 0.00044
Si3 -0.00051 0.00533 -0.00195
Si4 0.00027 0.00027 0.00028
Si5 -0.00030 -0.00010 -0.00034
Cu1 0.00074 -0.00065 -0.00026
Cu2 -0.00028 0.00465 -0.00020
Cu3 -0.00014 0.00054 0.00015
Cu4 -0.00068 -0.00030 -0.00025
Cu5 0.00028 -0.00644 0.00086
Cu6 -0.00216 0.08402 0.00029
Cu7 -0.00011 0.00003 0.00059
Cu8 0.00012 -0.00010 0.00113
Cu9 0.00059 -0.00010 -0.00084
Cu10 -0.00075 -0.00008 -0.00002
Ga1 0.00060 0.00166 0.00293
Sb1 0.00049 -0.00036 -0.00018
Sb2 0.00056 -0.00173 -0.00242
Sb3 0.00055 -0.07313 -0.00046
Sb4 -0.00043 0.00022 0.00027
Sb5 -0.00178 -0.00036 -0.00025
Sb6 0.00129 -0.00094 0.00010
La1 0.00030 -0.00021 0.00000
La2 0.00142 -0.01175 0.00011

Cu6 moved by 0.00000 0.01500 0.00000; energy -124796.859169
Si1 -0.00031 -0.00091 -0.00007
Si2 0.00034 -0.00011 0.00040
Si3 -0.00040 -0.00482 -0.00149
Si4 0.00031 0.00025 0.00034
Si5 -0.00042 0.00103 -0.00027
Cu1 0.00076 -0.00047 -0.00027
Cu2 -0.00027 -0.00592 -0.00016
Cu3 -0.00006 0.00070 0.00017
Cu4 -0.00075 0.00016 -0.00025
Cu5 0.00018 0.00594 0.00047
Cu6 -0.00180 -0.08291 0.00009
Cu7 -0.00013 0.00041 0.00052
Cu8 0.00007 0.00001 0.00103
Cu9 0.00061 0.00037 -0.00088
Cu10 -0.00074 -0.00006 -0.00004
Ga1 0.00058 -0.00036 0.00303
Sb1 0.00052 0.00023 -0.00015
Sb2 0.00053 0.00314 -0.00243
Sb3 0.00006 0.07332 -0.00013
Sb4 -0.00031 -0.00041 0.00051
Sb5 -0.00177 -0.00214 -0.00030
Sb6 0.00133 0.00051 0.00002
La1 0.00033 0.00059 0.00000
La2 0.00135 0.01144 -0.00015

Cu6 moved by -0.01412 0.00506 0.00001; energy -124796.859208
Si1 -0.00049 -0.00073 0.00009
Si2 0.00033 -0.00013 0.00047
Si3 -0.00416 -0.00145 0.00956
Si4 0.00006 0.00032 0.00019
Si5 -0.00023 0.00062 -0.00084
Cu1 0.00114 -0.00050 -0.00018
Cu2 0.00021 -0.00232 0.00674
Cu3 0.00022 0.00064 0.00008
Cu4 -0.00099 0.00002 -0.00080
Cu5 0.00000 0.00178 -0.00230
Cu6 0.07809 -0.02683 -0.00095
Cu7 0.00002 0.00030 0.00077
Cu8 0.00002 -0.00004 0.00136
Cu9 0.00056 0.00021 -0.00086
Cu10 -0.00071 -0.00003 -0.00005
Ga1 -0.02674 0.00031 -0.03075
Sb1 0.00050 0.00002 -0.00030
Sb2 -0.00093 0.00134 -0.00098
Sb3 -0.02646 0.02384 0.01284
Sb4 -0.00102 -0.00019 0.00021
Sb5 -0.00251 -0.00143 0.00098
Sb6 -0.00073 0.00004 0.00240
La1 0.00030 0.00031 -0.00006
La2 -0.01649 0.00388 0.00236

Cu6 moved by 0.01412 -0.00506 -0.00001; energy -124796.859182
Si1 -0.00012 -0.00059 -0.00013
Si2 0.00026 -0.00008 0.00037
Si3 0.00332 0.00187 -0.01265
Si4 0.00052 0.00021 0.00043
Si5 -0.00048 0.00033 0.00023
Cu1 0.00037 -0.00061 -0.00038
Cu2 -0.00082 0.00109 -0.00723
Cu3 -0.00042 0.00060 0.00024
Cu4 -0.00044 -0.00014 0.00034
Cu5 0.00030 -0.00242 0.00301
Cu6 -0.07858 0.02984 0.00227
Cu7 -0.00026 0.00015 0.00033
Cu8 0.00017 -0.00006 0.00081
Cu9 0.00063 0.00006 -0.00083
Cu10 -0.00077 -0.00011 -0.00001
Ga1 0.02659 0.00082 0.03483
Sb1 0.00049 -0.00016 -0.00004
Sb2 0.00205 0.00009 -0.00391
Sb3 0.02475 -0.02545 -0.01218
Sb4 0.00028 0.00000 0.00057
Sb5 -0.00107 -0.00108 -0.00157
Sb6 0.00331 -0.00048 -0.00220
La1 0.00036 0.00008 0.00006
La2 0.01958 -0.00396 -0.00239

Cu6 moved by 0.00122 0.00000 -0.01495; energy -124796.858765
Si1 -0.00020 -0.00068 -0.00017
Si2 0.00020 -0.00005 0.00062
Si3 0.01294 0.00018 -0.07514
Si4 0.00025 0.00024 0.00030
Si5 -0.00060 0.00048 -0.00027
Cu1 -0.00031 -0.00056 -0.00129
Cu2 0.00407 -0.00071 -0.01789
Cu3 -0.00039 0.00060 0.00048
Cu4 -0.00039 -0.00009 -0.00199
Cu5 -0.00359 -0.00008 -0.00099
Cu6 -0.00793 0.00065 0.14143
Cu7 -0.00021 0.00025 0.00042
Cu8 0.00012 -0.00004 0.00128
Cu9 0.00020 0.00013 -0.00074
Cu10 -0.00090 -0.00009 -0.00049
Ga1 -0.03259 0.00063 -0.02897
Sb1 0.00005 0.00002 -0.00113
Sb2 0.00203 0.00078 -0.00506
Sb3 0.01810 -0.00001 -0.00435
Sb4 0.00083 -0.00019 -0.00008
Sb5 -0.00157 -0.00127 -0.00117
Sb6 0.00214 -0.00025 -0.00180
La1 0.00027 0.00024 0.00020
La2 0.00744 -0.00018 -0.00320

Cu6 moved by -0.00122 0.00000 0.01495; energy -124796.858717
Si1 -0.00042 -0.00062 0.00011
Si2 0.00038 -0.00015 0.00022
Si3 -0.01503 0.00035 0.07747
Si4 0.00031 0.00028 0.00033
Si5 -0.00011 0.00045 -0.00033
Cu1 0.00179 -0.00055 0.00068
Cu2 -0.00418 -0.00056 0.01601
Cu3 0.00017 0.00065 -0.00017
Cu4 -0.00102 -0.00004 0.00155
Cu5 0.00403 -0.00042 0.00188
Cu6 0.00886 0.00045 -0.14527
Cu7 -0.00003 0.00019 0.00066
Cu8 0.00007 -0.00005 0.00087
Cu9 0.00099 0.00014 -0.00097
Cu10 -0.00058 -0.00006 0.00043
Ga1 0.03183 0.00067 0.03349
Sb1 0.00095 -0.00016 0.00081
Sb2 -0.00094 0.00063 0.00013
Sb3 -0.01998 0.00020 0.00606
Sb4 -0.00156 0.00000 0.00089
Sb5 -0.00200 -0.00123 0.00042
Sb6 0.00043 -0.00018 0.00198
La1 0.00039 0.00014 -0.00018
La2 -0.00438 -0.00013 0.00292

Cu7 moved by 0.00000 -0.01500 0.00000; energy -124796.859080
Si1 0.00113 -0.07289 0.00134
Si2 0.00031 -0.00092 0.00038
Si3 -0.00047 0.00010 -0.00145
Si4 0.00038 -0.00068 0.00037
Si5 -0.00041 0.00873 -0.00046
Cu1 0.00080 -0.00091 -0.00026
Cu2 -0.00031 -0.00071 -0.00019
Cu3 -0.00010 0.00143 0.00008
Cu4 -0.00071 0.00002 -0.00026
Cu5 0.00013 -0.00009 0.00027
Cu6 -0.00046 0.00035 -0.00043
Cu7 -0.00057 0.10277 -0.00069
Cu8 -0.00086 -0.03619 0.00096
Cu9 0.00056 -0.00024 -0.00079
Cu10 -0.00074 0.00104 0.00000
Ga1 0.00044 0.00089 0.00283
Sb1 0.00029 -0.00022 -0.00019
Sb2 0.00060 -0.00002 -0.00244
Sb3 -0.00108 0.00006 0.00073
Sb4 -0.00031 -0.00076 0.00054
Sb5 -0.00183 -0.00102 -0.00034
Sb6 0.00131 -0.00007 0.00005
La1 0.00034 -0.00024 0.00004
La2 0.00154 -0.00043 -0.00010

Cu7 moved by 0.00000 0.01500 0.00000; energy -124796.859021
Si1 0.00071 0.07156 0.00103
Si2 0.00024 0.00072 0.00048
Si3 -0.00049 0.00042 -0.00157
Si4 0.00029 0.00120 0.00027
Si5 -0.00033 -0.00780 -0.00036
Cu1 0.00073 -0.00021 -0.00028
Cu2 -0.00025 -0.00056 -0.00028
Cu3 -0.00009 -0.00018 0.00023
Cu4 -0.00071 -0.00015 -0.00021
Cu5 0.00014 -0.00040 0.00033
Cu6 -0.00048 0.00074 -0.00049
Cu7 -0.00018 -0.10229 -0.00041
Cu8 -0.00090 0.03610 0.00093
Cu9 0.00059 0.00051 -0.00086
Cu10 -0.00070 -0.00118 0.00002
Ga1 0.00041 0.00042 0.00288
Sb1 0.00062 0.00008 -0.00005
Sb2 0.00047 0.00143 -0.00236
Sb3 -0.00108 0.00013 0.00077
Sb4 -0.00040 0.00057 0.00030
Sb5 -0.00174 -0.00148 -0.00028
Sb6 0.00128 -0.00036 0.00002
La1 0.00033 0.00062 -0.00005
La2 0.00153 0.00012 -0.00007

Cu7 moved by -0.01412 0.00506 0.00001; energy -124796.859170
Si1 -0.01369 0.02320 -0.00708
Si2 -0.01342 0.00015 0.00614
Si3 -0.00061 0.00033 -0.00150
Si4 -0.00538 0.00053 0.00231
Si5 -0.00612 -0.00235 -0.00833
Cu1 0.00059 -0.00045 -0.00075
Cu2 -0.00023 -0.00066 0.00004
Cu3 0.00001 0.00035 -0.00074
Cu4 -0.00026 -0.00008 -0.00082
Cu5 0.00027 -0.00030 0.00031
Cu6 -0.00033 0.00062 -0.00054
Cu7 0.07818 -0.03439 0.01094
Cu8 -0.01498 0.01276 -0.00142
Cu9 0.00102 0.00027 0.00032
Cu10 -0.01180 -0.00045 -0.01129
Ga1 0.00050 0.00062 0.00288
Sb1 -0.01096 0.00008 0.01288
Sb2 0.00011 0.00095 -0.00218
Sb3 -0.00128 0.00009 0.00118
Sb4 -0.00366 0.00004 -0.00051
Sb5 -0.00114 -0.00127 -0.00074
Sb6 0.00128 -0.00026 0.00002
La1 0.00026 0.00031 -0.00082
La2 0.00164 -0.00008 -0.00029

Cu7 moved by 0.01412 -0.00506 -0.00001; energy -124796.859197
Si1 0.01338 -0.02598 0.00759
Si2 0.01272 -0.00047 -0.00485
Si3 -0.00035 0.00019 -0.00152
Si4 0.00608 -0.00002 -0.00160
Si5 0.00540 0.00336 0.00802
Cu1 0.00093 -0.00067 0.00018
Cu2 -0.00032 -0.00062 -0.00052
Cu3 -0.00021 0.00090 0.00109
Cu4 -0.00116 -0.00005 0.00038
Cu5 -0.00001 -0.00019 0.00030
Cu6 -0.00061 0.00048 -0.00038
Cu7 -0.07710 0.03517 -0.00944
Cu8 0.01464 -0.01162 0.00348
Cu9 0.00016 -0.00002 -0.00200
Cu10 0.00972 0.00025 0.01054
Ga1 0.00036 0.00069 0.00283
Sb1 0.01265 -0.00014 -0.01425
Sb2 0.00097 0.00047 -0.00263
Sb3 -0.00088 0.00011 0.00031
Sb4 0.00288 -0.00024 0.00135
Sb5 -0.00243 -0.00123 0.00013
Sb6 0.00130 -0.00017 0.00006
La1 0.00043 0.00006 0.00079
La2 0.00144 -0.00023 0.00014

Cu7 moved by 0.00122 0.00000 -0.01495; energy -124796.859315
Si1 -0.01357 -0.00058 -0.00717
Si2 0.00654 -0.00007 -0.00328
Si3 -0.00068 0.00026 -0.00126
Si4 0.00500 0.00020 -0.00185
Si5 -0.00754 0.00045 -0.02367
Cu1 0.00142 -0.00056 0.00061
Cu2 -0.00007 -0.00067 -0.00022
Cu3 -0.00105 0.00064 0.00096
Cu4 -0.00107 -0.00008 -0.00091
Cu5 0.00024 -0.00021 0.00017
Cu6 -0.00024 0.00058 -0.00055
Cu7 0.00307 0.00011 0.06600
Cu8 0.00042 -0.00007 0.00288
Cu9 -0.00125 0.00017 -0.00469
Cu10 -0.00915 -0.00008 -0.00623
Ga1 0.00034 0.00066 0.00256
Sb1 0.01372 -0.00010 -0.01920
Sb2 0.00014 0.00068 -0.00288
Sb3 -0.00062 0.00016 0.00136
Sb4 0.00465 -0.00001 -0.00063
Sb5 -0.00249 -0.00117 -0.00168
Sb6 0.00099 -0.00020 0.00031
La1 -0.00014 0.00010 -0.00098
La2 0.00135 -0.00018 0.00034

Cu7 moved by -0.00122 0.00000 0.01495; energy -124796.859346
Si1 0.01310 -0.00073 0.00701
Si2 -0.00631 -0.00013 0.00409
Si3 -0.00028 0.00026 -0.00175
Si4 -0.00442 0.00033 0.00255
Si5 0.00777 0.00049 0.02501
Cu1 0.00013 -0.00055 -0.00119
Cu2 -0.00047 -0.00060 -0.00025
Cu3 0.00090 0.00061 -0.00075
Cu4 -0.00035 -0.00005 0.00044
Cu5 0.00002 -0.00028 0.00043
Cu6 -0.00071 0.00052 -0.00036
Cu7 -0.00506 0.00034 -0.06570
Cu8 -0.00007 -0.00003 -0.00060
Cu9 0.00243 0.00010 0.00309
Cu10 0.00718 -0.00006 0.00595
Ga1 0.00053 0.00064 0.00315
Sb1 -0.01146 -0.00004 0.01796
Sb2 0.00095 0.00073 -0.00188
Sb3 -0.00155 0.00003 0.00013
Sb4 -0.00535 -0.00018 0.00150
Sb5 -0.00111 -0.00133 0.00101
Sb6 0.00161 -0.00022 -0.00023
La1 0.00081 0.00028 0.00090
La2 0.00172 -0.00013 -0.00052

Cu8 moved by 0.00000 -0.01500 0.00000; energy -124796.859046
Si1 -0.00020 -0.00189 -0.00003
Si2 -0.00079 -0.04836 0.00139
Si3 -0.00055 0.00024 -0.00153
Si4 0.00023 0.00830 0.00020
Si5 -0.00042 0.00078 -0.00029
Cu1 0.00075 -0.00080 -0.00030
Cu2 -0.00028 -0.00081 -0.00023
Cu3 -0.00004 -0.00023 0.00018
Cu4 -0.00068 -0.00040 -0.00023
Cu5 0.00014 -0.00025 0.00030
Cu6 -0.00048 0.00049 -0.00046
Cu7 0.00084 -0.03592 0.00064
Cu8 0.00047 0.10494 0.00092
Cu9 0.00061 0.00028 -0.00084
Cu10 -0.00096 -0.03118 -0.00090
Ga1 0.00042 0.00065 0.00282
Sb1 0.00042 0.00302 -0.00013
Sb2 0.00053 0.00075 -0.00238
Sb3 -0.00108 -0.00001 0.00069
Sb4 -0.00039 0.00230 0.00047
Sb5 -0.00174 -0.00078 -0.00037
Sb6 0.00133 -0.00070 0.00000
La1 0.00036 -0.00044 0.00001
La2 0.00151 0.00003 0.00005

Cu8 moved by 0.00000 0.01500 0.00000; energy -124796.859020
Si1 -0.00035 0.00059 -0.00004
Si2 -0.00056 0.04815 0.00120
Si3 -0.00042 0.00028 -0.00150
Si4 0.00030 -0.00778 0.00018
Si5 -0.00028 0.00016 -0.00022
Cu1 0.00076 -0.00032 -0.00024
Cu2 -0.00026 -0.00046 -0.00025
Cu3 -0.00012 0.00147 0.00022
Cu4 -0.00073 0.00027 -0.00021
Cu5 0.00013 -0.00024 0.00031
Cu6 -0.00046 0.00060 -0.00047
Cu7 0.00086 0.03637 0.00066
Cu8 0.00017 -0.10503 0.00104
Cu9 0.00059 -0.00002 -0.00087
Cu10 -0.00105 0.03103 -0.00076
Ga1 0.00045 0.00066 0.00289
Sb1 0.00067 -0.00316 -0.00024
Sb2 0.00055 0.00066 -0.00243
Sb3 -0.00109 0.00021 0.00081
Sb4 -0.00042 -0.00248 0.00034
Sb5 -0.00184 -0.00172 -0.00026
Sb6 0.00126 0.00027 0.00008
La1 0.00028 0.00082 -0.00004
La2 0.00157 -0.00035 -0.00022

Cu8 moved by -0.01412 0.00506 0.00001; energy -124796.859352
Si1 -0.01036 -0.00018 -0.00703
Si2 -0.00990 0.01662 0.00993
Si3 -0.00076 0.00030 -0.00159
Si4 -0.00421 -0.00246 0.00736
Si5 -0.00306 0.00032 -0.00207
Cu1 0.00065 -0.00047 -0.00019
Cu2 -0.00036 -0.00061 -0.00040
Cu3 -0.00001 0.00092 -0.00165
Cu4 -0.00110 0.00003 -0.00001
Cu5 0.00019 -0.00026 0.00037
Cu6 -0.00054 0.00059 -0.00045
Cu7 -0.01466 0.01183 -0.00038
Cu8 0.05323 -0.03546 0.00165
Cu9 0.00027 0.00009 -0.00106
Cu10 0.00094 0.01059 -0.00745
Ga1 0.00058 0.00062 0.00250
Sb1 -0.00989 -0.00116 -0.00034
Sb2 0.00059 0.00079 -0.00255
Sb3 -0.00164 0.00013 0.00082
Sb4 -0.00125 -0.00095 0.00282
Sb5 -0.00185 -0.00146 0.00033
Sb6 0.00085 -0.00012 0.00082
La1 0.00059 0.00046 -0.00128
La2 0.00168 -0.00018 -0.00017

Cu8 moved by 0.01412 -0.00506 -0.00001; energy -124796.859354
Si1 0.01100 -0.00103 0.00762
Si2 0.01012 -0.01572 -0.00856
Si3 -0.00021 0.00022 -0.00143
Si4 0.00468 0.00292 -0.00660
Si5 0.00230 0.00063 0.00159
Cu1 0.00085 -0.00065 -0.00036
Cu2 -0.00020 -0.00066 -0.00008
Cu3 -0.00015 0.00034 0.00195
Cu4 -0.00030 -0.00017 -0.00042
Cu5 0.00008 -0.00023 0.00025
Cu6 -0.00041 0.00050 -0.00048
Cu7 0.01494 -0.01261 0.00157
Cu8 -0.05378 0.03509 -0.00037
Cu9 0.00091 0.00018 -0.00065
Cu10 -0.00238 -0.01037 0.00729
Ga1 0.00028 0.00069 0.00320
Sb1 0.01043 0.00099 -0.00045
Sb2 0.00050 0.00062 -0.00225
Sb3 -0.00054 0.00006 0.00067
Sb4 0.00039 0.00075 -0.00202
Sb5 -0.00173 -0.00104 -0.00096
Sb6 0.00173 -0.00031 -0.00075
La1 0.00008 -0.00007 0.00121
La2 0.00139 -0.00014 0.00000

Cu8 moved by 0.00122 0.00000 -0.01495; energy -124796.859250
Si1 -0.00441 -0.00066 -0.00608
Si2 0.01243 -0.00007 -0.00398
Si3 -0.00046 0.00027 -0.00072
Si4 0.00501 0.00030 -0.02403
Si5 -0.00446 0.00040 -0.00177
Cu1 0.00027 -0.00057 -0.00085
Cu2 0.00025 -0.00066 -0.00035
Cu3 0.00127 0.00065 -0.00323
Cu4 -0.00116 -0.00008 -0.00114
Cu5 -0.00001 -0.00026 -0.00027
Cu6 -0.00016 0.00059 -0.00023
Cu7 -0.00153 0.00023 0.00215
Cu8 -0.00281 -0.00011 0.07470
Cu9 0.00030 0.00016 -0.00296
Cu10 -0.00653 -0.00012 -0.01028
Ga1 -0.00011 0.00066 0.00249
Sb1 -0.00484 -0.00009 -0.00144
Sb2 -0.00059 0.00070 -0.00211
Sb3 -0.00081 0.00013 0.00120
Sb4 0.00665 -0.00004 -0.01548
Sb5 -0.00022 -0.00118 -0.00254
Sb6 0.00209 -0.00021 -0.00034
La1 -0.00131 0.00014 -0.00292
La2 0.00111 -0.00019 0.00017

Cu8 moved by -0.00122 0.00000 0.01495; energy -124796.859282
Si1 0.00411 -0.00064 0.00602
Si2 -0.01221 -0.00013 0.00477
Si3 -0.00052 0.00025 -0.00231
Si4 -0.00543 0.00022 0.02669
Si5 0.00385 0.00054 0.00128
Cu1 0.00120 -0.00054 0.00031
Cu2 -0.00081 -0.00062 -0.00013
Cu3 -0.00145 0.00059 0.00366
Cu4 -0.00025 -0.00006 0.00077
Cu5 0.00027 -0.00024 0.00089
Cu6 -0.00079 0.00050 -0.00069
Cu7 0.00109 0.00022 -0.00108
Cu8 0.00434 0.00002 -0.07278
Cu9 0.00088 0.00010 0.00125
Cu10 0.00473 -0.00002 0.00996
Ga1 0.00098 0.00064 0.00322
Sb1 0.00559 -0.00004 0.00091
Sb2 0.00167 0.00071 -0.00268
Sb3 -0.00138 0.00007 0.00027
Sb4 -0.00701 -0.00015 0.01481
Sb5 -0.00333 -0.00132 0.00191
Sb6 0.00052 -0.00021 0.00038
La1 0.00195 0.00024 0.00289
La2 0.00197 -0.00012 -0.00033

Cu9 moved by 0.00000 -0.01500 0.00000; energy -124796.859025
Si1 -0.00027 0.00655 -0.00003
Si2 0.00031 -0.00029 0.00035
Si3 -0.00050 0.00027 -0.00154
Si4 0.00022 -0.00123 0.00035
Si5 0.00066 -0.04838 -0.00119
Cu1 0.00104 -0.02736 0.00067
Cu2 -0.00028 -0.00083 -0.00021
Cu3 -0.00086 -0.03737 0.00009
Cu4 -0.00070 -0.00013 -0.00021
Cu5 0.00012 -0.00015 0.00031
Cu6 -0.00047 0.00031 -0.00046
Cu7 -0.00012 -0.00015 0.00055
Cu8 0.00010 0.00010 0.00112
Cu9 0.00015 0.10554 -0.00075
Cu10 -0.00076 -0.00020 -0.00004
Ga1 0.00048 0.00140 0.00291
Sb1 0.00054 -0.00001 -0.00008
Sb2 0.00052 0.00190 -0.00254
Sb3 -0.00112 -0.00051 0.00076
Sb4 -0.00037 -0.00005 0.00037
Sb5 -0.00183 0.00096 -0.00032
Sb6 0.00130 -0.00024 0.00004
La1 0.00032 -0.00008 -0.00007
La2 0.00152 -0.00004 -0.00009

Cu9 moved by 0.00000 0.01500 0.00000; energy -124796.859034
Si1 -0.00032 -0.00786 0.00017
Si2 0.00027 0.00009 0.00043
Si3 -0.00045 0.00024 -0.00148
Si4 0.00034 0.00175 0.00031
Si5 0.00048 0.04932 -0.00113
Cu1 0.00093 0.02624 0.00028
Cu2 -0.00027 -0.00044 -0.00021
Cu3 -0.00134 0.03863 0.00000
Cu4 -0.00072 -0.00001 -0.00025
Cu5 0.00014 -0.00034 0.00029
Cu6 -0.00047 0.00078 -0.00045
Cu7 -0.00016 0.00060 0.00048
Cu8 0.00009 -0.00020 0.00106
Cu9 0.00079 -0.10527 -0.00059
Cu10 -0.00073 0.00006 -0.00004
Ga1 0.00037 -0.00009 0.00286
Sb1 0.00048 -0.00013 -0.00019
Sb2 0.00064 -0.00049 -0.00232
Sb3 -0.00106 0.00071 0.00071
Sb4 -0.00034 -0.00013 0.00043
Sb5 -0.00184 -0.00346 -0.00033
Sb6 0.00127 -0.00019 0.00005
La1 0.00035 0.00046 0.00005
La2 0.00155 -0.00027 -0.00012

Cu9 moved by -0.01412 0.00506 0.00001; energy -124796.859257
Si1 -0.00533 -0.00305 0.00581
Si2 -0.00290 -0.00004 -0.00108
Si3 -0.00050 0.00025 -0.00137
Si4 -0.01043 0.00065 -0.00687
Si5 -0.01103 0.01652 0.00911
Cu1 0.00327 0.00839 -0.00651
Cu2 0.00058 -0.00057 -0.00062
Cu3 -0.01541 0.01433 -0.00155
Cu4 -0.00087 -0.00007 -0.00006
Cu5 -0.00014 -0.00027 0.00031
Cu6 -0.00051 0.00062 -0.00083
Cu7 0.00028 0.00033 -0.00116
Cu8 -0.00021 -0.00008 0.00077
Cu9 0.06590 -0.03565 -0.00015
Cu10 -0.00078 -0.00001 0.00014
Ga1 0.00096 0.00037 0.00240
Sb1 -0.00019 -0.00013 0.00115
Sb2 -0.00337 0.00033 0.00389
Sb3 -0.00183 0.00035 0.00029
Sb4 0.00001 -0.00008 -0.00050
Sb5 -0.02011 -0.00211 -0.00330
Sb6 0.00127 -0.00017 0.00027
La1 0.00038 0.00030 -0.00032
La2 0.00097 -0.00018 0.00015

Cu9 moved by 0.01412 -0.00506 -0.00001; energy -124796.859279
Si1 0.00482 0.00181 -0.00600
Si2 0.00350 -0.00017 0.00181
Si3 -0.00046 0.00027 -0.00166
Si4 0.00984 -0.00024 0.00689
Si5 0.01066 -0.01669 -0.01021
Cu1 -0.00182 -0.00982 0.00605
Cu2 -0.00117 -0.00071 0.00019
Cu3 0.01467 -0.01180 0.00179
Cu4 -0.00054 -0.00007 -0.00039
Cu5 0.00041 -0.00021 0.00029
Cu6 -0.00043 0.00048 -0.00008
Cu7 -0.00055 0.00011 0.00227
Cu8 0.00042 -0.00001 0.00139
Cu9 -0.06437 0.03608 -0.00109
Cu10 -0.00070 -0.00012 -0.00022
Ga1 -0.00010 0.00093 0.00334
Sb1 0.00121 0.00000 -0.00143
Sb2 0.00449 0.00106 -0.00860
Sb3 -0.00034 -0.00014 0.00119
Sb4 -0.00073 -0.00010 0.00129
Sb5 0.01749 -0.00032 0.00342
Sb6 0.00131 -0.00026 -0.00019
La1 0.00029 0.00008 0.00029
La2 0.00211 -0.00013 -0.00034

Cu9 moved by 0.00122 0.00000 -0.01495; energy -124796.859172
Si1 0.00512 -0.00068 -0.02431
Si2 -0.00485 -0.00007 -0.00149
Si3 -0.00036 0.00022 -0.00207
Si4 -0.00401 0.00029 -0.00633
Si5 0.01267 0.00028 -0.00478
Cu1 -0.00529 -0.00038 -0.00980
Cu2 -0.00092 -0.00061 0.00011
Cu3 -0.00104 0.00060 0.00288
Cu4 -0.00077 -0.00003 0.00001
Cu5 -0.00004 -0.00025 0.00097
Cu6 -0.00048 0.00057 -0.00031
Cu7 0.00107 0.00026 -0.00315
Cu8 -0.00008 -0.00003 -0.00101
Cu9 -0.00510 0.00010 0.07784
Cu10 -0.00106 -0.00012 -0.00033
Ga1 -0.00095 0.00073 0.00343
Sb1 0.00365 -0.00007 -0.00098
Sb2 0.01144 0.00060 -0.02254
Sb3 -0.00050 0.00004 -0.00060
Sb4 -0.00172 -0.00004 -0.00023
Sb5 -0.00969 -0.00119 -0.00536
Sb6 0.00148 -0.00017 -0.00015
La1 0.00018 0.00014 -0.00045
La2 0.00124 -0.00016 -0.00137

Cu9 moved by -0.00122 0.00000 0.01495; energy -124796.859278
Si1 -0.00481 -0.00062 0.02235
Si2 0.00529 -0.00013 0.00224
Si3 -0.00060 0.00031 -0.00095
Si4 0.00428 0.00023 0.00698
Si5 -0.01302 0.00066 0.00433
Cu1 0.00710 -0.00074 0.00955
Cu2 0.00040 -0.00066 -0.00054
Cu3 0.00105 0.00064 -0.00251
Cu4 -0.00064 -0.00011 -0.00046
Cu5 0.00029 -0.00025 -0.00036
Cu6 -0.00047 0.00053 -0.00060
Cu7 -0.00134 0.00019 0.00414
Cu8 0.00029 -0.00006 0.00319
Cu9 0.00521 0.00018 -0.08012
Cu10 -0.00040 -0.00002 0.00025
Ga1 0.00182 0.00058 0.00235
Sb1 -0.00263 -0.00006 0.00073
Sb2 -0.01106 0.00081 0.01952
Sb3 -0.00171 0.00016 0.00211
Sb4 0.00102 -0.00016 0.00097
Sb5 0.00651 -0.00131 0.00500
Sb6 0.00109 -0.00025 0.00023
La1 0.00049 0.00024 0.00044
La2 0.00183 -0.00016 0.00114

Cu10 moved by 0.00000 -0.01500 0.00000; energy -124796.859050
Si1 -0.00032 -0.00205 -0.00009
Si2 0.00035 0.00196 0.00032
Si3 -0.00048 -0.00017 -0.00150
Si4 0.00029 -0.00047 0.00035
Si5 -0.00038 0.00017 -0.00022
Cu1 0.00074 -0.00081 -0.00026
Cu2 -0.00027 -0.00079 -0.00024
Cu3 -0.00010 0.00013 0.00017
Cu4 -0.00073 -0.00026 -0.00026
Cu5 0.00012 -0.00019 0.00028
Cu6 -0.00044 0.00054 -0.00047
Cu7 -0.00015 0.00133 0.00051
Cu8 0.00040 -0.03115 0.00188
Cu9 0.00061 0.00000 -0.00090
Cu10 -0.00120 0.10178 0.00038
Ga1 0.00044 0.00048 0.00285
Sb1 -0.00011 -0.02621 -0.00026
Sb2 0.00053 0.00057 -0.00237
Sb3 -0.00107 0.00012 0.00080
Sb4 0.00044 -0.04318 -0.00056
Sb5 -0.00182 -0.00100 -0.00039
Sb6 0.00132 -0.00093 0.00001
La1 0.00033 0.00022 0.00005
La2 0.00150 -0.00011 -0.00007

Cu10 moved by 0.00000 0.01500 0.00000; energy -124796.859061
Si1 -0.00025 0.00075 -0.00001
Si2 0.00027 -0.00216 0.00032
Si3 -0.00048 0.00069 -0.00151
Si4 0.00028 0.00099 0.00032
Si5 -0.00033 0.00076 -0.00036
Cu1 0.00077 -0.00031 -0.00029
Cu2 -0.00029 -0.00049 -0.00023
Cu3 -0.00010 0.00111 0.00017
Cu4 -0.00068 0.00012 -0.00019
Cu5 0.00014 -0.00031 0.00032
Cu6 -0.00051 0.00055 -0.00045
Cu7 -0.00019 -0.00089 0.00053
Cu8 0.00041 0.03106 0.00197
Cu9 0.00059 0.00027 -0.00080
Cu10 -0.00074 -0.10193 0.00013
Ga1 0.00043 0.00083 0.00288
Sb1 -0.00051 0.02609 -0.00032
Sb2 0.00055 0.00084 -0.00244
Sb3 -0.00110 0.00008 0.00068
Sb4 0.00032 0.04299 -0.00043
Sb5 -0.00175 -0.00150 -0.00023
Sb6 0.00129 0.00050 0.00008
La1 0.00030 0.00016 -0.00005
La2 0.00158 -0.00021 -0.00010

Cu10 moved by -0.01412 0.00506 0.00001; energy -124796.859392
Si1 -0.00280 -0.00015 0.00163
Si2 -0.00190 -0.00082 0.00817
Si3 -0.00064 0.00039 -0.00217
Si4 -0.00060 0.00046 -0.00014
Si5 -0.00064 0.00057 -0.00003
Cu1 0.00069 -0.00048 0.00008
Cu2 -0.00039 -0.00057 -0.00015
Cu3 -0.00013 0.00078 0.00048
Cu4 -0.00118 0.00004 0.00016
Cu5 0.00041 -0.00028 0.00051
Cu6 -0.00046 0.00054 -0.00060
Cu7 -0.01063 -0.00015 -0.00772
Cu8 0.00175 0.01031 -0.00402
Cu9 0.00055 0.00017 -0.00115
Cu10 0.05322 -0.03451 -0.00114
Ga1 0.00033 0.00074 0.00279
Sb1 -0.02002 0.00956 -0.00233
Sb2 0.00064 0.00078 -0.00233
Sb3 -0.00073 -0.00002 0.00054
Sb4 -0.01432 0.01395 0.01355
Sb5 -0.00256 -0.00141 -0.00054
Sb6 0.00044 0.00004 0.00021
La1 -0.00224 0.00020 -0.00597
La2 0.00121 -0.00015 0.00017

Cu10 moved by 0.01412 -0.00506 -0.00001; energy -124796.859312
Si1 0.00218 -0.00118 -0.00166
Si2 0.00263 0.00059 -0.00729
Si3 -0.00032 0.00012 -0.00085
Si4 0.00119 0.00007 0.00076
Si5 -0.00006 0.00036 -0.00055
Cu1 0.00083 -0.00064 -0.00063
Cu2 -0.00016 -0.00070 -0.00033
Cu3 -0.00007 0.00046 -0.00017
Cu4 -0.00023 -0.00017 -0.00060
Cu5 -0.00014 -0.00021 0.00009
Cu6 -0.00049 0.00055 -0.00031
Cu7 0.01091 0.00063 0.00945
Cu8 -0.00161 -0.01075 0.00630
Cu9 0.00064 0.00010 -0.00055
Cu10 -0.05425 0.03465 0.00118
Ga1 0.00053 0.00058 0.00293
Sb1 0.01979 -0.00869 0.00182
Sb2 0.00044 0.00063 -0.00248
Sb3 -0.00145 0.00022 0.00095
Sb4 0.01369 -0.01504 -0.01329
Sb5 -0.00099 -0.00109 -0.00007
Sb6 0.00217 -0.00047 -0.00012
La1 0.00289 0.00015 0.00576
La2 0.00188 -0.00017 -0.00034

Cu10 moved by 0.00122 0.00000 -0.01495; energy -124796.859135
Si1 -0.00055 -0.00064 -0.00280
Si2 0.01415 -0.00006 -0.03754
Si3 -0.00016 0.00024 -0.00155
Si4 0.00102 0.00025 -0.00130
Si5 -0.00109 0.00052 -0.00048
Cu1 0.00115 -0.00056 -0.00099
Cu2 -0.00029 -0.00067 -0.00006
Cu3 -0.00054 0.00063 0.00144
Cu4 -0.00029 -0.00005 -0.00128
Cu5 0.00032 -0.00023 0.00025
Cu6 -0.00050 0.00056 -0.00091
Cu7 -0.01055 0.00022 -0.00559
Cu8 -0.00773 -0.00012 -0.00907
Cu9 0.00079 0.00014 -0.00110
Cu10 -0.00683 0.00008 0.09523
Ga1 0.00037 0.00067 0.00298
Sb1 0.00074 -0.00012 0.00105
Sb2 0.00022 0.00076 -0.00311
Sb3 -0.00101 0.00010 0.00043
Sb4 0.01676 -0.00024 -0.02118
Sb5 -0.00168 -0.00128 0.00078
Sb6 0.00086 -0.00021 -0.00196
La1 -0.00664 0.00021 -0.01423
La2 0.00146 -0.00019 0.00097

Cu10 moved by -0.00122 0.00000 0.01495; energy -124796.859049
Si1 -0.00007 -0.00066 0.00276
Si2 -0.01425 -0.00014 0.04185
Si3 -0.00080 0.00028 -0.00146
Si4 -0.00048 0.00027 0.00202
Si5 0.00043 0.00042 -0.00012
Cu1 0.00036 -0.00056 0.00043
Cu2 -0.00026 -0.00060 -0.00042
Cu3 0.00032 0.00062 -0.00112
Cu4 -0.00110 -0.00008 0.00075
Cu5 -0.00005 -0.00026 0.00034
Cu6 -0.00045 0.00053 -0.00001
Cu7 0.01070 0.00022 0.00699
Cu8 0.00822 0.00003 0.01155
Cu9 0.00039 0.00013 -0.00061
Cu10 0.00478 -0.00021 -0.09836
Ga1 0.00049 0.00064 0.00274
Sb1 0.00039 -0.00001 -0.00139
Sb2 0.00084 0.00065 -0.00170
Sb3 -0.00116 0.00009 0.00105
Sb4 -0.01680 0.00005 0.02144
Sb5 -0.00186 -0.00122 -0.00137
Sb6 0.00173 -0.00022 0.00203
La1 0.00702 0.00016 0.01374
La2 0.00162 -0.00012 -0.00115

Ga1 moved by 0.00000 -0.01500 0.00000; energy -124796.859308
Si1 -0.00031 -0.00140 -0.00018
Si2 0.00031 0.00003 0.00043
Si3 -0.00042 -0.00025 -0.00154
Si4 0.00032 -0.00006 0.00036
Si5 -0.00038 0.00062 -0.00025
Cu1 0.00064 0.00576 -0.00015
Cu2 -0.00049 0.00178 -0.00032
Cu3 -0.00007 -0.00062 0.00010
Cu4 -0.00070 -0.00020 -0.00025
Cu5 0.00003 -0.00026 0.00031
Cu6 -0.00058 0.00156 -0.00065
Cu7 -0.00007 0.00046 0.00058
Cu8 0.00006 -0.00005 0.00109
Cu9 0.00058 0.00088 -0.00081
Cu10 -0.00072 -0.00024 -0.00002
Ga1 0.00153 0.06726 0.00369
Sb1 0.00047 -0.00021 -0.00008
Sb2 -0.00008 -0.05391 -0.00378
Sb3 -0.00100 0.00059 0.00093
Sb4 -0.00032 -0.00013 0.00038
Sb5 -0.00188 -0.00380 -0.00025
Sb6 0.00134 -0.00014 0.00008
La1 0.00027 0.00026 -0.00008
La2 0.00147 -0.01792 0.00042

Ga1 moved by 0.00000 0.01500 0.00000; energy -124796.859331
Si1 -0.00030 0.00010 0.00011
Si2 0.00027 -0.00023 0.00040
Si3 -0.00057 0.00078 -0.00154
Si4 0.00027 0.00059 0.00028
Si5 -0.00036 0.00032 -0.00028
Cu1 0.00072 -0.00687 -0.00013
Cu2 -0.00040 -0.00305 -0.00007
Cu3 -0.00015 0.00186 0.00023
Cu4 -0.00071 0.00006 -0.00020
Cu5 0.00024 -0.00024 0.00031
Cu6 -0.00074 -0.00046 -0.00059
Cu7 -0.00017 -0.00001 0.00055
Cu8 0.00014 -0.00004 0.00108
Cu9 0.00063 -0.00062 -0.00095
Cu10 -0.00077 0.00010 -0.00005
Ga1 0.00176 -0.06597 0.00387
Sb1 0.00055 0.00008 -0.00024
Sb2 -0.00029 0.05533 -0.00355
Sb3 -0.00106 -0.00039 0.00049
Sb4 -0.00041 -0.00006 0.00038
Sb5 -0.00167 0.00129 -0.00039
Sb6 0.00126 -0.00029 0.00000
La1 0.00039 0.00011 0.00008
La2 0.00134 0.01761 0.00020

Ga1 moved by -0.01412 0.00506 0.00001; energy -124796.859092
Si1 -0.00056 -0.00044 -0.00070
Si2 0.00016 -0.00018 0.00084
Si3 -0.00054 0.00043 -0.00361
Si4 0.00027 0.00041 0.00078
Si5 -0.00158 0.00039 -0.00026
Cu1 0.00419 -0.00268 -0.00155
Cu2 -0.03406 -0.00132 0.00992
Cu3 -0.00007 0.00104 -0.00055
Cu4 -0.00088 0.00005 -0.00029
Cu5 0.00150 -0.00029 0.00019
Cu6 -0.02675 0.00033 -0.03226
Cu7 -0.00006 0.00016 0.00047
Cu8 0.00025 -0.00006 0.00058
Cu9 0.00115 -0.00007 -0.00213
Cu10 -0.00085 -0.00001 -0.00010
Ga1 0.09419 -0.02272 0.03925
Sb1 0.00035 -0.00006 -0.00023
Sb2 -0.00982 0.01983 -0.02241
Sb3 -0.02319 0.00004 -0.00163
Sb4 -0.00006 -0.00007 0.00038
Sb5 -0.00782 -0.00058 0.00349
Sb6 0.00141 -0.00023 0.00022
La1 -0.00009 0.00011 0.00054
La2 0.00283 0.00590 0.00904

Ga1 moved by 0.01412 -0.00506 -0.00001; energy -124796.859088
Si1 -0.00006 -0.00086 0.00063
Si2 0.00042 -0.00002 -0.00001
Si3 -0.00046 0.00010 0.00061
Si4 0.00031 0.00012 -0.00016
Si5 0.00087 0.00054 -0.00033
Cu1 -0.00278 0.00157 0.00102
Cu2 0.03546 0.00019 -0.01128
Cu3 -0.00012 0.00021 0.00087
Cu4 -0.00054 -0.00018 -0.00018
Cu5 -0.00121 -0.00020 0.00044
Cu6 0.02662 0.00097 0.03290
Cu7 -0.00018 0.00029 0.00064
Cu8 -0.00006 -0.00003 0.00159
Cu9 0.00004 0.00033 0.00045
Cu10 -0.00063 -0.00013 0.00003
Ga1 -0.09552 0.02248 -0.03398
Sb1 0.00064 -0.00007 -0.00009
Sb2 0.01116 -0.01732 0.01698
Sb3 0.02018 0.00010 0.00346
Sb4 -0.00067 -0.00012 0.00041
Sb5 0.00417 -0.00196 -0.00420
Sb6 0.00117 -0.00020 -0.00012
La1 0.00075 0.00027 -0.00056
La2 0.00044 -0.00604 -0.00914

Ga1 moved by 0.00122 0.00000 -0.01495; energy -124796.858857
Si1 -0.00021 -0.00072 0.00031
Si2 0.00003 -0.00016 -0.00001
Si3 -0.00174 0.00034 -0.00814
Si4 0.00100 0.00026 0.00014
Si5 -0.00092 0.00054 -0.00184
Cu1 0.00673 -0.00066 -0.02428
Cu2 0.01173 -0.00070 -0.00201
Cu3 -0.00062 0.00064 -0.00175
Cu4 -0.00057 -0.00008 -0.00044
Cu5 -0.00009 -0.00026 0.00026
Cu6 -0.03207 0.00051 -0.03113
Cu7 -0.00010 0.00020 0.00027
Cu8 -0.00030 -0.00008 0.00072
Cu9 0.00006 0.00015 -0.00029
Cu10 -0.00081 -0.00008 0.00009
Ga1 0.03042 0.00055 0.12992
Sb1 0.00046 -0.00011 0.00037
Sb2 -0.02925 0.00088 -0.03497
Sb3 0.00143 0.00012 0.00407
Sb4 -0.00060 -0.00005 -0.00012
Sb5 0.00269 -0.00118 -0.00413
Sb6 0.00055 -0.00021 0.00029
La1 0.00071 0.00014 -0.00051
La2 0.01146 -0.00004 -0.02683

Ga1 moved by -0.00122 0.00000 0.01495; energy -124796.858920
Si1 -0.00039 -0.00059 -0.00036
Si2 0.00053 -0.00004 0.00084
Si3 0.00077 0.00018 0.00515
Si4 -0.00039 0.00026 0.00049
Si5 0.00019 0.00040 0.00117
Cu1 -0.00492 -0.00046 0.02192
Cu2 -0.01207 -0.00058 0.00163
Cu3 0.00041 0.00060 0.00204
Cu4 -0.00085 -0.00006 -0.00001
Cu5 0.00035 -0.00023 0.00037
Cu6 0.03280 0.00058 0.03135
Cu7 -0.00013 0.00025 0.00084
Cu8 0.00049 -0.00001 0.00143
Cu9 0.00113 0.00011 -0.00150
Cu10 -0.00067 -0.00006 -0.00015
Ga1 -0.03075 0.00076 -0.12398
Sb1 0.00054 -0.00003 -0.00070
Sb2 0.02968 0.00054 0.02988
Sb3 -0.00377 0.00008 -0.00259
Sb4 -0.00013 -0.00014 0.00090
Sb5 -0.00621 -0.00133 0.00350
Sb6 0.00201 -0.00021 -0.00019
La1 -0.00006 0.00025 0.00050
La2 -0.00858 -0.00027 0.02743

Sb1 moved by 0.00000 -0.01500 0.00000; energy -124796.859547
Si1 -0.00023 -0.00076 -0.00022
Si2 0.00026 -0.00151 0.00017
Si3 -0.00040 -0.00128 -0.00159
Si4 0.00029 -0.00281 0.00035
Si5 -0.00038 -0.00191 -0.00014
Cu1 0.00078 -0.00090 -0.00036
Cu2 -0.00023 -0.00131 -0.00018
Cu3 -0.00010 0.00101 0.00016
Cu4 -0.00074 0.00054 -0.00023
Cu5 0.00024 -0.00004 0.00024
Cu6 -0.00048 0.00025 -0.00037
Cu7 0.00002 0.00007 0.00043
Cu8 0.00009 0.00304 0.00106
Cu9 0.00054 0.00019 -0.00085
Cu10 0.00038 -0.02622 0.00005
Ga1 0.00038 0.00051 0.00282
Sb1 -0.00103 0.04261 0.00056
Sb2 0.00048 0.00078 -0.00228
Sb3 -0.00098 -0.00041 0.00078
Sb4 -0.00020 0.00748 0.00053
Sb5 -0.00168 0.00093 -0.00042
Sb6 0.00126 -0.00073 0.00017
La1 0.00031 -0.01958 -0.00049
La2 0.00144 0.00004 -0.00017

Sb1 moved by 0.00000 0.01500 0.00000; energy -124796.859455
Si1 -0.00037 -0.00054 0.00013
Si2 0.00034 0.00130 0.00055
Si3 -0.00057 0.00180 -0.00143
Si4 0.00031 0.00334 0.00027
Si5 -0.00035 0.00284 -0.00046
Cu1 0.00073 -0.00021 -0.00019
Cu2 -0.00032 0.00004 -0.00027
Cu3 -0.00010 0.00024 0.00019
Cu4 -0.00064 -0.00068 -0.00025
Cu5 0.00004 -0.00045 0.00034
Cu6 -0.00047 0.00085 -0.00054
Cu7 -0.00011 0.00038 0.00049
Cu8 0.00016 -0.00313 0.00112
Cu9 0.00064 0.00008 -0.00084
Cu10 -0.00024 0.02608 0.00009
Ga1 0.00047 0.00080 0.00291
Sb1 -0.00004 -0.04274 -0.00008
Sb2 0.00061 0.00062 -0.00253
Sb3 -0.00117 0.00060 0.00069
Sb4 -0.00055 -0.00768 0.00042
Sb5 -0.00188 -0.00342 -0.00021
Sb6 0.00139 0.00030 -0.00010
La1 0.00049 0.01996 -0.00034
La2 0.00162 -0.00036 0.00003

Sb1 moved by -0.01412 0.00506 0.00001; energy -124796.859300
Si1 0.00009 -0.00054 0.00269
Si2 0.00030 0.00043 -0.00714
Si3 -0.00036 0.00086 -0.00079
Si4 -0.00067 0.00126 -0.00106
Si5 -0.00091 0.00138 0.00146
Cu1 0.00038 -0.00048 -0.00019
Cu2 -0.00051 -0.00040 -0.00017
Cu3 -0.00028 0.00053 -0.00039
Cu4 0.00024 -0.00035 0.00145
Cu5 0.00015 -0.00027 -0.00035
Cu6 -0.00047 0.00064 -0.00092
Cu7 -0.01236 0.00008 0.01196
Cu8 -0.00982 -0.00116 -0.00439
Cu9 -0.00007 0.00014 0.00205
Cu10 -0.02004 0.00842 -0.00131
Ga1 0.00029 0.00067 0.00283
Sb1 0.06759 -0.01428 -0.02241
Sb2 0.00237 0.00078 -0.00278
Sb3 -0.00142 0.00032 0.00045
Sb4 -0.01952 -0.00244 0.01134
Sb5 -0.00369 -0.00214 0.00033
Sb6 0.00141 -0.00003 -0.00136
La1 -0.00454 0.00687 0.00861
La2 0.00182 -0.00029 0.00007

Sb1 moved by 0.01412 -0.00506 -0.00001; energy -124796.859299
Si1 -0.00065 -0.00075 -0.00273
Si2 0.00019 -0.00065 0.00806
Si3 -0.00062 -0.00034 -0.00218
Si4 0.00129 -0.00076 0.00171
Si5 0.00019 -0.00043 -0.00203
Cu1 0.00113 -0.00064 -0.00037
Cu2 -0.00004 -0.00087 -0.00029
Cu3 0.00010 0.00071 0.00071
Cu4 -0.00165 0.00019 -0.00194
Cu5 0.00010 -0.00023 0.00094
Cu6 -0.00048 0.00046 -0.00001
Cu7 0.01140 0.00029 -0.00991
Cu8 0.01057 0.00115 0.00711
Cu9 0.00127 0.00013 -0.00378
Cu10 0.01984 -0.00963 0.00159
Ga1 0.00058 0.00065 0.00291
Sb1 -0.06897 0.01546 0.02071
Sb2 -0.00129 0.00064 -0.00203
Sb3 -0.00075 -0.00014 0.00106
Sb4 0.02006 0.00217 -0.01108
Sb5 0.00013 -0.00037 -0.00097
Sb6 0.00127 -0.00041 0.00146
La1 0.00504 -0.00659 -0.00870
La2 0.00129 -0.00002 -0.00025

Sb1 moved by 0.00122 0.00000 -0.01495; energy -124796.859217
Si1 0.00352 -0.00068 -0.00212
Si2 -0.00253 -0.00018 -0.00187
Si3 0.00021 0.00019 -0.00299
Si4 -0.00017 0.00041 -0.00525
Si5 0.00018 0.00043 -0.00749
Cu1 0.00020 -0.00057 -0.00015
Cu2 -0.00012 -0.00061 -0.00156
Cu3 -0.00064 0.00054 -0.00171
Cu4 0.00225 -0.00010 -0.00172
Cu5 0.00119 -0.00027 0.00047
Cu6 -0.00061 0.00054 -0.00141
Cu7 0.01460 0.00017 -0.01734
Cu8 0.00115 0.00002 0.00048
Cu9 0.00205 0.00019 -0.00185
Cu10 -0.00124 -0.00006 0.00116
Ga1 0.00040 0.00074 0.00341
Sb1 -0.02766 0.00029 0.07788
Sb2 0.00137 0.00049 -0.00375
Sb3 -0.00144 0.00015 0.00030
Sb4 0.00165 -0.00035 0.00009
Sb5 -0.00215 -0.00118 0.00218
Sb6 0.00033 -0.00012 -0.00384
La1 0.00547 0.00016 -0.03280
La2 0.00201 -0.00018 -0.00012

Sb1 moved by -0.00122 0.00000 0.01495; energy -124796.859221
Si1 -0.00403 -0.00061 0.00210
Si2 0.00295 -0.00001 0.00271
Si3 -0.00114 0.00033 -0.00001
Si4 0.00078 0.00011 0.00602
Si5 -0.00090 0.00048 0.00710
Cu1 0.00132 -0.00055 -0.00043
Cu2 -0.00042 -0.00065 0.00110
Cu3 0.00045 0.00071 0.00205
Cu4 -0.00366 -0.00004 0.00121
Cu5 -0.00092 -0.00023 0.00011
Cu6 -0.00033 0.00056 0.00048
Cu7 -0.01612 0.00028 0.01937
Cu8 -0.00078 -0.00012 0.00182
Cu9 -0.00084 0.00008 0.00014
Cu10 -0.00031 -0.00007 -0.00118
Ga1 0.00047 0.00058 0.00234
Sb1 0.02949 -0.00042 -0.07801
Sb2 -0.00033 0.00092 -0.00101
Sb3 -0.00071 0.00004 0.00124
Sb4 -0.00222 0.00016 0.00059
Sb5 -0.00140 -0.00132 -0.00287
Sb6 0.00221 -0.00030 0.00392
La1 -0.00458 0.00021 0.03136
La2 0.00103 -0.00013 -0.00015

Sb2 moved by 0.00000 -0.01500 0.00000; energy -124796.859128
Si1 -0.00036 0.00054 -0.00002
Si2 0.00017 0.00059 0.00034
Si3 -0.00051 0.00051 -0.00162
Si4 0.00024 -0.00036 0.00039
Si5 -0.00030 -0.00088 -0.00024
Cu1 0.00119 -0.03389 -0.00071
Cu2 -0.00028 0.00341 -0.00016
Cu3 -0.00016 0.00002 0.00028
Cu4 -0.00070 -0.00051 -0.00015
Cu5 0.00018 -0.00044 0.00035
Cu6 -0.00071 -0.00188 -0.00045
Cu7 -0.00012 -0.00050 0.00053
Cu8 0.00021 0.00000 0.00110
Cu9 0.00061 0.00132 -0.00095
Cu10 -0.00071 -0.00021 0.00002
Ga1 0.00129 -0.05397 0.00424
Sb1 0.00059 0.00002 -0.00035
Sb2 -0.00070 0.09019 -0.00338
Sb3 -0.00102 -0.00924 0.00055
Sb4 -0.00068 -0.00021 0.00033
Sb5 -0.00153 0.00760 -0.00012
Sb6 0.00125 -0.00086 0.00000
La1 0.00046 -0.00022 -0.00001
La2 0.00157 -0.00100 0.00006

Sb2 moved by 0.00000 0.01500 0.00000; energy -124796.859168
Si1 -0.00021 -0.00183 -0.00008
Si2 0.00034 -0.00078 0.00046
Si3 -0.00048 0.00001 -0.00140
Si4 0.00036 0.00089 0.00028
Si5 -0.00042 0.00181 -0.00039
Cu1 0.00173 0.03278 -0.00103
Cu2 -0.00016 -0.00468 -0.00033
Cu3 0.00004 0.00123 0.00010
Cu4 -0.00073 0.00037 -0.00032
Cu5 0.00005 -0.00006 0.00028
Cu6 -0.00030 0.00298 -0.00056
Cu7 -0.00011 0.00095 0.00059
Cu8 0.00000 -0.00009 0.00109
Cu9 0.00053 -0.00106 -0.00074
Cu10 -0.00078 0.00007 -0.00010
Ga1 0.00098 0.05527 0.00387
Sb1 0.00038 -0.00015 0.00007
Sb2 -0.00108 -0.08878 -0.00290
Sb3 -0.00107 0.00945 0.00096
Sb4 -0.00001 0.00001 0.00045
Sb5 -0.00214 -0.01011 -0.00030
Sb6 0.00133 0.00043 0.00005
La1 0.00022 0.00061 0.00003
La2 0.00153 0.00069 -0.00007

Sb2 moved by -0.01412 0.00506 0.00001; energy -124796.858728
Si1 -0.00025 -0.00099 0.00029
Si2 -0.00038 -0.00038 0.00022
Si3 -0.00001 0.00027 -0.00209
Si4 -0.00096 0.00044 -0.00113
Si5 -0.00163 0.00078 0.00540
Cu1 -0.01541 0.01007 0.01177
Cu2 -0.06194 -0.00227 0.01310
Cu3 -0.00204 0.00079 0.00389
Cu4 -0.00083 0.00005 -0.00022
Cu5 -0.00001 -0.00017 0.00033
Cu6 -0.00190 0.00137 0.00083
Cu7 -0.00053 0.00053 0.00015
Cu8 0.00011 -0.00007 0.00003
Cu9 -0.00343 -0.00031 0.00935
Cu10 -0.00066 -0.00003 -0.00033
Ga1 -0.01021 0.01867 -0.02557
Sb1 0.00226 -0.00016 0.00086
Sb2 0.14112 -0.02841 -0.01899
Sb3 -0.00814 0.00323 0.01165
Sb4 -0.00133 0.00007 0.00058
Sb5 -0.03333 -0.00387 -0.00807
Sb6 0.00026 0.00004 0.00083
La1 0.00051 0.00024 -0.00041
La2 -0.00127 0.00011 -0.00249

Sb2 moved by 0.01412 -0.00506 -0.00001; energy -124796.858793
Si1 -0.00036 -0.00032 -0.00036
Si2 0.00094 0.00019 0.00061
Si3 -0.00096 0.00025 -0.00094
Si4 0.00153 0.00005 0.00168
Si5 0.00091 0.00014 -0.00608
Cu1 0.01729 -0.01200 -0.01298
Cu2 0.05797 0.00076 -0.01240
Cu3 0.00195 0.00044 -0.00368
Cu4 -0.00059 -0.00019 -0.00025
Cu5 0.00028 -0.00033 0.00029
Cu6 0.00094 -0.00029 -0.00169
Cu7 0.00029 -0.00008 0.00096
Cu8 0.00009 -0.00002 0.00216
Cu9 0.00450 0.00061 -0.01133
Cu10 -0.00083 -0.00011 0.00027
Ga1 0.01080 -0.01839 0.03191
Sb1 -0.00129 0.00002 -0.00119
Sb2 -0.13670 0.03163 0.01337
Sb3 0.00606 -0.00299 -0.00992
Sb4 0.00065 -0.00027 0.00022
Sb5 0.02971 0.00160 0.00721
Sb6 0.00233 -0.00047 -0.00075
La1 0.00015 0.00015 0.00043
La2 0.00435 -0.00041 0.00244

Sb2 moved by 0.00122 0.00000 -0.01495; energy -124796.859264
Si1 -0.00058 -0.00059 0.00178
Si2 0.00171 -0.00017 0.00007
Si3 -0.00171 0.00018 -0.00099
Si4 -0.00412 0.00032 -0.00925
Si5 0.00591 0.00056 -0.00813
Cu1 0.00885 -0.00026 -0.00436
Cu2 0.01663 -0.00053 -0.00325
Cu3 -0.00122 0.00069 -0.00076
Cu4 -0.00044 -0.00010 -0.00122
Cu5 0.00031 -0.00021 0.00057
Cu6 0.00119 0.00055 -0.00298
Cu7 0.00014 0.00018 0.00009
Cu8 -0.00005 -0.00002 0.00144
Cu9 0.00789 0.00003 -0.02315
Cu10 -0.00066 -0.00003 -0.00070
Ga1 -0.01923 0.00053 -0.02865
Sb1 -0.00001 0.00006 -0.00163
Sb2 -0.02942 0.00046 0.08149
Sb3 0.00711 0.00004 -0.00945
Sb4 -0.00036 -0.00022 0.00183
Sb5 0.00507 -0.00144 0.00473
Sb6 0.00246 -0.00011 -0.00073
La1 0.00027 0.00019 0.00042
La2 0.00027 -0.00010 0.00282

Sb2 moved by -0.00122 0.00000 0.01495; energy -124796.859088
Si1 0.00000 -0.00072 -0.00187
Si2 -0.00114 -0.00003 0.00076
Si3 0.00076 0.00034 -0.00206
Si4 0.00462 0.00021 0.00975
Si5 -0.00652 0.00037 0.00739
Cu1 -0.00689 -0.00085 0.00376
Cu2 -0.01748 -0.00075 0.00267
Cu3 0.00100 0.00056 0.00112
Cu4 -0.00098 -0.00003 0.00077
Cu5 -0.00005 -0.00029 0.00007
Cu6 -0.00217 0.00054 0.00218
Cu7 -0.00037 0.00027 0.00099
Cu8 0.00026 -0.00007 0.00071
Cu9 -0.00595 0.00023 0.01962
Cu10 -0.00082 -0.00011 0.00065
Ga1 0.02076 0.00078 0.03465
Sb1 0.00102 -0.00019 0.00132
Sb2 0.02898 0.00096 -0.08479
Sb3 -0.00939 0.00015 0.01098
Sb4 -0.00037 0.00003 -0.00105
Sb5 -0.00859 -0.00106 -0.00526
Sb6 0.00014 -0.00031 0.00083
La1 0.00038 0.00019 -0.00046
La2 0.00281 -0.00021 -0.00273

Sb3 moved by 0.00000 -0.01500 0.00000; energy -124796.858802
Si1 -0.00029 0.00051 -0.00006
Si2 0.00018 0.00019 0.00035
Si3 -0.00048 -0.00254 -0.00142
Si4 0.00035 -0.00027 0.00044
Si5 -0.00034 -0.00089 -0.00033
Cu1 0.00078 -0.00080 -0.00029
Cu2 -0.00047 -0.03206 -0.00092
Cu3 -0.00007 0.00139 0.00019
Cu4 -0.00079 0.00077 -0.00022
Cu5 0.00021 0.00005 0.00022
Cu6 -0.00193 -0.07267 0.00048
Cu7 -0.00014 0.00019 0.00061
Cu8 0.00010 -0.00016 0.00110
Cu9 0.00064 -0.00047 -0.00094
Cu10 -0.00087 -0.00005 -0.00004
Ga1 0.00050 0.00115 0.00287
Sb1 0.00056 -0.00057 -0.00011
Sb2 0.00048 -0.00865 -0.00238
Sb3 -0.00049 0.13529 -0.00014
Sb4 -0.00018 0.00023 0.00049
Sb5 -0.00161 0.00463 -0.00035
Sb6 0.00125 -0.00252 0.00025
La1 0.00041 -0.00120 0.00004
La2 0.00220 -0.02153 0.00012

Sb3 moved by 0.00000 0.01500 0.00000; energy -124796.858812
Si1 -0.00030 -0.00181 0.00000
Si2 0.00037 -0.00038 0.00048
Si3 -0.00046 0.00306 -0.00158
Si4 0.00022 0.00079 0.00020
Si5 -0.00036 0.00182 -0.00026
Cu1 0.00076 -0.00032 -0.00033
Cu2 -0.00065 0.03080 -0.00151
Cu3 -0.00015 -0.00015 0.00012
Cu4 -0.00065 -0.00090 -0.00022
Cu5 0.00007 -0.00055 0.00034
Cu6 -0.00181 0.07378 0.00065
Cu7 -0.00010 0.00026 0.00049
Cu8 0.00010 0.00007 0.00105
Cu9 0.00056 0.00074 -0.00082
Cu10 -0.00062 -0.00009 -0.00003
Ga1 0.00022 0.00016 0.00281
Sb1 0.00043 0.00043 -0.00023
Sb2 0.00057 0.01005 -0.00227
Sb3 0.00111 -0.13511 0.00100
Sb4 -0.00052 -0.00042 0.00027
Sb5 -0.00188 -0.00711 -0.00021
Sb6 0.00126 0.00209 -0.00018
La1 0.00023 0.00158 -0.00004
La2 0.00159 0.02122 0.00026

Sb3 moved by -0.01412 0.00506 0.00001; energy -124796.859141
Si1 0.00011 -0.00104 0.00010
Si2 -0.00014 -0.00011 0.00033
Si3 -0.00394 0.00111 0.00339
Si4 0.00050 0.00033 0.00035
Si5 -0.00055 0.00090 -0.00035
Cu1 -0.00144 -0.00052 -0.00010
Cu2 0.00089 0.01032 -0.01156
Cu3 0.00026 0.00036 -0.00079
Cu4 -0.00078 -0.00043 0.00034
Cu5 -0.00215 -0.00033 0.01054
Cu6 -0.02624 0.02641 0.01589
Cu7 -0.00032 0.00024 0.00095
Cu8 -0.00044 -0.00001 0.00129
Cu9 -0.00015 0.00031 -0.00033
Cu10 -0.00033 -0.00006 0.00008
Ga1 -0.02087 0.00055 0.00333
Sb1 0.00018 0.00019 -0.00058
Sb2 -0.00654 0.00388 0.00474
Sb3 0.07871 -0.04716 -0.00710
Sb4 -0.00018 -0.00028 0.00024
Sb5 0.00205 -0.00295 -0.00113
Sb6 -0.00089 0.00063 -0.00066
La1 0.00053 0.00074 -0.00145
La2 -0.01827 0.00695 -0.01754

Sb3 moved by 0.01412 -0.00506 -0.00001; energy -124796.859123
Si1 -0.00073 -0.00026 -0.00012
Si2 0.00073 -0.00010 0.00051
Si3 0.00300 -0.00058 -0.00640
Si4 0.00010 0.00020 0.00035
Si5 -0.00016 0.00004 -0.00025
Cu1 0.00295 -0.00062 -0.00048
Cu2 -0.00137 -0.01120 0.01091
Cu3 -0.00050 0.00088 0.00117
Cu4 -0.00063 0.00029 -0.00081
Cu5 0.00266 -0.00020 -0.00976
Cu6 0.02476 -0.02346 -0.01598
Cu7 0.00007 0.00021 0.00015
Cu8 0.00065 -0.00009 0.00086
Cu9 0.00138 -0.00005 -0.00139
Cu10 -0.00115 -0.00008 -0.00013
Ga1 0.02257 0.00082 0.00198
Sb1 0.00083 -0.00032 0.00020
Sb2 0.00761 -0.00247 -0.00974
Sb3 -0.08233 0.04557 0.00772
Sb4 -0.00055 0.00010 0.00054
Sb5 -0.00551 0.00044 0.00033
Sb6 0.00346 -0.00106 0.00084
La1 0.00010 -0.00035 0.00149
La2 0.02207 -0.00771 0.01800

Sb3 moved by 0.00122 0.00000 -0.01495; energy -124796.859228
Si1 0.00017 -0.00077 0.00137
Si2 -0.00035 -0.00013 0.00057
Si3 0.00827 0.00033 -0.01162
Si4 -0.00016 0.00031 -0.00037
Si5 0.00030 0.00050 -0.00242
Cu1 0.00070 -0.00060 -0.00056
Cu2 -0.00762 -0.00032 -0.01596
Cu3 0.00130 0.00073 0.00125
Cu4 -0.00136 -0.00002 0.00012
Cu5 0.00414 -0.00035 -0.02910
Cu6 0.01471 0.00034 -0.00612
Cu7 0.00035 0.00021 0.00118
Cu8 0.00020 -0.00011 0.00153
Cu9 0.00019 0.00016 -0.00233
Cu10 -0.00096 -0.00001 -0.00037
Ga1 -0.00028 0.00087 0.00589
Sb1 0.00022 -0.00003 -0.00068
Sb2 0.01258 0.00050 -0.01233
Sb3 -0.01542 -0.00040 0.09423
Sb4 -0.00057 -0.00005 0.00030
Sb5 -0.00742 -0.00101 -0.01216
Sb6 -0.00052 -0.00021 -0.00771
La1 0.00042 -0.00001 0.00129
La2 -0.00887 0.00007 -0.00601

Sb3 moved by -0.00122 0.00000 0.01495; energy -124796.858985
Si1 -0.00073 -0.00054 -0.00142
Si2 0.00089 -0.00006 0.00031
Si3 -0.00933 0.00019 0.00867
Si4 0.00069 0.00021 0.00096
Si5 -0.00101 0.00043 0.00176
Cu1 0.00082 -0.00052 -0.00006
Cu2 0.00657 -0.00096 0.01475
Cu3 -0.00150 0.00050 -0.00093
Cu4 -0.00004 -0.00012 -0.00053
Cu5 -0.00449 -0.00015 0.03232
Cu6 -0.01605 0.00076 0.00489
Cu7 -0.00059 0.00025 -0.00005
Cu8 0.00000 0.00002 0.00063
Cu9 0.00099 0.00010 0.00055
Cu10 -0.00052 -0.00013 0.00031
Ga1 0.00121 0.00044 -0.00022
Sb1 0.00077 -0.00010 0.00025
Sb2 -0.01133 0.00091 0.00750
Sb3 0.01448 0.00058 -0.09397
Sb4 -0.00015 -0.00013 0.00048
Sb5 0.00383 -0.00149 0.01122
Sb6 0.00316 -0.00023 0.00791
La1 0.00021 0.00039 -0.00122
La2 0.01210 -0.00039 0.00590

Sb4 moved by 0.00000 -0.01500 0.00000; energy -124796.859458
Si1 -0.00030 -0.00112 0.00010
Si2 0.00031 -0.00053 0.00044
Si3 -0.00052 0.00103 -0.00133
Si4 0.00031 0.00081 0.00022
Si5 -0.00038 0.00055 -0.00045
Cu1 0.00082 -0.00066 -0.00021
Cu2 -0.00033 -0.00041 -0.00025
Cu3 -0.00010 0.00034 0.00014
Cu4 -0.00069 -0.00186 -0.00027
Cu5 0.00005 -0.00054 0.00038
Cu6 -0.00046 0.00087 -0.00055
Cu7 -0.00020 -0.00043 0.00060
Cu8 0.00005 0.00234 0.00108
Cu9 0.00062 0.00017 -0.00078
Cu10 -0.00153 -0.04315 0.00069
Ga1 0.00045 0.00062 0.00290
Sb1 0.00076 0.00752 -0.00039
Sb2 0.00069 0.00059 -0.00253
Sb3 -0.00117 0.00042 0.00076
Sb4 0.00042 0.04533 -0.00036
Sb5 -0.00197 -0.00229 -0.00012
Sb6 0.00131 -0.00350 -0.00006
La1 0.00018 -0.00409 0.00012
La2 0.00170 -0.00201 -0.00010

Sb4 moved by 0.00000 0.01500 0.00000; energy -124796.859501
Si1 -0.00035 -0.00018 -0.00020
Si2 0.00029 0.00032 0.00039
Si3 -0.00038 -0.00050 -0.00161
Si4 0.00028 -0.00028 0.00039
Si5 -0.00034 0.00037 -0.00016
Cu1 0.00069 -0.00045 -0.00034
Cu2 -0.00023 -0.00086 -0.00021
Cu3 -0.00011 0.00091 0.00020
Cu4 -0.00074 0.00172 -0.00003
Cu5 0.00021 0.00005 0.00019
Cu6 -0.00048 0.00023 -0.00036
Cu7 -0.00002 0.00089 0.00044
Cu8 0.00015 -0.00244 0.00098
Cu9 0.00057 0.00009 -0.00090
Cu10 -0.00145 0.04302 0.00097
Ga1 0.00042 0.00069 0.00281
Sb1 0.00023 -0.00764 0.00009
Sb2 0.00040 0.00081 -0.00230
Sb3 -0.00099 -0.00022 0.00069
Sb4 0.00069 -0.04554 -0.00056
Sb5 -0.00158 -0.00022 -0.00045
Sb6 0.00126 0.00307 0.00012
La1 0.00013 0.00446 -0.00012
La2 0.00136 0.00170 -0.00004

Sb4 moved by -0.01412 0.00506 0.00001; energy -124796.859426
Si1 0.00083 -0.00043 0.00095
Si2 -0.00302 -0.00007 0.00643
Si3 -0.00125 -0.00011 -0.00360
Si4 0.00140 0.00022 -0.00019
Si5 -0.00094 0.00032 0.00014
Cu1 0.00100 -0.00051 -0.00053
Cu2 -0.00023 -0.00069 -0.00041
Cu3 -0.00013 0.00070 -0.00049
Cu4 -0.00137 0.00050 -0.00586
Cu5 -0.00054 -0.00013 0.00052
Cu6 -0.00114 0.00039 0.00064
Cu7 -0.00335 0.00049 0.00496
Cu8 -0.00061 -0.00085 0.00746
Cu9 0.00095 0.00011 -0.00213
Cu10 -0.01470 0.01498 0.01513
Ga1 0.00075 0.00070 0.00266
Sb1 -0.02000 -0.00244 0.00026
Sb2 -0.00061 0.00043 -0.00246
Sb3 -0.00082 0.00015 0.00055
Sb4 0.06093 -0.01614 -0.02132
Sb5 -0.00093 -0.00066 -0.00050
Sb6 -0.00125 0.00097 0.00275
La1 -0.01574 0.00161 -0.00448
La2 0.00075 0.00047 -0.00048

Sb4 moved by 0.01412 -0.00506 -0.00001; energy -124796.859279
Si1 -0.00144 -0.00087 -0.00094
Si2 0.00362 -0.00013 -0.00558
Si3 0.00033 0.00064 0.00066
Si4 -0.00080 0.00030 0.00079
Si5 0.00024 0.00061 -0.00077
Cu1 0.00050 -0.00060 -0.00003
Cu2 -0.00031 -0.00058 -0.00006
Cu3 -0.00008 0.00055 0.00081
Cu4 0.00009 -0.00066 0.00551
Cu5 0.00078 -0.00037 0.00005
Cu6 0.00020 0.00071 -0.00157
Cu7 0.00310 -0.00004 -0.00390
Cu8 0.00099 0.00075 -0.00527
Cu9 0.00024 0.00016 0.00044
Cu10 0.01324 -0.01419 -0.01440
Ga1 0.00012 0.00060 0.00308
Sb1 0.01966 0.00234 -0.00034
Sb2 0.00168 0.00098 -0.00237
Sb3 -0.00136 0.00005 0.00094
Sb4 -0.06083 0.01477 0.02151
Sb5 -0.00260 -0.00183 -0.00008
Sb6 0.00382 -0.00140 -0.00262
La1 0.01648 -0.00103 0.00388
La2 0.00234 -0.00078 0.00027

Sb4 moved by 0.00122 0.00000 -0.01495; energy -124796.858877
Si1 -0.00392 -0.00079 -0.00804
Si2 0.00544 -0.00017 -0.00982
Si3 -0.00422 0.00029 -0.00971
Si4 -0.00074 0.00029 0.00182
Si5 0.00180 0.00045 -0.00096
Cu1 0.00068 -0.00057 -0.00026
Cu2 -0.00053 -0.00063 0.00018
Cu3 0.00036 0.00055 -0.00003
Cu4 -0.00646 -0.00004 -0.04092
Cu5 0.00079 -0.00025 0.00166
Cu6 -0.00065 0.00043 -0.00105
Cu7 -0.00077 0.00034 -0.00101
Cu8 0.00257 0.00002 -0.01368
Cu9 -0.00039 0.00011 -0.00141
Cu10 0.01427 -0.00015 -0.02119
Ga1 0.00039 0.00065 0.00236
Sb1 0.01403 -0.00003 0.00052
Sb2 0.00080 0.00067 -0.00095
Sb3 -0.00122 0.00019 0.00067
Sb4 -0.02735 -0.00001 0.11338
Sb5 -0.00167 -0.00131 -0.00089
Sb6 0.00660 -0.00031 -0.00681
La1 -0.00187 0.00024 -0.00253
La2 0.00207 0.00000 -0.00134

Sb4 moved by -0.00122 0.00000 0.01495; energy -124796.859046
Si1 0.00338 -0.00051 0.00812
Si2 -0.00493 -0.00003 0.01089
Si3 0.00316 0.00023 0.00658
Si4 0.00132 0.00024 -0.00118
Si5 -0.00255 0.00048 0.00038
Cu1 0.00083 -0.00055 -0.00029
Cu2 -0.00002 -0.00065 -0.00065
Cu3 -0.00055 0.00069 0.00039
Cu4 0.00451 -0.00010 0.03709
Cu5 -0.00052 -0.00025 -0.00109
Cu6 -0.00029 0.00067 0.00014
Cu7 0.00055 0.00011 0.00205
Cu8 -0.00274 -0.00012 0.01729
Cu9 0.00159 0.00016 -0.00027
Cu10 -0.01650 0.00001 0.02165
Ga1 0.00047 0.00066 0.00334
Sb1 -0.01315 -0.00011 -0.00088
Sb2 0.00026 0.00074 -0.00387
Sb3 -0.00095 0.00001 0.00084
Sb4 0.02834 -0.00019 -0.11124
Sb5 -0.00189 -0.00119 0.00028
Sb6 -0.00396 -0.00012 0.00687
La1 0.00260 0.00014 0.00245
La2 0.00102 -0.00031 0.00109

Sb5 moved by 0.00000 -0.01500 0.00000; energy -124796.859435
Si1 -0.00026 -0.00476 0.00002
Si2 0.00026 -0.00339 0.00043
Si3 -0.00053 -0.00027 -0.00133
Si4 0.00026 0.00112 0.00016
Si5 -0.00034 0.00040 -0.00034
Cu1 0.00015 -0.02953 -0.00024
Cu2 -0.00048 -0.03572 0.00077
Cu3 0.00001 0.00034 0.00003
Cu4 -0.00069 0.00024 -0.00032
Cu5 0.00013 0.00052 0.00024
Cu6 -0.00033 0.00144 -0.00047
Cu7 -0.00007 0.00046 0.00061
Cu8 0.00006 0.00042 0.00115
Cu9 0.00032 0.00234 -0.00086
Cu10 -0.00083 0.00018 -0.00007
Ga1 0.00021 -0.00189 0.00290
Sb1 0.00030 0.00211 -0.00008
Sb2 0.00105 0.00956 -0.00266
Sb3 -0.00079 0.00596 0.00098
Sb4 -0.00008 -0.00113 0.00036
Sb5 -0.00149 0.05061 -0.00120
Sb6 0.00122 -0.00025 0.00001
La1 0.00032 0.00084 0.00010
La2 0.00161 0.00040 -0.00022

Sb5 moved by 0.00000 0.01500 0.00000; energy -124796.859430
Si1 -0.00030 0.00346 -0.00001
Si2 0.00023 0.00319 0.00042
Si3 -0.00046 0.00079 -0.00170
Si4 0.00019 -0.00060 0.00066
Si5 -0.00029 0.00053 -0.00012
Cu1 -0.00044 0.02842 -0.00044
Cu2 -0.00008 0.03445 0.00080
Cu3 -0.00023 0.00091 0.00028
Cu4 -0.00075 -0.00038 -0.00014
Cu5 0.00011 -0.00102 0.00033
Cu6 -0.00060 -0.00034 -0.00045
Cu7 -0.00019 -0.00001 0.00044
Cu8 0.00018 -0.00051 0.00101
Cu9 0.00066 -0.00207 -0.00094
Cu10 -0.00067 -0.00032 0.00000
Ga1 0.00056 0.00320 0.00278
Sb1 0.00062 -0.00224 -0.00020
Sb2 0.00054 -0.00814 -0.00232
Sb3 -0.00139 -0.00577 0.00046
Sb4 -0.00058 0.00094 0.00045
Sb5 -0.00034 -0.05313 -0.00143
Sb6 0.00136 -0.00017 0.00007
La1 0.00038 -0.00046 -0.00003
La2 0.00150 -0.00071 0.00006

Sb5 moved by -0.01412 0.00506 0.00001; energy -124796.859062
Si1 -0.00042 0.00069 -0.00342
Si2 -0.00043 0.00093 0.00354
Si3 -0.00162 0.00044 -0.00196
Si4 0.00291 0.00001 0.00287
Si5 -0.00219 0.00070 -0.00647
Cu1 -0.02340 0.01004 0.00196
Cu2 -0.00096 0.01116 0.00364
Cu3 -0.01932 0.00076 0.01317
Cu4 -0.00070 -0.00023 -0.00049
Cu5 0.00033 -0.00051 0.00028
Cu6 -0.00123 0.00024 -0.00034
Cu7 0.00049 0.00011 -0.00006
Cu8 0.00008 -0.00016 0.00255
Cu9 -0.01865 -0.00065 -0.01050
Cu10 -0.00151 -0.00019 0.00001
Ga1 -0.00550 0.00137 0.00665
Sb1 -0.00135 -0.00071 -0.00070
Sb2 -0.03093 -0.00200 0.00169
Sb3 0.00260 -0.00171 -0.00428
Sb4 0.00035 0.00006 0.00057
Sb5 0.09695 -0.01987 -0.01331
Sb6 0.00216 -0.00018 -0.00058
La1 -0.00014 0.00000 0.00112
La2 0.00247 -0.00032 0.00407

Sb5 moved by 0.01412 -0.00506 -0.00001; energy -124796.859101
Si1 -0.00016 -0.00194 0.00335
Si2 0.00094 -0.00118 -0.00273
Si3 0.00061 0.00008 -0.00103
Si4 -0.00245 0.00053 -0.00222
Si5 0.00154 0.00021 0.00574
Cu1 0.02376 -0.00993 -0.00258
Cu2 0.00018 -0.01254 -0.00395
Cu3 0.02013 0.00059 -0.01410
Cu4 -0.00072 0.00009 0.00001
Cu5 -0.00008 0.00001 0.00031
Cu6 0.00030 0.00084 -0.00063
Cu7 -0.00073 0.00036 0.00120
Cu8 0.00012 0.00006 -0.00034
Cu9 0.01884 0.00083 0.00792
Cu10 0.00003 0.00005 -0.00005
Ga1 0.00644 -0.00015 -0.00073
Sb1 0.00230 0.00057 0.00036
Sb2 0.03207 0.00339 -0.00619
Sb3 -0.00485 0.00199 0.00588
Sb4 -0.00102 -0.00026 0.00020
Sb5 -0.09914 0.01624 0.01418
Sb6 0.00045 -0.00024 0.00068
La1 0.00080 0.00037 -0.00110
La2 0.00062 0.00003 -0.00419

Sb5 moved by 0.00122 0.00000 -0.01495; energy -124796.859146
Si1 -0.00188 -0.00065 -0.00457
Si2 0.00288 0.00006 -0.00517
Si3 -0.00119 0.00040 -0.00125
Si4 0.00546 0.00017 -0.00447
Si5 -0.00589 0.00046 -0.00459
Cu1 0.00465 -0.00060 0.00208
Cu2 0.00143 -0.00061 -0.02467
Cu3 0.01787 0.00044 -0.01661
Cu4 -0.00080 0.00001 -0.00033
Cu5 0.00096 -0.00029 -0.00169
Cu6 0.00092 0.00058 -0.00111
Cu7 -0.00063 0.00020 -0.00076
Cu8 0.00076 -0.00011 -0.00122
Cu9 -0.00151 0.00014 -0.00565
Cu10 -0.00095 -0.00015 0.00103
Ga1 0.00503 0.00074 -0.00094
Sb1 0.00131 -0.00018 0.00250
Sb2 -0.00474 0.00076 0.00159
Sb3 -0.00218 0.00003 -0.01043
Sb4 -0.00059 0.00009 -0.00024
Sb5 -0.02530 -0.00108 0.07700
Sb6 0.00298 -0.00028 0.00220
La1 -0.00001 0.00012 -0.00191
La2 0.00144 -0.00024 -0.00080

Sb5 moved by -0.00122 0.00000 0.01495; energy -124796.859315
Si1 0.00120 -0.00066 0.00445
Si2 -0.00228 -0.00025 0.00582
Si3 0.00024 0.00012 -0.00176
Si4 -0.00484 0.00035 0.00499
Si5 0.00519 0.00047 0.00398
Cu1 -0.00313 -0.00052 -0.00269
Cu2 -0.00192 -0.00068 0.02533
Cu3 -0.01675 0.00079 0.01606
Cu4 -0.00063 -0.00014 -0.00011
Cu5 -0.00072 -0.00022 0.00234
Cu6 -0.00192 0.00053 0.00029
Cu7 0.00042 0.00025 0.00190
Cu8 -0.00056 0.00001 0.00337
Cu9 0.00234 0.00013 0.00370
Cu10 -0.00053 0.00000 -0.00108
Ga1 -0.00420 0.00058 0.00667
Sb1 -0.00032 0.00005 -0.00275
Sb2 0.00592 0.00063 -0.00641
Sb3 0.00009 0.00018 0.01221
Sb4 -0.00013 -0.00027 0.00099
Sb5 0.02060 -0.00139 -0.07771
Sb6 -0.00042 -0.00016 -0.00214
La1 0.00070 0.00025 0.00189
La2 0.00166 -0.00006 0.00064

Sb6 moved by 0.00000 -0.01500 0.00000; energy -124796.858858
Si1 -0.00024 -0.00008 -0.00005
Si2 0.00034 -0.00028 0.00039
Si3 -0.00059 -0.00268 -0.00147
Si4 0.00023 0.00053 0.00035
Si5 -0.00034 0.00019 -0.00021
Cu1 0.00074 -0.00080 -0.00037
Cu2 -0.00027 -0.00060 -0.00019
Cu3 -0.00013 0.00072 0.00019
Cu4 -0.00255 -0.07770 0.00023
Cu5 0.00019 0.00298 0.00035
Cu6 -0.00046 -0.00018 -0.00048
Cu7 -0.00011 0.00037 0.00056
Cu8 0.00002 -0.00053 0.00108
Cu9 0.00064 0.00011 -0.00081
Cu10 -0.00072 -0.00079 -0.00002
Ga1 0.00044 0.00073 0.00286
Sb1 0.00050 -0.00059 -0.00004
Sb2 0.00058 0.00006 -0.00231
Sb3 -0.00103 -0.00221 0.00076
Sb4 -0.00026 -0.00337 0.00034
Sb5 -0.00176 -0.00129 -0.00036
Sb6 0.00272 0.12826 -0.00048
La1 0.00067 -0.02349 -0.00002
La2 0.00140 -0.01935 -0.00030

Sb6 moved by 0.00000 0.01500 0.00000; energy -124796.858856
Si1 -0.00037 -0.00122 -0.00002
Si2 0.00025 0.00009 0.00045
Si3 -0.00064 0.00320 -0.00148
Si4 0.00034 -0.00001 0.00028
Si5 -0.00037 0.00074 -0.00037
Cu1 0.00077 -0.00031 -0.00020
Cu2 -0.00027 -0.00067 -0.00028
Cu3 -0.00008 0.00052 0.00014
Cu4 -0.00226 0.07756 0.00035
Cu5 0.00035 -0.00348 0.00042
Cu6 -0.00049 0.00127 -0.00041
Cu7 -0.00012 0.00008 0.00054
Cu8 0.00016 0.00044 0.00109
Cu9 0.00056 0.00016 -0.00089
Cu10 -0.00076 0.00065 -0.00003
Ga1 0.00041 0.00058 0.00286
Sb1 0.00047 0.00045 -0.00022
Sb2 0.00050 0.00135 -0.00252
Sb3 -0.00117 0.00240 0.00073
Sb4 -0.00043 0.00319 0.00052
Sb5 -0.00179 -0.00121 -0.00025
Sb6 0.00232 -0.12868 -0.00058
La1 0.00076 0.02387 0.00052
La2 0.00186 0.01904 -0.00066

Sb6 moved by -0.01412 0.00506 0.00001; energy -124796.858738
Si1 0.00002 -0.00085 -0.00033
Si2 0.00001 0.00000 0.00117
Si3 -0.05708 0.00130 0.01527
Si4 -0.00008 0.00012 -0.00048
Si5 -0.00026 0.00052 -0.00076
Cu1 0.00103 -0.00049 -0.00040
Cu2 -0.00031 -0.00065 -0.00100
Cu3 0.00019 0.00061 0.00041
Cu4 -0.02829 0.02719 0.01398
Cu5 -0.01823 -0.00145 -0.01434
Cu6 -0.00251 0.00077 0.00019
Cu7 -0.00013 0.00019 0.00026
Cu8 -0.00031 0.00015 0.00179
Cu9 0.00057 0.00016 -0.00069
Cu10 -0.00161 0.00019 -0.00051
Ga1 0.00056 0.00067 0.00218
Sb1 0.00053 0.00004 -0.00106
Sb2 -0.00052 0.00089 -0.00142
Sb3 -0.00330 0.00087 -0.00118
Sb4 -0.00290 0.00104 0.00520
Sb5 -0.00095 -0.00130 0.00139
Sb6 0.13180 -0.04416 -0.00898
La1 -0.01586 0.00797 -0.01429
La2 -0.00238 0.00624 0.00359

Sb6 moved by 0.01412 -0.00506 -0.00001; energy -124796.858830
Si1 -0.00063 -0.00045 0.00027
Si2 0.00056 -0.00019 -0.00033
Si3 0.05924 -0.00064 -0.01964
Si4 0.00065 0.00041 0.00110
Si5 -0.00045 0.00041 0.00016
Cu1 0.00049 -0.00062 -0.00016
Cu2 -0.00025 -0.00062 0.00052
Cu3 -0.00039 0.00063 -0.00007
Cu4 0.02590 -0.02515 -0.01374
Cu5 0.01744 0.00081 0.01385
Cu6 0.00155 0.00032 -0.00112
Cu7 -0.00011 0.00026 0.00084
Cu8 0.00050 -0.00024 0.00037
Cu9 0.00062 0.00011 -0.00103
Cu10 0.00012 -0.00032 0.00045
Ga1 0.00031 0.00064 0.00353
Sb1 0.00044 -0.00018 0.00076
Sb2 0.00160 0.00052 -0.00338
Sb3 0.00111 -0.00068 0.00266
Sb4 0.00221 -0.00121 -0.00442
Sb5 -0.00261 -0.00120 -0.00199
Sb6 -0.13079 0.04218 0.01021
La1 0.01713 -0.00810 0.01473
La2 0.00536 -0.00665 -0.00360

Sb6 moved by 0.00122 0.00000 -0.01495; energy -124796.859355
Si1 0.00000 -0.00064 0.00095
Si2 -0.00003 -0.00020 0.00077
Si3 0.02565 0.00008 -0.00844
Si4 0.00000 0.00030 0.00019
Si5 -0.00008 0.00053 -0.00090
Cu1 0.00065 -0.00057 -0.00043
Cu2 -0.00054 -0.00071 -0.00068
Cu3 0.00024 0.00060 0.00007
Cu4 0.01127 -0.00019 0.00263
Cu5 -0.01297 -0.00024 -0.01017
Cu6 0.00218 0.00059 -0.00224
Cu7 -0.00013 0.00024 0.00085
Cu8 0.00094 -0.00009 0.00075
Cu9 0.00084 0.00012 -0.00104
Cu10 -0.00052 -0.00011 -0.00194
Ga1 0.00062 0.00069 0.00317
Sb1 -0.00095 0.00007 -0.00404
Sb2 0.00146 0.00068 -0.00320
Sb3 -0.00165 0.00032 -0.00697
Sb4 0.00268 -0.00019 -0.00664
Sb5 -0.00253 -0.00128 0.00167
Sb6 -0.02059 -0.00017 0.07435
La1 -0.01246 0.00033 -0.00800
La2 0.00590 -0.00017 -0.03070

Sb6 moved by -0.00122 0.00000 0.01495; energy -124796.859157
Si1 -0.00060 -0.00067 -0.00104
Si2 0.00059 0.00000 0.00006
Si3 -0.02592 0.00043 0.00543
Si4 0.00054 0.00022 0.00045
Si5 -0.00063 0.00041 0.00029
Cu1 0.00084 -0.00055 -0.00013
Cu2 -0.00001 -0.00056 0.00019
Cu3 -0.00043 0.00064 0.00026
Cu4 -0.01257 0.00005 -0.00343
Cu5 0.01262 -0.00025 0.01060
Cu6 -0.00306 0.00050 0.00126
Cu7 -0.00010 0.00021 0.00027
Cu8 -0.00076 0.00000 0.00146
Cu9 0.00035 0.00014 -0.00067
Cu10 -0.00099 -0.00003 0.00193
Ga1 0.00025 0.00061 0.00254
Sb1 0.00195 -0.00021 0.00381
Sb2 -0.00037 0.00073 -0.00161
Sb3 -0.00058 -0.00011 0.00844
Sb4 -0.00337 0.00000 0.00741
Sb5 -0.00103 -0.00122 -0.00227
Sb6 0.02233 -0.00027 -0.07255
La1 0.01341 0.00006 0.00787
La2 -0.00248 -0.00013 0.02941

La1 moved by 0.00000 -0.01500 0.00000; energy -124796.859229
Si1 -0.00032 -0.00244 0.00010
Si2 0.00017 -0.00189 0.00057
Si3 -0.00052 -0.01333 -0.00192
Si4 0.00033 0.00007 0.00025
Si5 -0.00030 0.00064 -0.00034
Cu1 0.00073 -0.00062 -0.00023
Cu2 -0.00018 0.00008 -0.00028
Cu3 -0.00013 0.00066 0.00019
Cu4 -0.00050 -0.01071 -0.00028
Cu5 0.00021 0.00050 0.00026
Cu6 -0.00049 0.00015 -0.00038
Cu7 -0.00014 -0.00020 0.00045
Cu8 0.00015 -0.00068 0.00104
Cu9 0.00061 -0.00014 -0.00091
Cu10 -0.00069 -0.00004 0.00003
Ga1 0.00037 0.00073 0.00281
Sb1 0.00054 -0.01984 0.00029
Sb2 0.00043 0.00029 -0.00240
Sb3 -0.00099 -0.00130 0.00052
Sb4 -0.00042 -0.00437 0.00051
Sb5 -0.00174 -0.00060 -0.00036
Sb6 0.00097 -0.02390 -0.00007
La1 0.00041 0.07850 0.00019
La2 0.00147 -0.00156 -0.00005

La1 moved by 0.00000 0.01500 0.00000; energy -124796.859233
Si1 -0.00032 0.00114 -0.00016
Si2 0.00040 0.00169 0.00028
Si3 -0.00031 0.01384 -0.00167
Si4 0.00024 0.00045 0.00038
Si5 -0.00040 0.00029 -0.00022
Cu1 0.00079 -0.00049 -0.00032
Cu2 -0.00036 -0.00135 -0.00020
Cu3 -0.00008 0.00058 0.00014
Cu4 -0.00067 0.01058 -0.00042
Cu5 0.00010 -0.00100 0.00028
Cu6 -0.00045 0.00095 -0.00048
Cu7 -0.00009 0.00065 0.00064
Cu8 0.00004 0.00058 0.00113
Cu9 0.00057 0.00040 -0.00081
Cu10 -0.00075 -0.00010 -0.00001
Ga1 0.00048 0.00058 0.00293
Sb1 0.00040 0.01970 0.00034
Sb2 0.00064 0.00112 -0.00239
Sb3 -0.00115 0.00149 0.00091
Sb4 -0.00015 0.00418 0.00043
Sb5 -0.00181 -0.00190 -0.00024
Sb6 0.00090 0.02347 -0.00035
La1 0.00044 -0.07812 0.00007
La2 0.00154 0.00125 -0.00026

La1 moved by -0.01412 0.00506 0.00001; energy -124796.859339
Si1 -0.00107 -0.00007 -0.00010
Si2 0.00051 0.00057 0.00014
Si3 -0.00041 0.00473 0.00126
Si4 0.00012 0.00027 0.00004
Si5 -0.00039 0.00046 -0.00007
Cu1 0.00064 -0.00051 -0.00046
Cu2 -0.00015 -0.00090 0.00018
Cu3 -0.00034 0.00056 0.00020
Cu4 -0.01449 0.00342 0.00320
Cu5 -0.00075 -0.00046 0.00649
Cu6 -0.00052 0.00066 -0.00053
Cu7 -0.00020 0.00037 0.00015
Cu8 0.00034 0.00020 -0.00040
Cu9 0.00063 0.00021 -0.00098
Cu10 -0.00329 -0.00006 -0.00663
Ga1 0.00001 0.00057 0.00322
Sb1 -0.00433 0.00657 0.00421
Sb2 0.00079 0.00096 -0.00244
Sb3 -0.00086 0.00064 0.00093
Sb4 -0.01646 0.00126 -0.00271
Sb5 -0.00226 -0.00150 -0.00066
Sb6 -0.01554 0.00802 -0.01388
La1 0.05727 -0.02631 0.00995
La2 0.00076 0.00033 -0.00112

La1 moved by 0.01412 -0.00506 -0.00001; energy -124796.859366
Si1 0.00045 -0.00124 0.00003
Si2 0.00003 -0.00075 0.00070
Si3 -0.00056 -0.00432 -0.00422
Si4 0.00046 0.00025 0.00060
Si5 -0.00031 0.00048 -0.00052
Cu1 0.00087 -0.00061 -0.00010
Cu2 -0.00040 -0.00037 -0.00066
Cu3 0.00014 0.00068 0.00013
Cu4 0.01318 -0.00378 -0.00393
Cu5 0.00098 -0.00003 -0.00599
Cu6 -0.00046 0.00042 -0.00038
Cu7 -0.00005 0.00007 0.00101
Cu8 -0.00015 -0.00030 0.00260
Cu9 0.00057 0.00006 -0.00074
Cu10 0.00185 -0.00008 0.00669
Ga1 0.00086 0.00074 0.00252
Sb1 0.00536 -0.00659 -0.00454
Sb2 0.00028 0.00045 -0.00237
Sb3 -0.00130 -0.00046 0.00056
Sb4 0.01564 -0.00168 0.00417
Sb5 -0.00128 -0.00101 0.00005
Sb6 0.01751 -0.00790 0.01335
La1 -0.05596 0.02657 -0.00985
La2 0.00227 -0.00063 0.00087

La1 moved by 0.00122 0.00000 -0.01495; energy -124796.859025
Si1 -0.00140 -0.00067 -0.00126
Si2 -0.00126 0.00000 -0.00291
Si3 0.00413 0.00038 -0.02581
Si4 0.00217 0.00022 0.00059
Si5 -0.00169 0.00041 0.00102
Cu1 0.00067 -0.00059 -0.00025
Cu2 0.00017 -0.00062 0.00072
Cu3 -0.00011 0.00062 0.00089
Cu4 0.00595 -0.00012 -0.00070
Cu5 0.00179 -0.00022 -0.01100
Cu6 -0.00053 0.00055 -0.00030
Cu7 -0.00094 0.00027 -0.00039
Cu8 -0.00123 -0.00003 -0.00178
Cu9 0.00025 0.00008 -0.00133
Cu10 -0.00657 -0.00002 -0.01365
Ga1 0.00103 0.00059 0.00238
Sb1 0.00989 -0.00014 -0.03112
Sb2 0.00008 0.00067 -0.00197
Sb3 -0.00266 0.00013 0.00182
Sb4 -0.00339 0.00003 -0.00215
Sb5 -0.00054 -0.00118 -0.00208
Sb6 -0.01291 -0.00049 -0.00802
La1 0.00593 0.00024 0.10393
La2 0.00117 -0.00011 -0.00663

La1 moved by -0.00122 0.00000 0.01495; energy -124796.859064
Si1 0.00081 -0.00062 0.00117
Si2 0.00180 -0.00020 0.00387
Si3 -0.00496 0.00014 0.02193
Si4 -0.00161 0.00031 0.00008
Si5 0.00099 0.00050 -0.00157
Cu1 0.00084 -0.00053 -0.00035
Cu2 -0.00070 -0.00065 -0.00118
Cu3 -0.00011 0.00062 -0.00058
Cu4 -0.00721 -0.00002 0.00022
Cu5 -0.00131 -0.00027 0.01117
Cu6 -0.00042 0.00054 -0.00067
Cu7 0.00073 0.00018 0.00155
Cu8 0.00144 -0.00007 0.00398
Cu9 0.00094 0.00019 -0.00041
Cu10 0.00539 -0.00012 0.01417
Ga1 -0.00016 0.00073 0.00336
Sb1 -0.00918 0.00000 0.03230
Sb2 0.00102 0.00073 -0.00277
Sb3 0.00048 0.00006 -0.00041
Sb4 0.00260 -0.00020 0.00295
Sb5 -0.00302 -0.00132 0.00146
Sb6 0.01515 0.00005 0.00803
La1 -0.00535 0.00014 -0.10453
La2 0.00184 -0.00020 0.00623

La2 moved by 0.00000 -0.01500 0.00000; energy -124796.859178
Si1 -0.00037 -0.00095 -0.00004
Si2 0.00037 -0.00004 0.00038
Si3 -0.00016 -0.01192 -0.00116
Si4 0.00025 -0.00066 0.00032
Si5 -0.00035 0.00175 -0.00026
Cu1 0.00080 0.00003 -0.00028
Cu2 -0.00024 0.00149 -0.00022
Cu3 -0.00013 0.00027 0.00013
Cu4 -0.00069 -0.00040 -0.00026
Cu5 0.00018 -0.00268 0.00040
Cu6 -0.00034 -0.01105 -0.00052
Cu7 -0.00013 -0.00005 0.00053
Cu8 0.00014 0.00014 0.00105
Cu9 0.00061 0.00025 -0.00084
Cu10 -0.00071 -0.00002 -0.00005
Ga1 0.00044 -0.01711 0.00264
Sb1 0.00043 0.00013 -0.00020
Sb2 0.00055 -0.00014 -0.00243
Sb3 -0.00117 -0.02128 0.00071
Sb4 -0.00038 -0.00195 0.00054
Sb5 -0.00178 -0.00069 -0.00040
Sb6 0.00121 -0.01941 0.00044
La1 0.00033 -0.00122 0.00008
La2 0.00112 0.08551 -0.00056

La2 moved by 0.00000 0.01500 0.00000; energy -124796.859174
Si1 -0.00023 -0.00036 0.00002
Si2 0.00022 -0.00016 0.00045
Si3 -0.00044 0.01244 -0.00147
Si4 0.00029 0.00119 0.00029
Si5 -0.00034 -0.00082 -0.00035
Cu1 0.00069 -0.00114 -0.00026
Cu2 -0.00028 -0.00276 -0.00026
Cu3 -0.00007 0.00097 0.00021
Cu4 -0.00076 0.00027 -0.00017
Cu5 0.00009 0.00219 0.00027
Cu6 -0.00034 0.01214 -0.00047
Cu7 -0.00010 0.00050 0.00058
Cu8 0.00005 -0.00024 0.00110
Cu9 0.00057 0.00002 -0.00084
Cu10 -0.00077 -0.00012 0.00000
Ga1 0.00048 0.01842 0.00242
Sb1 0.00057 -0.00027 -0.00014
Sb2 0.00060 0.00154 -0.00253
Sb3 -0.00140 0.02147 0.00023
Sb4 -0.00037 0.00176 0.00023
Sb5 -0.00181 -0.00181 -0.00021
Sb6 0.00127 0.01898 0.00049
La1 0.00032 0.00160 -0.00001
La2 0.00176 -0.08581 0.00041

La2 moved by -0.01412 0.00506 0.00001; energy -124796.859303
Si1 -0.00034 -0.00056 -0.00008
Si2 0.00033 -0.00017 0.00019
Si3 -0.00507 0.00447 -0.01220
Si4 0.00043 0.00059 0.00030
Si5 -0.00071 0.00008 0.00040
Cu1 0.00036 -0.00080 -0.00018
Cu2 0.00053 -0.00151 0.00186
Cu3 -0.00034 0.00072 0.00031
Cu4 -0.00171 0.00008 0.00135
Cu5 -0.01730 0.00063 -0.00499
Cu6 -0.01850 0.00434 0.00355
Cu7 -0.00001 0.00032 0.00039
Cu8 0.00021 -0.00014 0.00069
Cu9 0.00002 0.00008 -0.00116
Cu10 -0.00109 -0.00013 -0.00011
Ga1 0.00162 0.00661 0.01232
Sb1 0.00075 -0.00022 0.00031
Sb2 -0.00223 0.00102 -0.00389
Sb3 -0.02145 0.00786 -0.01120
Sb4 -0.00109 0.00069 0.00077
Sb5 -0.00087 -0.00140 -0.00030
Sb6 -0.00262 0.00610 0.00375
La1 -0.00044 0.00062 -0.00038
La2 0.06954 -0.02930 0.00829

La2 moved by 0.01412 -0.00506 -0.00001; energy -124796.859222
Si1 -0.00027 -0.00076 0.00006
Si2 0.00027 -0.00004 0.00065
Si3 0.00438 -0.00426 0.00961
Si4 0.00010 -0.00005 0.00032
Si5 0.00002 0.00088 -0.00106
Cu1 0.00113 -0.00032 -0.00036
Cu2 -0.00105 0.00021 -0.00232
Cu3 0.00015 0.00052 0.00001
Cu4 0.00028 -0.00023 -0.00170
Cu5 0.01799 -0.00102 0.00598
Cu6 0.01755 -0.00356 -0.00469
Cu7 -0.00022 0.00012 0.00071
Cu8 -0.00003 0.00005 0.00146
Cu9 0.00118 0.00018 -0.00052
Cu10 -0.00038 -0.00001 0.00007
Ga1 -0.00083 -0.00549 -0.00675
Sb1 0.00023 0.00009 -0.00067
Sb2 0.00336 0.00041 -0.00100
Sb3 0.01877 -0.00716 0.01205
Sb4 0.00039 -0.00088 0.00000
Sb5 -0.00274 -0.00112 -0.00031
Sb6 0.00527 -0.00640 -0.00355
La1 0.00109 -0.00026 0.00041
La2 -0.06664 0.02913 -0.00843

La2 moved by 0.00122 0.00000 -0.01495; energy -124796.859191
Si1 -0.00019 -0.00065 -0.00176
Si2 0.00035 -0.00004 0.00062
Si3 -0.01333 0.00023 -0.00651
Si4 0.00099 0.00023 0.00145
Si5 -0.00108 0.00045 0.00101
Cu1 0.00143 -0.00054 -0.00018
Cu2 0.00472 -0.00061 -0.00142
Cu3 -0.00071 0.00060 -0.00141
Cu4 0.00173 -0.00001 -0.00453
Cu5 0.00077 -0.00024 -0.00007
Cu6 0.00372 0.00067 -0.00361
Cu7 -0.00036 0.00021 0.00099
Cu8 0.00005 0.00009 0.00136
Cu9 0.00091 0.00015 -0.00203
Cu10 -0.00044 -0.00005 0.00107
Ga1 0.01010 0.00076 -0.02473
Sb1 0.00060 -0.00016 -0.00017
Sb2 -0.00177 0.00077 0.00020
Sb3 -0.01827 0.00001 -0.00579
Sb4 -0.00072 -0.00014 -0.00091
Sb5 0.00247 -0.00139 -0.00068
Sb6 0.00536 -0.00002 -0.02942
La1 -0.00057 0.00030 -0.00642
La2 0.00425 -0.00061 0.08296

La2 moved by -0.00122 0.00000 0.01495; energy -124796.859212
Si1 -0.00039 -0.00065 0.00171
Si2 0.00019 -0.00016 0.00022
Si3 0.01269 0.00029 0.00354
Si4 -0.00045 0.00029 -0.00081
Si5 0.00038 0.00049 -0.00163
Cu1 0.00011 -0.00058 -0.00047
Cu2 -0.00525 -0.00067 0.00098
Cu3 0.00050 0.00064 0.00172
Cu4 -0.00322 -0.00012 0.00429
Cu5 -0.00059 -0.00026 0.00066
Cu6 -0.00452 0.00043 0.00279
Cu7 0.00012 0.00024 0.00014
Cu8 0.00014 -0.00018 0.00079
Cu9 0.00029 0.00012 0.00038
Cu10 -0.00105 -0.00009 -0.00111
Ga1 -0.00900 0.00055 0.02961
Sb1 0.00037 0.00003 -0.00014
Sb2 0.00292 0.00065 -0.00517
Sb3 0.01592 0.00020 0.00720
Sb4 -0.00003 -0.00005 0.00167
Sb5 -0.00602 -0.00111 0.00004
Sb6 -0.00304 -0.00042 0.03068
La1 0.00133 0.00008 0.00654
La2 -0.00140 0.00030 -0.08364
```

The force constants are Φ(iα, jβ) = −ΔF(jβ)/Δu(iα), with the forces at rest taken off. In the first cell the force on Si1 changes by -0.12055 eV/Å along its shift, so its spring that way is 0.12055/0.015 = 8.037 eV/Å² from this one sense. The two senses are averaged, and symmetry supplies the other atoms.

An exact Φ is symmetric, and each row sums to zero over the atoms, since moving the whole crystal costs nothing. The raw one is asymmetric by 0.00017 eV/Å² in root mean square and 0.0018 at most, and its sums miss zero by up to 8.1e-05. Both faults were taken out. That repair, weighted by the masses and applied to a mode's eigenvector, measures the mode's noise, which is taken as no less than the root-mean-square asymmetry divided by the mode's mean mass, weighted by the squared displacements. For the lowest mode its size is 4.19e-06 eV/Å²/amu, which is worth 521.47 × √4.19e-06 = 1.1 cm⁻¹. A mode whose frequency is under its own noise can't be told from zero.

Each site's own block of Φ gives the springs that hold it when all other atoms stand still, and the frequencies at which it would rattle alone:

| Site | Atoms | Principal springs (eV/Å²) | Lone frequencies (cm⁻¹) |
| --- | --- | --- | --- |
| Si1 | 1 | 5.46 8.04 9.43 | 230 279 302 |
| Si2 | 1 | 6.40 7.28 10.46 | 249 266 318 |
| Si3 | 1 | 7.10 9.44 10.86 | 262 302 324 |
| Si4 | 1 | 6.40 8.27 9.15 | 249 283 298 |
| Si5 | 1 | 6.30 6.87 9.76 | 247 258 307 |
| Cu1 | 1 | 4.21 5.12 6.05 | 134 148 161 |
| Cu2 | 1 | 3.29 4.82 7.37 | 119 144 178 |
| Cu3 | 1 | 4.16 5.98 6.70 | 133 160 169 |
| Cu4 | 1 | 3.95 5.45 6.68 | 130 153 169 |
| Cu5 | 1 | 3.18 4.00 5.72 | 117 131 156 |
| Cu6 | 1 | 5.53 5.57 9.58 | 154 154 203 |
| Cu7 | 1 | 4.09 5.86 6.84 | 132 158 171 |
| Cu8 | 1 | 3.79 4.94 7.00 | 127 145 173 |
| Cu9 | 1 | 4.60 5.29 7.03 | 140 150 173 |
| Cu10 | 1 | 3.80 6.47 6.79 | 127 166 170 |
| Ga1 | 1 | 4.44 4.93 10.49 | 132 139 202 |
| Sb1 | 1 | 2.84 3.43 6.48 | 80 88 120 |
| Sb2 | 1 | 5.18 5.97 10.12 | 108 115 150 |
| Sb3 | 1 | 5.36 6.57 9.01 | 109 121 142 |
| Sb4 | 1 | 3.03 3.69 8.01 | 82 91 134 |
| Sb5 | 1 | 3.46 4.68 7.35 | 88 102 128 |
| Sb6 | 1 | 4.76 8.56 9.40 | 103 138 145 |
| La1 | 1 | 3.85 5.22 7.19 | 87 101 119 |
| La2 | 1 | 4.51 5.70 5.93 | 94 106 108 |

### The modes

Dividing Φ by the square roots of the two masses gives the dynamical matrix, whose eigenvalues are the squared frequencies. Three are the crystal's rigid translations, which leaves 69 optical modes. The matrix was first split by the point group's representations, so that each mode has a label however close two frequencies lie. By symmetry the optical modes are 69A, allowed in both Raman and infrared spectra.

For the highest mode the eigenvalue is 0.5601 eV/Å²/amu, and 521.47 × √0.5601 = 390.3 cm⁻¹. The number of atoms that take part is the inverse of the sum of the squares of their shares of the kinetic energy.

| Mode | cm⁻¹ | THz | Symmetry | Allowed in | Atoms taking part | Kinetic energy and motion |
| --- | --- | --- | --- | --- | --- | --- |
| 1 | 35.7 | 1.07 | A | Raman and infrared | 4.4 | Sb 54%, Cu 31% |
| 2 | 40.1 | 1.20 | A | Raman and infrared | 14.0 | Cu 37%, Sb 34%, La 19% |
| 3 | 42.0 | 1.26 | A | Raman and infrared | 12.9 | Sb 41%, Cu 37% |
| 4 | 43.0 | 1.29 | A | Raman and infrared | 10.5 | Sb 53%, Cu 27% |
| 5 | 52.8 | 1.58 | A | Raman and infrared | 10.5 | Sb 40%, Cu 37% |
| 6 | 55.7 | 1.67 | A | Raman and infrared | 7.6 | Sb 46%, Cu 41% |
| 7 | 56.4 | 1.69 | A | Raman and infrared | 5.5 | Cu 53%, Sb 30% |
| 8 | 65.8 | 1.97 | A | Raman and infrared | 2.8 | Sb 73%, Cu 16% |
| 9 | 68.4 | 2.05 | A | Raman and infrared | 9.0 | Sb 53%, Cu 23%, La 20% |
| 10 | 71.9 | 2.16 | A | Raman and infrared | 9.4 | Sb 44%, Cu 26%, La 21% |
| 11 | 73.8 | 2.21 | A | Raman and infrared | 6.8 | Sb 60%, Cu 25% |
| 12 | 75.9 | 2.28 | A | Raman and infrared | 13.2 | Sb 50%, Cu 33% |
| 13 | 76.4 | 2.29 | A | Raman and infrared | 7.6 | Sb 55%, Cu 36% |
| 14 | 78.1 | 2.34 | A | Raman and infrared | 6.2 | Sb 54%, Cu 23%, La 16% |
| 15 | 79.1 | 2.37 | A | Raman and infrared | 11.0 | Sb 44%, Cu 29%, La 21% |
| 16 | 85.7 | 2.57 | A | Raman and infrared | 10.3 | Sb 49%, Cu 31%, La 17% |
| 17 | 90.2 | 2.70 | A | Raman and infrared | 6.0 | Cu 79% |
| 18 | 93.2 | 2.79 | A | Raman and infrared | 9.2 | La 33%, Sb 28%, Cu 25% |
| 19 | 101.4 | 3.04 | A | Raman and infrared | 15.8 | Cu 49%, Sb 26%, La 17% |
| 20 | 103.0 | 3.09 | A | Raman and infrared | 9.7 | Cu 41%, Sb 40% |
| 21 | 109.6 | 3.29 | A | Raman and infrared | 11.9 | Sb 49%, Cu 36% |
| 22 | 110.6 | 3.32 | A | Raman and infrared | 3.4 | La 75%, Sb 18% |
| 23 | 114.4 | 3.43 | A | Raman and infrared | 8.9 | Cu 68% |
| 24 | 115.7 | 3.47 | A | Raman and infrared | 9.2 | La 37%, Sb 33%, Cu 23% |
| 25 | 117.7 | 3.53 | A | Raman and infrared | 4.4 | La 63%, Cu 20%, Sb 15% |
| 26 | 119.1 | 3.57 | A | Raman and infrared | 7.1 | Cu 70%, Sb 22% |
| 27 | 122.7 | 3.68 | A | Raman and infrared | 8.8 | Cu 54%, La 23%, Sb 18% |
| 28 | 123.7 | 3.71 | A | Raman and infrared | 11.5 | Cu 56%, Sb 32% |
| 29 | 125.1 | 3.75 | A | Raman and infrared | 4.3 | Cu 79% |
| 30 | 127.2 | 3.81 | A | Raman and infrared | 12.0 | Cu 54%, Sb 28% |
| 31 | 130.8 | 3.92 | A | Raman and infrared | 10.4 | Cu 58%, Sb 31% |
| 32 | 133.5 | 4.00 | A | Raman and infrared | 10.3 | Cu 57%, Sb 17% |
| 33 | 139.2 | 4.17 | A | Raman and infrared | 9.0 | Cu 76% |
| 34 | 139.8 | 4.19 | A | Raman and infrared | 12.3 | Cu 49%, Sb 23%, Ga 16% |
| 35 | 143.6 | 4.31 | A | Raman and infrared | 10.3 | Cu 62%, Sb 16% |
| 36 | 148.3 | 4.45 | A | Raman and infrared | 5.9 | Cu 65%, Sb 24% |
| 37 | 149.3 | 4.48 | A | Raman and infrared | 8.3 | Cu 63%, Si 17% |
| 38 | 149.7 | 4.49 | A | Raman and infrared | 9.4 | Cu 57%, Sb 29% |
| 39 | 151.9 | 4.55 | A | Raman and infrared | 9.3 | Cu 54%, Sb 36% |
| 40 | 156.1 | 4.68 | A | Raman and infrared | 6.5 | Cu 83% |
| 41 | 161.5 | 4.84 | A | Raman and infrared | 7.6 | Cu 75%, Sb 20% |
| 42 | 161.9 | 4.86 | A | Raman and infrared | 11.5 | Cu 51%, Sb 36% |
| 43 | 164.2 | 4.92 | A | Raman and infrared | 7.9 | Cu 51%, Ga 21%, Sb 17% |
| 44 | 164.5 | 4.93 | A | Raman and infrared | 11.1 | Cu 54%, Sb 33% |
| 45 | 167.3 | 5.02 | A | Raman and infrared | 6.0 | Cu 84% |
| 46 | 170.0 | 5.10 | A | Raman and infrared | 4.8 | Cu 55%, Sb 35% |
| 47 | 174.3 | 5.23 | A | Raman and infrared | 5.0 | Si 88%; stretches Cu–Si |
| 48 | 177.7 | 5.33 | A | Raman and infrared | 7.6 | Cu 74%, Sb 21% |
| 49 | 181.9 | 5.45 | A | Raman and infrared | 5.0 | Cu 53%, Sb 24% |
| 50 | 183.8 | 5.51 | A | Raman and infrared | 6.0 | Cu 73%, Sb 19% |
| 51 | 189.7 | 5.69 | A | Raman and infrared | 2.7 | Cu 77% |
| 52 | 193.2 | 5.79 | A | Raman and infrared | 2.3 | Cu 55%, Sb 44% |
| 53 | 196.4 | 5.89 | A | Raman and infrared | 2.6 | Cu 55%, Sb 45% |
| 54 | 201.6 | 6.04 | A | Raman and infrared | 7.2 | Cu 50%, Si 47%; stretches Cu–Si |
| 55 | 216.1 | 6.48 | A | Raman and infrared | 2.8 | Cu 59%, Sb 27% |
| 56 | 227.6 | 6.82 | A | Raman and infrared | 7.0 | Si 63%, Cu 37%; stretches Cu–Si |
| 57 | 234.2 | 7.02 | A | Raman and infrared | 4.9 | Si 71%, Cu 21%; stretches Cu–Si |
| 58 | 238.4 | 7.15 | A | Raman and infrared | 2.6 | Ga 57%, Cu 28% |
| 59 | 255.6 | 7.66 | A | Raman and infrared | 6.5 | Si 59%, Cu 41%; stretches Cu–Si |
| 60 | 258.8 | 7.76 | A | Raman and infrared | 3.0 | Si 89%; stretches Cu–Si |
| 61 | 292.9 | 8.78 | A | Raman and infrared | 2.0 | Si 92%; stretches Cu–Si |
| 62 | 299.6 | 8.98 | A | Raman and infrared | 1.6 | Si 76%, Cu 24%; stretches Cu–Si |
| 63 | 312.2 | 9.36 | A | Raman and infrared | 2.2 | Si 94%; stretches Cu–Si |
| 64 | 325.5 | 9.76 | A | Raman and infrared | 1.4 | Si 85%; stretches Cu–Si |
| 65 | 329.6 | 9.88 | A | Raman and infrared | 2.3 | Si 86%; stretches Cu–Si and Si–Si |
| 66 | 333.8 | 10.01 | A | Raman and infrared | 2.3 | Si 87%; stretches Cu–Si and Si–Si |
| 67 | 351.3 | 10.53 | A | Raman and infrared | 1.4 | Si 82%, Cu 17%; stretches Cu–Si |
| 68 | 376.0 | 11.27 | A | Raman and infrared | 3.0 | Si 100%; stretches Cu–Si and Si–Si |
| 69 | 390.3 | 11.70 | A | Raman and infrared | 3.0 | Si 99%; stretches Cu–Si and Si–Si |

The eigenvectors of the lowest and highest modes follow, weighted by mass and of unit length, with one partner of any degenerate set:

| Atom | 36 cm⁻¹ (A) | 40 cm⁻¹ (A) | 42 cm⁻¹ (A) | 376 cm⁻¹ (A) | 390 cm⁻¹ (A) |
| --- | --- | --- | --- | --- | --- |
| Si1 | -0.006 -0.070 -0.001 | -0.117 0.001 -0.011 | -0.008 0.131 0.001 | -0.307 -0.001 0.032 | -0.602 0.003 -0.088 |
| Si2 | -0.006 -0.058 -0.001 | -0.114 0.001 -0.014 | -0.008 0.125 0.001 | 0.331 -0.002 -0.061 | 0.605 0.000 -0.220 |
| Si3 | 0.007 0.118 -0.001 | 0.167 0.001 -0.018 | 0.008 -0.173 0.001 | 0.009 -0.001 0.010 | -0.003 0.001 -0.011 |
| Si4 | -0.007 -0.071 -0.002 | -0.131 0.003 -0.009 | -0.006 0.087 0.001 | -0.613 0.005 -0.029 | 0.306 -0.001 0.083 |
| Si5 | -0.008 -0.083 -0.002 | -0.136 0.004 -0.018 | -0.006 0.081 0.000 | 0.622 0.000 -0.151 | -0.302 -0.002 0.114 |
| Cu1 | -0.010 -0.186 -0.002 | -0.217 0.013 -0.009 | -0.002 -0.062 0.001 | -0.001 0.000 0.039 | 0.004 0.000 -0.021 |
| Cu2 | -0.009 -0.402 -0.003 | -0.146 0.024 -0.051 | 0.005 -0.130 -0.002 | 0.001 0.000 0.001 | 0.001 0.000 -0.003 |
| Cu3 | -0.012 -0.121 -0.001 | -0.222 0.007 -0.002 | -0.006 0.114 -0.001 | 0.000 -0.002 0.031 | 0.008 0.001 -0.026 |
| Cu4 | 0.011 0.173 -0.001 | 0.237 -0.016 0.022 | 0.009 0.107 0.007 | -0.003 0.000 -0.004 | 0.003 0.000 0.000 |
| Cu5 | 0.016 0.196 0.004 | 0.286 0.002 0.013 | 0.010 -0.302 -0.005 | -0.001 0.000 0.000 | -0.001 0.000 0.002 |
| Cu6 | 0.007 0.034 -0.004 | 0.099 0.005 -0.063 | 0.012 -0.238 0.001 | 0.003 0.000 -0.003 | -0.001 0.000 0.003 |
| Cu7 | -0.007 -0.086 -0.004 | -0.129 0.000 -0.063 | -0.012 0.224 0.001 | 0.001 0.000 0.008 | -0.005 -0.001 0.045 |
| Cu8 | -0.009 -0.054 -0.001 | -0.155 -0.003 0.008 | -0.013 0.234 0.002 | 0.000 0.000 0.001 | -0.005 -0.001 0.038 |
| Cu9 | -0.014 -0.142 -0.001 | -0.219 0.009 -0.025 | -0.006 0.080 0.002 | -0.004 0.000 0.026 | 0.005 0.000 -0.032 |
| Cu10 | -0.004 0.048 -0.002 | -0.072 -0.010 -0.005 | -0.016 0.252 0.003 | 0.000 0.000 0.023 | -0.007 0.000 0.059 |
| Ga1 | -0.003 0.129 0.001 | -0.072 -0.001 0.032 | 0.009 -0.236 0.002 | -0.005 0.000 -0.007 | 0.002 0.000 0.002 |
| Sb1 | -0.005 0.175 -0.003 | -0.098 -0.017 -0.074 | -0.024 0.244 -0.007 | 0.002 0.000 0.000 | 0.004 0.000 -0.012 |
| Sb2 | -0.012 0.112 0.001 | -0.196 0.002 0.013 | 0.007 -0.284 0.004 | -0.001 0.000 0.020 | -0.001 0.000 -0.008 |
| Sb3 | 0.013 -0.034 0.004 | 0.157 0.011 -0.032 | 0.015 -0.308 -0.005 | -0.001 0.000 0.002 | -0.001 0.000 -0.003 |
| Sb4 | 0.008 0.091 0.002 | 0.094 -0.017 0.087 | -0.013 0.401 0.010 | -0.007 0.000 0.012 | -0.006 0.000 0.014 |
| Sb5 | -0.020 -0.659 -0.004 | -0.325 0.036 -0.069 | -0.001 -0.090 0.001 | -0.006 0.000 -0.011 | 0.000 0.000 0.015 |
| Sb6 | 0.017 0.230 0.006 | 0.354 -0.018 0.087 | 0.010 0.083 -0.007 | 0.000 0.000 0.001 | -0.002 0.000 -0.002 |
| La1 | 0.014 0.241 0.000 | 0.315 -0.018 -0.029 | 0.001 0.098 -0.003 | 0.001 0.000 -0.006 | 0.001 0.000 0.003 |
| La2 | 0.017 0.186 0.007 | 0.262 -0.002 0.143 | 0.019 -0.275 -0.002 | -0.001 0.000 -0.003 | 0.001 0.000 0.002 |

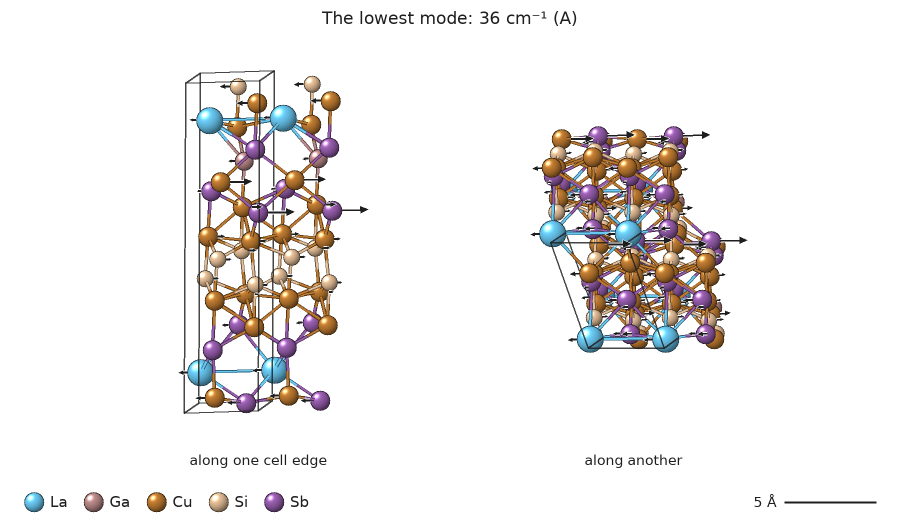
The lowest mode of polymorph F1 of La2GaCu10Si5Sb6, at 36 cm⁻¹ (A). Its kinetic energy and motion: Sb 54%, Cu 31%. The arrows give the atoms' displacements, much enlarged and seen along two edges of the cell. Those under 15% of the largest are left out.

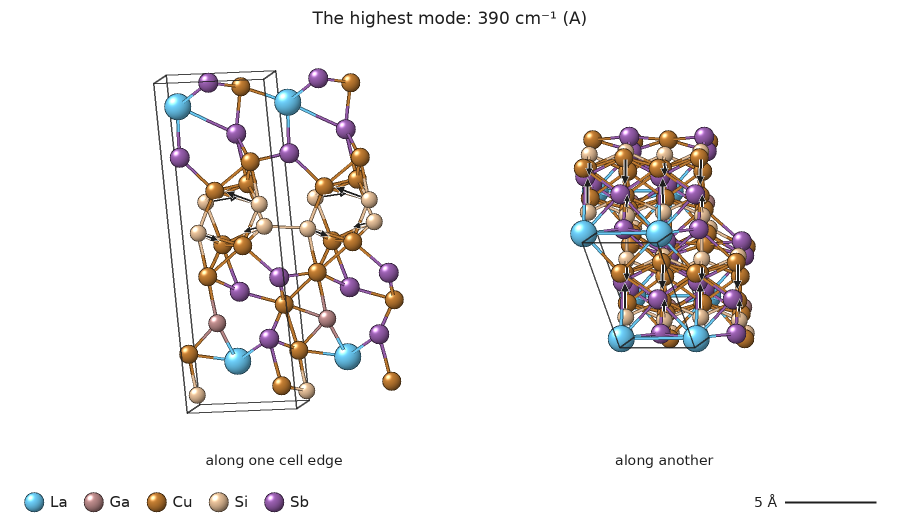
The highest mode of polymorph F1 of La2GaCu10Si5Sb6, at 390 cm⁻¹ (A). Its kinetic energy and motion: Si 99%; stretches Cu–Si and Si–Si. The arrows give the atoms' displacements, much enlarged and seen along two edges of the cell. Those under 15% of the largest are left out.

### Convergence and error bars

To test the settings, a mode was frozen in, by 0.03 Å for the atom that moves most, in both senses. The table has its normal coordinate Q in Å √amu, and the returned forces projected on it, in eV/(Å √amu). The frequency is 521.47 times the root of (F₋ − F₊)/2Q.

| Mode | k-mesh | Cutoff (eV) | Q | F₊ | F₋ | cm⁻¹ |
| --- | --- | --- | --- | --- | --- | --- |
| 36 cm⁻¹ (A) | 9×6×2 | 500 | 0.50198 | -0.002496 | 0.002236 | 35.80 |
| 36 cm⁻¹ (A) | 14×9×3 | 500 | 0.50198 | -0.002571 | 0.002351 | 36.51 |
| 36 cm⁻¹ (A) | 9×6×2 | 650 | 0.50198 | -0.002488 | 0.002229 | 35.74 |
| 390 cm⁻¹ (A) | 9×6×2 | 500 | 0.24693 | -0.149119 | 0.128672 | 391.10 |
| 390 cm⁻¹ (A) | 14×9×3 | 500 | 0.24693 | -0.148538 | 0.130593 | 392.04 |
| 390 cm⁻¹ (A) | 9×6×2 | 650 | 0.24693 | -0.149201 | 0.128593 | 391.10 |

So the mode at 36 cm⁻¹ (A) moves by 0.72 for the finer mesh, 0.05 for the higher cutoff, 0.07 for freezing the mode in place of single atoms and 0.02 for the noise in the force constants, which add in quadrature to ±0.8 cm⁻¹.

So the mode at 390 cm⁻¹ (A) moves by 0.94 for the finer mesh, 0.00 for the higher cutoff, 0.84 for freezing the mode in place of single atoms and 0.01 for the noise in the force constants, which add in quadrature to ±1.3 cm⁻¹.

The error bars are numerical, and rounded up. They leave out the functional's own error, which is usually the larger, and all effects of temperature.

### Against the learned potential

The search for structures calculated the same modes in its learned interatomic potential, which is neither PET-MAD nor PET-OMat, and returned the frequencies in the last column.

| Place | DFT (cm⁻¹) | Potential (cm⁻¹) |
| --- | --- | --- |
| 1 | 36 | 38 |
| 2 | 40 | 41 |
| 3 | 42 | 42 |
| 4 | 43 | 42 |
| 5 | 53 | 52 |
| 6 | 56 | 59 |
| 7 | 56 | 59 |
| 8 | 66 | 66 |
| 9 | 68 | 68 |
| 10 | 72 | 70 |
| 11 | 74 | 75 |
| 12 | 76 | 75 |
| 13 | 76 | 75 |
| 14 | 78 | 78 |
| 15 | 79 | 81 |
| 16 | 86 | 87 |
| 17 | 90 | 87 |
| 18 | 93 | 94 |
| 19 | 101 | 101 |
| 20 | 103 | 104 |
| 21 | 110 | 108 |
| 22 | 111 | 111 |
| 23 | 114 | 112 |
| 24 | 116 | 117 |
| 25 | 118 | 120 |
| 26 | 119 | 121 |
| 27 | 123 | 123 |
| 28 | 124 | 124 |
| 29 | 125 | 125 |
| 30 | 127 | 125 |
| 31 | 131 | 131 |
| 32 | 133 | 137 |
| 33 | 139 | 140 |
| 34 | 140 | 142 |
| 35 | 144 | 144 |
| 36 | 148 | 148 |
| 37 | 149 | 149 |
| 38 | 150 | 152 |
| 39 | 152 | 156 |
| 40 | 156 | 161 |
| 41 | 162 | 162 |
| 42 | 162 | 162 |
| 43 | 164 | 165 |
| 44 | 164 | 166 |
| 45 | 167 | 172 |
| 46 | 170 | 173 |
| 47 | 174 | 174 |
| 48 | 178 | 181 |
| 49 | 182 | 182 |
| 50 | 184 | 189 |
| 51 | 190 | 192 |
| 52 | 193 | 196 |
| 53 | 196 | 203 |
| 54 | 202 | 205 |
| 55 | 216 | 219 |
| 56 | 228 | 225 |
| 57 | 234 | 229 |
| 58 | 238 | 233 |
| 59 | 256 | 253 |
| 60 | 259 | 255 |
| 61 | 293 | 289 |
| 62 | 300 | 292 |
| 63 | 312 | 310 |
| 64 | 325 | 326 |
| 65 | 330 | 330 |
| 66 | 334 | 332 |
| 67 | 351 | 352 |
| 68 | 376 | 390 |
| 69 | 390 | 400 |

Paired in order of frequency, the learned potential's 69 optical modes differ from DFT's by 3 cm⁻¹ in root mean square, and by 14 at most. Above 100 cm⁻¹ the potential is 0.4% higher at the median. Its lowest is 38 cm⁻¹ and its highest 400. Each method is on its own relaxed cell.

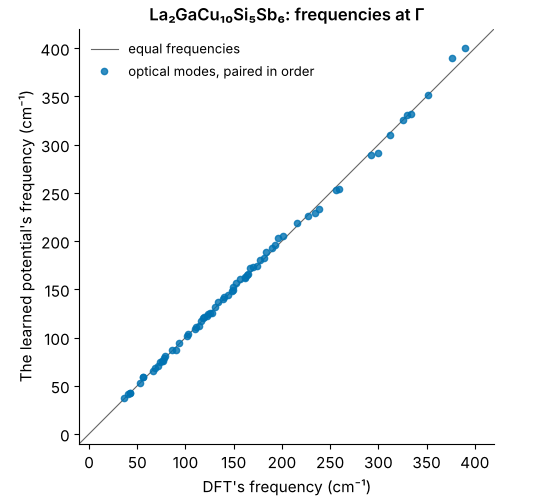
The optical frequencies at Γ of polymorph F1 of La2GaCu10Si5Sb6, in the learned potential against DFT, paired in order of frequency and not by symmetry. An imaginary frequency is drawn as negative.

```
Our DFT code, r²SCAN+rVV10, a relaxation of the cell and the atoms: 24 atoms (P1 at rest), 9×6×2 k-points, 500 eV, 11 s on one NVIDIA H100 GPU
Our DFT code, r²SCAN+rVV10, the forces and stress at rest: 24 atoms (P1 at rest), 9×6×2 k-points, 500 eV, 5 s on one NVIDIA H100 GPU
Our DFT code, r²SCAN+rVV10, the forces of a displaced cell: 24 atoms (P1 at rest), 9×6×2 k-points, 500 eV, 5 s (median of 144 runs) on one NVIDIA H100 GPU
Our DFT code, r²SCAN+rVV10, the forces of a frozen mode: 24 atoms (P1 at rest), 9×6×2 k-points, 500 eV, 5 s (median of 4 runs) on one NVIDIA H100 GPU
Our DFT code, r²SCAN+rVV10, the forces of a frozen mode: 24 atoms (P1 at rest), 14×9×3 k-points, 500 eV, 10 s (median of 4 runs) on one NVIDIA H100 GPU
Our DFT code, r²SCAN+rVV10, the forces of a frozen mode: 24 atoms (P1 at rest), 9×6×2 k-points, 650 eV, 6 s (median of 4 runs) on one NVIDIA H100 GPU
```

### Limits

Only Γ was calculated, so these modes say nothing of distortions that enlarge the cell. They are harmonic, at 0 K.

## The vibrations under pressure: polymorph F1 of La2GaCu10Si5Sb6

The state of this polymorph that was run is F1-1.

The modes are from r²SCAN+rVV10, in our DFT code. The log of the vibrations tells of the occupations.

Pressure shortens bonds and usually raises their frequencies, and a mode that falls instead may point to a coming distortion. The elastic constants and the atoms' shifts under strain, from strained cells, gave the cell and the atoms for a small pressure of each sign. Each of those cells then had its force constants calculated as the relaxed one had, by displacements of 0.015 Å in r²SCAN+rVV10, in our DFT code.

The relaxed cell was strained in each of the six ways, in both senses, with the atoms held at their fractional places. The stress in GPa, positive in tension, and the forces in eV/Å are from r²SCAN+rVV10 on a mesh of 10×7×2 k-points. Shears are engineering strains, and tensors are listed as xx, yy, zz, yz, xz and xy. Our DFT code returned:

```
strain xx +1%
stress 1.6410 0.6884 0.5544 0.0262 0.0139 0.0340
Si1 0.07124 -0.00001 -0.02564
Si2 -0.08811 -0.00398 -0.02527
Si3 0.00117 0.00186 0.04427
Si4 -0.07122 0.00623 0.02152
Si5 0.08407 -0.00138 0.02954
Cu1 0.02841 0.00518 -0.00116
Cu2 0.02069 0.00219 -0.00243
Cu3 -0.00260 0.00159 0.00863
Cu4 -0.04637 -0.00052 -0.04055
Cu5 -0.01626 -0.00732 0.01503
Cu6 -0.02126 0.00386 -0.02576
Cu7 -0.00186 0.00533 -0.01725
Cu8 -0.00595 0.00397 0.00653
Cu9 0.00803 -0.00063 0.00264
Cu10 -0.01711 -0.00065 0.01012
Ga1 0.06899 -0.01017 0.00155
Sb1 0.06774 0.00142 0.01811
Sb2 -0.05417 0.00590 0.01400
Sb3 0.02813 -0.00129 0.01329
Sb4 -0.03357 -0.00398 0.00848
Sb5 -0.04824 -0.00902 -0.01286
Sb6 0.03068 -0.00474 -0.02598
La1 -0.01113 0.00019 0.00748
La2 0.00869 0.00596 -0.02429

strain xx -1%
stress -1.8219 -0.6351 -0.5640 0.0291 -0.1004 0.0335
Si1 -0.09529 -0.00119 0.01857
Si2 0.09580 -0.00337 0.01716
Si3 0.00189 0.00124 -0.04765
Si4 0.08178 0.00587 -0.03467
Si5 -0.08041 -0.00053 -0.03357
Cu1 -0.01246 0.00542 0.00799
Cu2 -0.03833 0.00150 0.01417
Cu3 0.00153 0.00213 -0.01514
Cu4 0.03842 -0.00060 0.04466
Cu5 0.03017 -0.00776 -0.01396
Cu6 0.02189 0.00365 0.02542
Cu7 0.01367 0.00518 0.01967
Cu8 0.00291 0.00385 0.00740
Cu9 -0.01124 -0.00080 -0.00410
Cu10 0.00489 0.00000 -0.00657
Ga1 -0.06897 -0.00879 0.00996
Sb1 -0.08422 0.00101 -0.01575
Sb2 0.06063 0.00529 -0.01048
Sb3 -0.00566 -0.00075 -0.00750
Sb4 0.07524 -0.00395 -0.03130
Sb5 0.01487 -0.00935 -0.01275
Sb6 -0.05090 -0.00420 0.03056
La1 0.00479 -0.00005 0.02345
La2 -0.00099 0.00620 0.01443

strain yy +1%
stress 0.6255 1.7293 0.7087 0.0232 -0.0472 0.0317
Si1 -0.08491 -0.00046 0.02774
Si2 0.06561 -0.00311 0.02838
Si3 0.04410 0.00117 -0.02415
Si4 0.07506 0.00538 -0.03261
Si5 -0.05736 -0.00038 -0.02444
Cu1 0.00546 0.00496 -0.00899
Cu2 -0.01209 0.00128 0.00193
Cu3 0.00956 0.00222 -0.04775
Cu4 0.03321 -0.00011 -0.00575
Cu5 -0.03028 -0.00698 0.01443
Cu6 0.03389 0.00339 -0.02203
Cu7 0.00229 0.00441 0.05710
Cu8 -0.00427 0.00313 0.01004
Cu9 -0.00237 -0.00067 -0.00593
Cu10 0.01221 -0.00033 0.01212
Ga1 -0.03463 -0.00859 -0.03746
Sb1 0.02154 -0.00022 -0.01859
Sb2 0.04846 0.00649 0.02555
Sb3 -0.02779 -0.00133 0.00797
Sb4 -0.02441 -0.00236 0.02065
Sb5 -0.05076 -0.00878 0.01563
Sb6 -0.04982 -0.00400 0.01450
La1 0.00520 -0.00099 0.00992
La2 0.02209 0.00587 -0.01828

strain yy -1%
stress -0.6895 -1.8508 -0.6891 0.0331 -0.0360 0.0370
Si1 0.06357 -0.00050 -0.03027
Si2 -0.06090 -0.00455 -0.02908
Si3 -0.05361 0.00224 0.02890
Si4 -0.06565 0.00706 0.01393
Si5 0.06533 -0.00168 0.01624
Cu1 0.01282 0.00570 0.01701
Cu2 -0.00193 0.00239 0.00912
Cu3 -0.00841 0.00152 0.04481
Cu4 -0.05134 -0.00101 0.00851
Cu5 0.05098 -0.00831 -0.01407
Cu6 -0.04060 0.00405 0.02328
Cu7 0.00681 0.00628 -0.05865
Cu8 0.00144 0.00449 0.00392
Cu9 -0.00075 -0.00085 0.00633
Cu10 -0.02602 -0.00023 -0.00774
Ga1 0.04021 -0.01068 0.04978
Sb1 -0.03714 0.00237 0.02683
Sb2 -0.05465 0.00509 -0.01880
Sb3 0.06287 -0.00070 -0.00862
Sb4 0.06819 -0.00527 -0.04389
Sb5 0.01543 -0.00967 -0.05076
Sb6 0.04203 -0.00523 -0.01703
La1 -0.01491 0.00104 0.02490
La2 -0.01376 0.00643 0.00536

strain zz +1%
stress 0.5367 0.7241 1.6439 0.0272 -0.0795 0.0321
Si1 -0.02805 -0.00119 0.03111
Si2 0.04579 -0.00435 -0.01100
Si3 0.03448 0.00153 -0.06348
Si4 0.01009 0.00634 -0.04556
Si5 -0.02630 -0.00036 -0.00795
Cu1 0.01455 0.00499 -0.00543
Cu2 -0.02934 0.00159 -0.00793
Cu3 -0.01160 0.00210 -0.02477
Cu4 -0.02935 -0.00062 0.03114
Cu5 0.01114 -0.00714 -0.02375
Cu6 -0.02882 0.00323 0.04344
Cu7 0.00974 0.00508 0.01900
Cu8 -0.00890 0.00386 0.02667
Cu9 0.00722 -0.00095 -0.01061
Cu10 -0.00581 0.00017 0.03626
Ga1 0.01668 -0.00939 0.01559
Sb1 0.01317 0.00180 0.00023
Sb2 0.03546 0.00548 -0.02125
Sb3 -0.00662 0.00053 0.04869
Sb4 -0.03122 -0.00477 -0.03136
Sb5 -0.02087 -0.00984 -0.01688
Sb6 -0.00331 -0.00474 -0.04196
La1 0.01507 0.00056 0.02961
La2 0.01680 0.00611 0.03020

strain zz -1%
stress -0.5826 -0.6840 -1.7733 0.0275 0.0074 0.0358
Si1 0.01770 0.00004 -0.04617
Si2 -0.05324 -0.00319 0.00632
Si3 -0.04197 0.00199 0.07470
Si4 -0.01425 0.00597 0.03953
Si5 0.04513 -0.00128 0.00203
Cu1 0.00254 0.00560 0.01409
Cu2 0.01838 0.00215 0.01466
Cu3 0.01596 0.00171 0.02195
Cu4 0.01797 -0.00052 -0.03928
Cu5 0.00269 -0.00803 0.03142
Cu6 0.03160 0.00414 -0.05192
Cu7 -0.00398 0.00539 -0.02024
Cu8 0.00745 0.00384 -0.01276
Cu9 -0.01068 -0.00061 0.00787
Cu10 -0.00490 -0.00078 -0.03928
Ga1 -0.01566 -0.00983 -0.00063
Sb1 -0.02391 0.00054 0.00308
Sb2 -0.04062 0.00622 0.03308
Sb3 0.03662 -0.00249 -0.04634
Sb4 0.07435 -0.00328 0.01509
Sb5 -0.01641 -0.00894 -0.01256
Sb6 -0.01096 -0.00418 0.04742
La1 -0.02609 -0.00060 0.00168
La2 -0.00772 0.00614 -0.04372

strain yz +2%
stress -0.0274 -0.0321 -0.0361 1.0261 -0.0331 0.0044
Si1 -0.00459 -0.02900 -0.01003
Si2 -0.00403 -0.00925 -0.00853
Si3 0.00001 -0.05789 -0.00389
Si4 0.00043 0.02979 -0.00178
Si5 0.00723 -0.00697 0.00441
Cu1 0.01219 -0.04455 0.00392
Cu2 -0.00732 -0.04405 0.00585
Cu3 0.00297 -0.04527 -0.00144
Cu4 -0.00615 -0.00925 -0.00214
Cu5 0.00947 0.04325 0.00308
Cu6 -0.00181 -0.06284 -0.00132
Cu7 0.00029 0.06077 -0.00137
Cu8 0.00155 -0.00689 0.00954
Cu9 -0.00437 -0.00190 -0.00651
Cu10 -0.00967 -0.02114 0.00137
Ga1 0.00599 -0.06074 0.00463
Sb1 -0.00502 -0.03166 0.00658
Sb2 -0.00532 0.13189 0.00288
Sb3 0.01421 0.08139 0.01151
Sb4 0.02262 0.02588 -0.01159
Sb5 -0.01905 0.00862 -0.02023
Sb6 -0.00695 0.03091 0.00786
La1 -0.00510 -0.00718 0.01624
La2 0.00244 0.02608 -0.00902

strain yz -2%
stress -0.0230 -0.0138 -0.0367 -0.9746 -0.0404 0.0593
Si1 -0.00603 0.02809 -0.00818
Si2 -0.00280 0.00220 -0.00808
Si3 -0.00093 0.06132 -0.00183
Si4 0.00053 -0.01785 -0.00218
Si5 0.00806 0.00454 0.00193
Cu1 0.01193 0.05491 0.00410
Cu2 -0.00645 0.04792 0.00559
Cu3 0.00334 0.04879 -0.00134
Cu4 -0.00540 0.00811 -0.00172
Cu5 0.00906 -0.05853 0.00190
Cu6 -0.00093 0.07038 -0.00130
Cu7 0.00119 -0.05020 -0.00116
Cu8 0.00043 0.01452 0.01029
Cu9 -0.00448 0.00040 -0.00308
Cu10 -0.01060 0.02033 0.00208
Ga1 0.00508 0.04177 0.00717
Sb1 -0.00476 0.03379 0.00724
Sb2 -0.00769 -0.12086 0.00054
Sb3 0.01429 -0.08326 0.00873
Sb4 0.02491 -0.03392 -0.01454
Sb5 -0.01886 -0.02646 -0.01975
Sb6 -0.00736 -0.03994 0.00528
La1 -0.00559 0.00742 0.01679
La2 0.00307 -0.01350 -0.00849

strain xz +2%
stress 0.0459 0.0147 -0.1129 0.0308 1.0796 0.0261
Si1 0.00276 -0.00040 -0.00019
Si2 0.01917 -0.00342 0.04482
Si3 0.09170 0.00191 0.06520
Si4 -0.00352 0.00553 -0.00469
Si5 -0.00260 -0.00132 -0.04506
Cu1 0.02413 0.00619 0.01114
Cu2 -0.04749 0.00147 -0.02473
Cu3 0.00480 0.00140 -0.05818
Cu4 -0.07021 -0.00097 -0.04376
Cu5 0.02204 -0.00767 0.01545
Cu6 -0.05782 0.00398 -0.10059
Cu7 -0.00391 0.00486 0.04924
Cu8 0.03260 0.00428 -0.01191
Cu9 -0.01119 -0.00059 0.02388
Cu10 -0.00953 0.00007 0.00266
Ga1 -0.00255 -0.00870 0.03432
Sb1 0.03538 0.00181 -0.00910
Sb2 0.03691 0.00439 0.05367
Sb3 0.07343 -0.00114 -0.02052
Sb4 0.02725 -0.00430 -0.09313
Sb5 -0.08371 -0.00816 0.00163
Sb6 -0.08759 -0.00401 0.03618
La1 0.00463 -0.00048 0.03565
La2 0.00532 0.00528 0.03803

strain xz -2%
stress -0.1817 0.0392 0.0609 0.0232 -1.1607 0.0394
Si1 -0.01046 -0.00055 -0.01044
Si2 -0.02439 -0.00437 -0.05506
Si3 -0.09796 0.00112 -0.06982
Si4 -0.00259 0.00676 -0.00530
Si5 0.02124 -0.00091 0.04350
Cu1 -0.00480 0.00434 -0.00654
Cu2 0.03757 0.00230 0.03960
Cu3 0.00007 0.00228 0.04589
Cu4 0.06937 -0.00012 0.05018
Cu5 -0.01162 -0.00741 -0.01436
Cu6 0.06453 0.00334 0.10911
Cu7 0.00880 0.00580 -0.04229
Cu8 -0.03398 0.00334 0.02344
Cu9 0.00502 -0.00090 -0.02797
Cu10 -0.00725 -0.00061 0.00197
Ga1 -0.00209 -0.01064 -0.03421
Sb1 -0.04561 0.00081 0.00631
Sb2 -0.04240 0.00697 -0.04414
Sb3 -0.05134 -0.00078 0.02658
Sb4 0.01541 -0.00367 0.07120
Sb5 0.05267 -0.00987 -0.02000
Sb6 0.07200 -0.00464 -0.02940
La1 -0.01189 0.00044 -0.00426
La2 -0.00032 0.00694 -0.05396

strain xy +2%
stress -0.0645 -0.0219 0.0075 -0.0025 -0.0467 1.2614
Si1 -0.00649 -0.02433 -0.00408
Si2 -0.00259 0.00504 -0.00671
Si3 -0.00307 0.07292 0.00657
Si4 -0.00126 0.00055 -0.00519
Si5 0.00752 -0.00911 -0.00115
Cu1 0.00731 -0.00354 0.00240
Cu2 -0.00496 0.01635 0.00489
Cu3 -0.00100 -0.00697 -0.00122
Cu4 -0.00911 0.08787 0.00129
Cu5 0.00920 -0.10869 0.00145
Cu6 -0.00218 0.06962 0.00058
Cu7 0.00517 0.02367 -0.00024
Cu8 -0.00353 0.01319 0.00586
Cu9 0.00039 -0.01285 0.00136
Cu10 -0.00301 0.01325 0.00518
Ga1 0.00265 -0.10328 0.00646
Sb1 -0.00765 0.06344 0.00225
Sb2 -0.00130 0.09071 0.00349
Sb3 0.01104 -0.08876 -0.00204
Sb4 0.02138 -0.05084 -0.01168
Sb5 -0.01188 -0.00555 -0.01418
Sb6 -0.00398 -0.06164 -0.00532
La1 -0.00742 -0.02029 0.01670
La2 0.00479 0.03925 -0.00668

strain xy -2%
stress -0.0646 -0.0145 0.0120 0.0521 -0.0345 -1.1936
Si1 -0.00740 0.02347 -0.00563
Si2 -0.00112 -0.01422 -0.00618
Si3 -0.00299 -0.07022 0.00305
Si4 -0.00323 0.01263 -0.00573
Si5 0.00837 0.00577 0.00026
Cu1 0.00881 0.01363 0.00075
Cu2 -0.00643 -0.01244 0.00577
Cu3 -0.00113 0.01060 0.00032
Cu4 -0.01091 -0.08927 0.00275
Cu5 0.01101 0.09414 -0.00030
Cu6 -0.00339 -0.06241 0.00277
Cu7 0.00575 -0.01242 -0.00039
Cu8 -0.00313 -0.00623 0.00545
Cu9 0.00006 0.01161 0.00006
Cu10 -0.00239 -0.01431 0.00416
Ga1 0.00287 0.08449 0.00430
Sb1 -0.01040 -0.06067 0.00263
Sb2 -0.00501 -0.08012 0.00512
Sb3 0.01395 0.08787 -0.00624
Sb4 0.02073 0.04419 -0.00982
Sb5 -0.00761 -0.01205 -0.01230
Sb6 -0.00388 0.05305 -0.00430
La1 -0.00395 0.01978 0.01876
La2 0.00141 -0.02686 -0.00525
```

### The squeezed cell

Its vectors, as rows in Å, are:

```
 -0.0008   -4.1207   -0.0011
 -5.7420    2.0592    0.0022
  1.4823   -0.0048  -18.1654
```

It returned this stress in GPa, positive in tension:

```
-1.1483  -0.0026   0.0037
-0.0026  -1.1348  -0.0028
 0.0037  -0.0028  -1.1465
```

So its pressure is +1.1449 GPa from the relaxed cell's -0.0017, at a volume -1.20% from it. The largest force left on an atom is 4.2 meV/Å. Its displaced cells returned these forces in eV/Å, with the shifts in Å:

```
at rest
Si1 0.00079 -0.00023 -0.00100
Si2 -0.00046 -0.00043 0.00020
Si3 0.00024 0.00017 -0.00153
Si4 -0.00085 0.00030 0.00068
Si5 0.00065 0.00060 0.00027
Cu1 0.00096 -0.00069 -0.00035
Cu2 -0.00034 -0.00070 -0.00114
Cu3 -0.00082 0.00071 -0.00055
Cu4 -0.00128 -0.00022 -0.00053
Cu5 -0.00110 0.00004 0.00005
Cu6 -0.00054 0.00060 -0.00077
Cu7 -0.00110 -0.00006 0.00210
Cu8 -0.00024 -0.00025 0.00152
Cu9 0.00083 0.00014 -0.00111
Cu10 -0.00060 -0.00020 0.00069
Ga1 0.00266 0.00050 0.00309
Sb1 0.00267 -0.00002 -0.00150
Sb2 -0.00005 0.00148 -0.00263
Sb3 -0.00333 0.00042 0.00256
Sb4 -0.00217 -0.00034 0.00066
Sb5 -0.00160 -0.00174 0.00098
Sb6 0.00207 -0.00011 -0.00029
La1 0.00173 0.00051 -0.00099
La2 0.00185 -0.00049 -0.00040

Si1 moved by 0.00000 -0.01500 0.00000
Si1 0.00164 0.12529 -0.00128
Si2 -0.00083 -0.00416 0.00029
Si3 0.00028 0.00048 -0.00155
Si4 -0.00063 -0.00528 0.00063
Si5 0.00064 -0.04099 0.00200
Cu1 0.00095 -0.00088 -0.00032
Cu2 -0.00029 0.00056 -0.00109
Cu3 -0.00079 -0.00018 -0.00047
Cu4 -0.00132 -0.00022 -0.00048
Cu5 -0.00117 -0.00008 0.00008
Cu6 -0.00051 0.00087 -0.00080
Cu7 -0.00209 -0.07532 0.00090
Cu8 -0.00014 -0.00148 0.00156
Cu9 0.00091 0.00749 -0.00135
Cu10 -0.00057 -0.00162 0.00072
Ga1 0.00260 -0.00025 0.00301
Sb1 0.00275 -0.00016 -0.00155
Sb2 0.00004 0.00266 -0.00255
Sb3 -0.00334 0.00159 0.00243
Sb4 -0.00205 -0.00081 0.00049
Sb5 -0.00168 -0.00589 0.00099
Sb6 0.00206 0.00048 -0.00026
La1 0.00169 -0.00131 -0.00101
La2 0.00186 -0.00081 -0.00040

Si1 moved by 0.00000 0.01500 0.00000
Si1 0.00226 -0.12574 -0.00091
Si2 -0.00060 0.00328 0.00000
Si3 0.00021 -0.00014 -0.00151
Si4 -0.00091 0.00589 0.00079
Si5 0.00073 0.04215 0.00163
Cu1 0.00097 -0.00050 -0.00036
Cu2 -0.00039 -0.00196 -0.00118
Cu3 -0.00078 0.00160 -0.00063
Cu4 -0.00125 -0.00023 -0.00059
Cu5 -0.00103 0.00016 0.00001
Cu6 -0.00056 0.00034 -0.00073
Cu7 -0.00258 0.07524 0.00067
Cu8 -0.00013 0.00099 0.00160
Cu9 0.00091 -0.00722 -0.00128
Cu10 -0.00066 0.00123 0.00068
Ga1 0.00269 0.00125 0.00314
Sb1 0.00259 0.00012 -0.00147
Sb2 -0.00011 0.00029 -0.00269
Sb3 -0.00332 -0.00075 0.00270
Sb4 -0.00219 0.00013 0.00081
Sb5 -0.00154 0.00241 0.00096
Sb6 0.00209 -0.00069 -0.00029
La1 0.00174 0.00233 -0.00097
La2 0.00185 -0.00017 -0.00041

Si1 moved by -0.01412 0.00506 0.00001
Si1 0.13342 -0.04363 0.01407
Si2 -0.08418 0.00100 0.00522
Si3 0.00051 0.00002 -0.00115
Si4 -0.00831 0.00209 -0.00523
Si5 -0.00063 0.01463 -0.00132
Cu1 0.00031 -0.00060 -0.00042
Cu2 -0.00068 -0.00107 -0.00088
Cu3 -0.00695 0.00093 0.00417
Cu4 -0.00158 -0.00026 -0.00047
Cu5 -0.00098 0.00010 -0.00030
Cu6 -0.00071 0.00051 -0.00067
Cu7 -0.01485 0.02633 -0.01258
Cu8 -0.01273 0.00022 -0.00416
Cu9 -0.00436 -0.00237 0.00355
Cu10 -0.00319 0.00026 0.00027
Ga1 0.00242 0.00075 0.00315
Sb1 0.00300 0.00009 0.00216
Sb2 -0.00006 0.00102 -0.00294
Sb3 -0.00290 0.00003 0.00311
Sb4 -0.00103 -0.00015 -0.00271
Sb5 -0.00170 -0.00033 -0.00056
Sb6 0.00241 -0.00024 0.00004
La1 0.00095 0.00112 -0.00208
La2 0.00181 -0.00043 -0.00027

Si1 moved by 0.01412 -0.00506 -0.00001
Si1 -0.13644 0.04170 -0.01464
Si2 0.08875 -0.00156 -0.00490
Si3 -0.00001 0.00033 -0.00190
Si4 0.00687 -0.00154 0.00646
Si5 0.00183 -0.01363 0.00164
Cu1 0.00164 -0.00078 -0.00026
Cu2 -0.00002 -0.00033 -0.00140
Cu3 0.00551 0.00045 -0.00527
Cu4 -0.00098 -0.00018 -0.00062
Cu5 -0.00122 -0.00002 0.00038
Cu6 -0.00035 0.00069 -0.00087
Cu7 0.01266 -0.02487 0.01631
Cu8 0.01103 -0.00075 0.00660
Cu9 0.00602 0.00255 -0.00563
Cu10 0.00201 -0.00064 0.00111
Ga1 0.00289 0.00026 0.00300
Sb1 0.00227 -0.00013 -0.00512
Sb2 0.00001 0.00194 -0.00232
Sb3 -0.00376 0.00081 0.00207
Sb4 -0.00327 -0.00053 0.00406
Sb5 -0.00159 -0.00315 0.00238
Sb6 0.00174 0.00003 -0.00058
La1 0.00250 -0.00011 0.00006
La2 0.00190 -0.00054 -0.00056

Si1 moved by 0.00122 0.00000 -0.01495
Si1 0.00492 -0.00037 0.08373
Si2 0.00688 -0.00038 -0.00431
Si3 0.00025 0.00008 -0.00139
Si4 -0.00843 0.00009 0.00012
Si5 0.00091 0.00083 -0.02407
Cu1 0.00081 -0.00061 -0.00094
Cu2 -0.00026 -0.00067 -0.00125
Cu3 0.00220 0.00077 -0.00324
Cu4 -0.00176 -0.00026 -0.00016
Cu5 -0.00112 0.00007 -0.00004
Cu6 -0.00038 0.00065 -0.00089
Cu7 -0.00838 0.00008 -0.00437
Cu8 -0.00758 -0.00024 -0.00481
Cu9 0.00733 0.00003 -0.02412
Cu10 0.00141 -0.00023 -0.00198
Ga1 0.00189 0.00035 0.00335
Sb1 0.00559 -0.00021 -0.00405
Sb2 0.00039 0.00151 -0.00071
Sb3 -0.00329 0.00038 0.00395
Sb4 -0.00131 -0.00017 -0.00736
Sb5 -0.00536 -0.00172 -0.00379
Sb6 0.00170 -0.00012 0.00071
La1 0.00177 0.00065 -0.00215
La2 0.00180 -0.00051 -0.00223

Si1 moved by -0.00122 0.00000 0.01495
Si1 -0.00207 -0.00007 -0.08951
Si2 -0.00808 -0.00050 0.00471
Si3 0.00024 0.00026 -0.00165
Si4 0.00682 0.00051 0.00139
Si5 0.00036 0.00035 0.02570
Cu1 0.00112 -0.00078 0.00035
Cu2 -0.00040 -0.00072 -0.00100
Cu3 -0.00369 0.00065 0.00215
Cu4 -0.00082 -0.00018 -0.00091
Cu5 -0.00109 0.00001 0.00013
Cu6 -0.00069 0.00055 -0.00063
Cu7 0.00595 -0.00019 0.00905
Cu8 0.00698 -0.00025 0.00797
Cu9 -0.00645 0.00024 0.02383
Cu10 -0.00257 -0.00016 0.00337
Ga1 0.00343 0.00065 0.00281
Sb1 -0.00032 0.00016 0.00101
Sb2 -0.00050 0.00144 -0.00447
Sb3 -0.00339 0.00045 0.00117
Sb4 -0.00300 -0.00049 0.00856
Sb5 0.00209 -0.00176 0.00575
Sb6 0.00244 -0.00009 -0.00124
La1 0.00170 0.00037 0.00007
La2 0.00191 -0.00047 0.00139

Si2 moved by 0.00000 -0.01500 0.00000
Si1 0.00103 -0.00395 -0.00100
Si2 -0.00150 0.10005 -0.00023
Si3 0.00025 0.00021 -0.00156
Si4 -0.00065 -0.04433 0.00203
Si5 0.00054 -0.00457 0.00030
Cu1 0.00098 -0.00134 -0.00028
Cu2 -0.00036 -0.00006 -0.00118
Cu3 -0.00084 0.00967 -0.00078
Cu4 -0.00124 -0.00046 -0.00052
Cu5 -0.00112 0.00014 0.00003
Cu6 -0.00055 0.00060 -0.00072
Cu7 -0.00122 -0.00089 0.00219
Cu8 0.00062 -0.05107 0.00063
Cu9 0.00081 -0.00016 -0.00110
Cu10 -0.00060 0.00195 0.00082
Ga1 0.00262 0.00062 0.00302
Sb1 0.00275 -0.00157 -0.00152
Sb2 -0.00010 0.00221 -0.00270
Sb3 -0.00325 0.00070 0.00252
Sb4 -0.00227 -0.00072 0.00057
Sb5 -0.00164 -0.00507 0.00113
Sb6 0.00212 -0.00030 -0.00038
La1 0.00179 -0.00124 -0.00089
La2 0.00181 -0.00043 -0.00035

Si2 moved by 0.00000 0.01500 0.00000
Si1 0.00099 0.00349 -0.00113
Si2 -0.00162 -0.10094 -0.00042
Si3 0.00026 0.00014 -0.00148
Si4 -0.00070 0.04495 0.00236
Si5 0.00070 0.00577 0.00040
Cu1 0.00091 -0.00004 -0.00039
Cu2 -0.00035 -0.00134 -0.00109
Cu3 -0.00099 -0.00825 -0.00089
Cu4 -0.00134 0.00002 -0.00053
Cu5 -0.00109 -0.00007 0.00006
Cu6 -0.00053 0.00060 -0.00081
Cu7 -0.00129 0.00078 0.00214
Cu8 0.00084 0.05058 0.00055
Cu9 0.00082 0.00043 -0.00115
Cu10 -0.00059 -0.00235 0.00076
Ga1 0.00268 0.00038 0.00315
Sb1 0.00262 0.00152 -0.00138
Sb2 0.00003 0.00074 -0.00255
Sb3 -0.00344 0.00013 0.00258
Sb4 -0.00204 0.00005 0.00071
Sb5 -0.00152 0.00159 0.00087
Sb6 0.00203 0.00009 -0.00017
La1 0.00170 0.00226 -0.00112
La2 0.00191 -0.00055 -0.00046

Si2 moved by -0.01412 0.00506 0.00001
Si1 -0.08849 0.00075 -0.00079
Si2 0.13526 -0.03360 -0.02288
Si3 0.00032 0.00019 -0.00178
Si4 -0.00348 0.01534 -0.00105
Si5 -0.00338 0.00233 0.00471
Cu1 0.00099 -0.00046 -0.00029
Cu2 -0.00022 -0.00082 -0.00126
Cu3 -0.00562 -0.00214 -0.00847
Cu4 -0.00131 -0.00007 -0.00049
Cu5 -0.00141 -0.00003 0.00038
Cu6 -0.00052 0.00056 -0.00087
Cu7 -0.01474 0.00028 0.00729
Cu8 -0.01049 0.01623 0.01273
Cu9 -0.00248 0.00026 -0.00623
Cu10 -0.00292 -0.00088 0.01423
Ga1 0.00255 0.00048 0.00284
Sb1 0.00262 0.00046 -0.00409
Sb2 -0.00065 0.00115 -0.00130
Sb3 -0.00387 0.00024 0.00195
Sb4 -0.00550 -0.00021 0.00543
Sb5 -0.00233 -0.00061 0.00326
Sb6 0.00182 0.00000 -0.00056
La1 0.00190 0.00099 -0.00241
La2 0.00193 -0.00045 -0.00036

Si2 moved by 0.01412 -0.00506 -0.00001
Si1 0.08453 -0.00156 -0.00077
Si2 -0.13142 0.03412 0.02363
Si3 0.00017 0.00014 -0.00127
Si4 0.00171 -0.01483 0.00216
Si5 0.00458 -0.00110 -0.00424
Cu1 0.00094 -0.00093 -0.00038
Cu2 -0.00049 -0.00058 -0.00104
Cu3 0.00393 0.00367 0.00758
Cu4 -0.00126 -0.00037 -0.00059
Cu5 -0.00078 0.00011 -0.00030
Cu6 -0.00055 0.00065 -0.00067
Cu7 0.01374 -0.00034 -0.00348
Cu8 0.01014 -0.01786 -0.01010
Cu9 0.00406 0.00002 0.00404
Cu10 0.00149 0.00051 -0.01270
Ga1 0.00276 0.00052 0.00330
Sb1 0.00275 -0.00050 0.00108
Sb2 0.00057 0.00181 -0.00399
Sb3 -0.00279 0.00060 0.00321
Sb4 0.00115 -0.00047 -0.00405
Sb5 -0.00088 -0.00288 -0.00139
Sb6 0.00233 -0.00021 0.00000
La1 0.00153 0.00003 0.00040
La2 0.00179 -0.00053 -0.00045

Si2 moved by 0.00122 0.00000 -0.01495
Si1 0.01386 -0.00007 -0.00530
Si2 -0.03790 -0.00035 0.13536
Si3 -0.00009 0.00009 -0.00176
Si4 -0.00262 0.00017 -0.02767
Si5 0.00587 0.00070 -0.00164
Cu1 0.00168 -0.00061 -0.00037
Cu2 -0.00070 -0.00073 -0.00068
Cu3 -0.00865 0.00066 -0.02664
Cu4 -0.00164 -0.00022 0.00000
Cu5 -0.00112 0.00003 0.00001
Cu6 -0.00048 0.00063 -0.00056
Cu7 0.00627 -0.00009 -0.00159
Cu8 0.01125 -0.00014 -0.00312
Cu9 -0.00061 0.00009 -0.00284
Cu10 0.00852 -0.00020 -0.04242
Ga1 0.00311 0.00051 0.00272
Sb1 -0.00562 -0.00021 -0.00443
Sb2 -0.00031 0.00142 -0.00310
Sb3 -0.00339 0.00035 0.00277
Sb4 0.00472 -0.00030 -0.00982
Sb5 0.00191 -0.00173 -0.00453
Sb6 0.00287 -0.00014 0.00020
La1 0.00145 0.00067 -0.00439
La2 0.00162 -0.00052 -0.00022

Si2 moved by -0.00122 0.00000 0.01495
Si1 -0.01188 -0.00038 0.00286
Si2 0.03420 -0.00052 -0.13476
Si3 0.00058 0.00025 -0.00128
Si4 0.00124 0.00044 0.03008
Si5 -0.00450 0.00049 0.00259
Cu1 0.00029 -0.00077 -0.00034
Cu2 0.00000 -0.00066 -0.00156
Cu3 0.00797 0.00076 0.02741
Cu4 -0.00093 -0.00022 -0.00108
Cu5 -0.00108 0.00005 0.00007
Cu6 -0.00059 0.00057 -0.00098
Cu7 -0.00850 -0.00002 0.00596
Cu8 -0.01137 -0.00035 0.00654
Cu9 0.00216 0.00018 0.00055
Cu10 -0.00896 -0.00019 0.04037
Ga1 0.00222 0.00049 0.00346
Sb1 0.01086 0.00016 0.00139
Sb2 0.00014 0.00153 -0.00215
Sb3 -0.00329 0.00048 0.00232
Sb4 -0.00886 -0.00037 0.01089
Sb5 -0.00509 -0.00175 0.00670
Sb6 0.00127 -0.00007 -0.00076
La1 0.00202 0.00034 0.00226
La2 0.00209 -0.00045 -0.00055

Si3 moved by 0.00000 -0.01500 0.00000
Si1 0.00073 0.00008 -0.00109
Si2 -0.00043 -0.00040 0.00013
Si3 -0.00113 0.10926 -0.00071
Si4 -0.00079 0.00013 0.00071
Si5 0.00056 0.00020 0.00030
Cu1 0.00091 -0.00081 -0.00030
Cu2 -0.00041 -0.00184 -0.00113
Cu3 -0.00078 0.00079 -0.00052
Cu4 -0.00157 0.00805 -0.00070
Cu5 0.00067 -0.08637 -0.00084
Cu6 -0.00055 0.00599 -0.00057
Cu7 -0.00108 -0.00021 0.00210
Cu8 -0.00020 -0.00027 0.00154
Cu9 0.00083 0.00016 -0.00116
Cu10 -0.00059 -0.00064 0.00068
Ga1 0.00266 -0.00003 0.00317
Sb1 0.00277 -0.00159 -0.00156
Sb2 0.00003 0.00176 -0.00272
Sb3 -0.00343 -0.00243 0.00262
Sb4 -0.00232 0.00043 0.00066
Sb5 -0.00160 -0.00232 0.00111
Sb6 0.00216 -0.00276 -0.00052
La1 0.00162 -0.01393 -0.00064
La2 0.00191 -0.01328 -0.00056

Si3 moved by 0.00000 0.01500 0.00000
Si1 0.00084 -0.00054 -0.00090
Si2 -0.00051 -0.00047 0.00028
Si3 -0.00075 -0.10892 -0.00110
Si4 -0.00092 0.00048 0.00064
Si5 0.00075 0.00100 0.00026
Cu1 0.00101 -0.00057 -0.00039
Cu2 -0.00030 0.00045 -0.00115
Cu3 -0.00086 0.00062 -0.00059
Cu4 -0.00145 -0.00849 -0.00068
Cu5 0.00041 0.08643 -0.00063
Cu6 -0.00064 -0.00479 -0.00038
Cu7 -0.00112 0.00010 0.00210
Cu8 -0.00027 -0.00022 0.00149
Cu9 0.00084 0.00012 -0.00106
Cu10 -0.00056 0.00025 0.00074
Ga1 0.00267 0.00103 0.00302
Sb1 0.00256 0.00155 -0.00145
Sb2 -0.00015 0.00119 -0.00258
Sb3 -0.00324 0.00327 0.00251
Sb4 -0.00205 -0.00111 0.00063
Sb5 -0.00158 -0.00115 0.00083
Sb6 0.00222 0.00254 -0.00018
La1 0.00172 0.01495 -0.00087
La2 0.00137 0.01230 -0.00054

Si3 moved by -0.01412 0.00506 0.00001
Si1 0.00109 -0.00030 -0.00095
Si2 -0.00041 -0.00045 -0.00008
Si3 0.14017 -0.03610 -0.00700
Si4 -0.00139 0.00040 0.00093
Si5 0.00100 0.00067 0.00004
Cu1 0.00042 -0.00064 -0.00034
Cu2 -0.00139 -0.00030 -0.00181
Cu3 -0.00073 0.00072 -0.00086
Cu4 -0.04320 -0.00295 -0.03472
Cu5 -0.02096 0.02841 0.01239
Cu6 -0.00423 -0.00126 0.01288
Cu7 -0.00122 0.00001 0.00190
Cu8 -0.00055 -0.00031 0.00148
Cu9 0.00080 0.00011 -0.00097
Cu10 -0.00073 -0.00004 0.00101
Ga1 0.00266 0.00075 0.00189
Sb1 0.00279 0.00059 -0.00073
Sb2 0.00040 0.00137 -0.00371
Sb3 -0.00693 0.00137 0.01063
Sb4 -0.00303 -0.00065 -0.00294
Sb5 -0.00274 -0.00158 0.00016
Sb6 -0.06022 0.00073 0.02111
La1 0.00196 0.00532 0.00325
La2 -0.00357 0.00413 -0.01358

Si3 moved by 0.01412 -0.00506 -0.00001
Si1 0.00050 -0.00015 -0.00106
Si2 -0.00052 -0.00041 0.00048
Si3 -0.13825 0.03794 0.00115
Si4 -0.00033 0.00020 0.00041
Si5 0.00032 0.00052 0.00049
Cu1 0.00150 -0.00075 -0.00036
Cu2 0.00070 -0.00110 -0.00051
Cu3 -0.00090 0.00070 -0.00025
Cu4 0.04253 0.00278 0.03567
Cu5 0.01920 -0.03037 -0.01289
Cu6 0.00297 0.00250 -0.01410
Cu7 -0.00098 -0.00012 0.00231
Cu8 0.00006 -0.00019 0.00156
Cu9 0.00087 0.00017 -0.00126
Cu10 -0.00046 -0.00035 0.00037
Ga1 0.00270 0.00025 0.00429
Sb1 0.00254 -0.00064 -0.00224
Sb2 -0.00050 0.00160 -0.00155
Sb3 0.00015 -0.00055 -0.00548
Sb4 -0.00133 -0.00001 0.00423
Sb5 -0.00044 -0.00190 0.00179
Sb6 0.06106 -0.00111 -0.02032
La1 0.00159 -0.00422 -0.00535
La2 0.00700 -0.00479 0.01259

Si3 moved by 0.00122 0.00000 -0.01495
Si1 0.00116 -0.00025 -0.00086
Si2 -0.00076 -0.00047 -0.00003
Si3 -0.01670 0.00036 0.16865
Si4 -0.00115 0.00031 0.00086
Si5 0.00100 0.00051 0.00006
Cu1 0.00112 -0.00070 -0.00090
Cu2 -0.00082 -0.00067 -0.00085
Cu3 -0.00073 0.00070 -0.00057
Cu4 -0.03187 -0.00024 -0.02651
Cu5 0.01730 -0.00007 0.00211
Cu6 0.01263 0.00039 -0.08319
Cu7 -0.00103 0.00001 0.00238
Cu8 -0.00031 -0.00025 0.00228
Cu9 0.00098 0.00011 -0.00167
Cu10 -0.00131 -0.00019 0.00055
Ga1 0.00033 0.00049 -0.00376
Sb1 0.00344 -0.00010 -0.00295
Sb2 -0.00073 0.00137 -0.00206
Sb3 0.00238 0.00051 -0.00799
Sb4 -0.00441 -0.00018 -0.00743
Sb5 -0.00190 -0.00155 0.00118
Sb6 0.02661 -0.00010 -0.00786
La1 0.00478 0.00039 -0.02593
La2 -0.01003 -0.00035 -0.00553

Si3 moved by -0.00122 0.00000 0.01495
Si1 0.00043 -0.00020 -0.00118
Si2 -0.00018 -0.00039 0.00043
Si3 0.01575 -0.00002 -0.16739
Si4 -0.00056 0.00030 0.00050
Si5 0.00030 0.00069 0.00048
Cu1 0.00080 -0.00069 0.00019
Cu2 0.00015 -0.00073 -0.00151
Cu3 -0.00091 0.00072 -0.00052
Cu4 0.03068 -0.00020 0.02589
Cu5 -0.01951 0.00015 -0.00147
Cu6 -0.01252 0.00080 0.07593
Cu7 -0.00116 -0.00012 0.00180
Cu8 -0.00017 -0.00024 0.00075
Cu9 0.00068 0.00016 -0.00056
Cu10 0.00013 -0.00020 0.00086
Ga1 0.00495 0.00052 0.00980
Sb1 0.00189 0.00006 -0.00002
Sb2 0.00062 0.00158 -0.00319
Sb3 -0.00900 0.00034 0.01303
Sb4 0.00014 -0.00048 0.00874
Sb5 -0.00128 -0.00194 0.00072
Sb6 -0.02326 -0.00011 0.00716
La1 -0.00143 0.00062 0.02475
La2 0.01346 -0.00063 0.00480

Si4 moved by 0.00000 -0.01500 0.00000
Si1 0.00065 -0.00581 -0.00128
Si2 -0.00049 -0.04509 -0.00148
Si3 0.00029 0.00000 -0.00152
Si4 -0.00217 0.12925 0.00087
Si5 0.00108 -0.00340 0.00045
Cu1 0.00097 -0.00183 -0.00037
Cu2 -0.00027 -0.00202 -0.00115
Cu3 0.00049 -0.07227 0.00081
Cu4 -0.00134 -0.00009 -0.00053
Cu5 -0.00104 0.00001 0.00002
Cu6 -0.00047 0.00061 -0.00078
Cu7 -0.00117 -0.00110 0.00203
Cu8 -0.00028 0.00796 0.00178
Cu9 0.00066 -0.00131 -0.00116
Cu10 -0.00066 -0.00093 0.00067
Ga1 0.00271 0.00017 0.00308
Sb1 0.00263 -0.00304 -0.00140
Sb2 -0.00010 0.00082 -0.00257
Sb3 -0.00346 -0.00012 0.00265
Sb4 -0.00199 0.00016 0.00069
Sb5 -0.00159 -0.00099 0.00090
Sb6 0.00200 0.00016 -0.00023
La1 0.00166 0.00027 -0.00104
La2 0.00188 -0.00143 -0.00045

Si4 moved by 0.00000 0.01500 0.00000
Si1 0.00080 0.00536 -0.00085
Si2 -0.00055 0.04420 -0.00122
Si3 0.00020 0.00034 -0.00153
Si4 -0.00175 -0.12862 0.00080
Si5 0.00071 0.00459 0.00025
Cu1 0.00098 0.00044 -0.00035
Cu2 -0.00040 0.00063 -0.00115
Cu3 0.00026 0.07367 0.00060
Cu4 -0.00122 -0.00035 -0.00053
Cu5 -0.00114 0.00007 0.00006
Cu6 -0.00059 0.00058 -0.00076
Cu7 -0.00108 0.00099 0.00215
Cu8 -0.00032 -0.00846 0.00169
Cu9 0.00079 0.00158 -0.00122
Cu10 -0.00054 0.00054 0.00070
Ga1 0.00262 0.00083 0.00308
Sb1 0.00267 0.00300 -0.00171
Sb2 -0.00005 0.00213 -0.00268
Sb3 -0.00321 0.00096 0.00256
Sb4 -0.00230 -0.00083 0.00064
Sb5 -0.00164 -0.00249 0.00109
Sb6 0.00214 -0.00038 -0.00029
La1 0.00177 0.00075 -0.00095
La2 0.00184 0.00046 -0.00039

Si4 moved by -0.01412 0.00506 0.00001
Si1 -0.00688 0.00182 -0.00868
Si2 -0.00302 0.01473 -0.00160
Si3 -0.00028 0.00029 -0.00185
Si4 0.13245 -0.04271 0.01168
Si5 -0.08437 0.00174 0.00516
Cu1 -0.00176 -0.00034 -0.00023
Cu2 -0.00042 -0.00032 -0.00144
Cu3 -0.01470 0.02473 -0.01302
Cu4 -0.00116 -0.00027 -0.00032
Cu5 -0.00088 0.00007 0.00013
Cu6 -0.00079 0.00058 -0.00082
Cu7 -0.00706 0.00036 0.00619
Cu8 -0.00489 -0.00301 0.00628
Cu9 -0.01002 0.00059 -0.00618
Cu10 -0.00149 0.00006 0.00132
Ga1 0.00259 0.00064 0.00370
Sb1 0.00175 0.00100 -0.00195
Sb2 -0.00128 0.00166 -0.00696
Sb3 -0.00305 0.00067 0.00212
Sb4 -0.00115 -0.00050 -0.00019
Sb5 0.00113 -0.00197 0.00612
Sb6 0.00170 -0.00025 -0.00059
La1 0.00158 0.00064 0.00076
La2 0.00199 -0.00019 0.00037

Si4 moved by 0.01412 -0.00506 -0.00001
Si1 0.00817 -0.00222 0.00681
Si2 0.00218 -0.01544 0.00237
Si3 0.00077 0.00005 -0.00120
Si4 -0.12955 0.04473 -0.01189
Si5 0.08024 -0.00084 -0.00447
Cu1 0.00366 -0.00107 -0.00043
Cu2 -0.00028 -0.00106 -0.00080
Cu3 0.01307 -0.02480 0.01234
Cu4 -0.00139 -0.00018 -0.00075
Cu5 -0.00131 0.00002 -0.00005
Cu6 -0.00027 0.00062 -0.00071
Cu7 0.00469 -0.00043 -0.00201
Cu8 0.00441 0.00259 -0.00338
Cu9 0.01284 -0.00027 0.00454
Cu10 0.00028 -0.00046 0.00008
Ga1 0.00274 0.00036 0.00242
Sb1 0.00359 -0.00102 -0.00098
Sb2 0.00114 0.00134 0.00167
Sb3 -0.00361 0.00017 0.00302
Sb4 -0.00320 -0.00018 0.00156
Sb5 -0.00421 -0.00154 -0.00429
Sb6 0.00245 0.00003 0.00004
La1 0.00186 0.00038 -0.00276
La2 0.00173 -0.00078 -0.00113

Si4 moved by 0.00122 0.00000 -0.01495
Si1 -0.00484 -0.00032 -0.00154
Si2 -0.00201 -0.00061 -0.02914
Si3 0.00057 0.00020 -0.00129
Si4 -0.00025 0.00036 0.10396
Si5 0.00886 0.00064 -0.00417
Cu1 0.00397 -0.00071 -0.00283
Cu2 -0.00095 -0.00069 -0.00236
Cu3 -0.00758 0.00087 -0.00800
Cu4 -0.00120 -0.00023 -0.00142
Cu5 -0.00101 0.00006 0.00015
Cu6 -0.00065 0.00058 -0.00078
Cu7 0.00152 -0.00002 -0.00038
Cu8 0.00826 -0.00022 -0.02550
Cu9 -0.00597 0.00017 -0.00816
Cu10 -0.00101 -0.00018 -0.00113
Ga1 0.00316 0.00054 0.00287
Sb1 0.00121 0.00003 -0.00730
Sb2 -0.00139 0.00154 -0.01209
Sb3 -0.00336 0.00054 0.00193
Sb4 -0.00277 -0.00043 0.00215
Sb5 0.00088 -0.00200 -0.00421
Sb6 0.00130 -0.00006 -0.00046
La1 0.00144 0.00043 -0.00095
La2 0.00182 -0.00048 0.00066

Si4 moved by -0.00122 0.00000 0.01495
Si1 0.00629 -0.00013 -0.00060
Si2 0.00108 -0.00027 0.02857
Si3 -0.00008 0.00014 -0.00176
Si4 -0.00265 0.00025 -0.09894
Si5 -0.00731 0.00056 0.00470
Cu1 -0.00209 -0.00068 0.00214
Cu2 0.00027 -0.00071 0.00015
Cu3 0.00615 0.00055 0.00644
Cu4 -0.00135 -0.00021 0.00036
Cu5 -0.00119 0.00002 -0.00008
Cu6 -0.00040 0.00062 -0.00075
Cu7 -0.00383 -0.00009 0.00457
Cu8 -0.00787 -0.00027 0.02652
Cu9 0.00775 0.00011 0.00580
Cu10 -0.00020 -0.00021 0.00242
Ga1 0.00211 0.00047 0.00325
Sb1 0.00411 -0.00007 0.00423
Sb2 0.00133 0.00141 0.00702
Sb3 -0.00329 0.00030 0.00327
Sb4 -0.00155 -0.00024 -0.00087
Sb5 -0.00405 -0.00148 0.00622
Sb6 0.00286 -0.00015 -0.00009
La1 0.00202 0.00058 -0.00108
La2 0.00187 -0.00049 -0.00148

Si5 moved by 0.00000 -0.01500 0.00000
Si1 0.00072 -0.04178 -0.00216
Si2 -0.00046 -0.00561 0.00022
Si3 0.00018 -0.00023 -0.00162
Si4 -0.00114 -0.00369 0.00077
Si5 0.00174 0.09943 0.00046
Cu1 0.00087 0.00169 -0.00044
Cu2 -0.00033 -0.00297 -0.00121
Cu3 -0.00072 0.00010 -0.00057
Cu4 -0.00129 -0.00030 -0.00055
Cu5 -0.00098 0.00031 0.00006
Cu6 -0.00058 0.00001 -0.00075
Cu7 -0.00108 0.00829 0.00234
Cu8 -0.00026 -0.00003 0.00145
Cu9 0.00001 -0.05114 -0.00037
Cu10 -0.00057 -0.00049 0.00072
Ga1 0.00261 0.00066 0.00315
Sb1 0.00275 -0.00247 -0.00154
Sb2 -0.00016 0.00016 -0.00250
Sb3 -0.00333 -0.00094 0.00262
Sb4 -0.00232 -0.00025 0.00069
Sb5 -0.00140 -0.00192 0.00090
Sb6 0.00205 -0.00040 -0.00023
La1 0.00178 0.00069 -0.00103
La2 0.00190 0.00084 -0.00041

Si5 moved by 0.00000 0.01500 0.00000
Si1 0.00048 0.04136 -0.00267
Si2 -0.00040 0.00473 0.00002
Si3 0.00031 0.00057 -0.00143
Si4 -0.00101 0.00430 0.00071
Si5 0.00172 -0.09828 0.00085
Cu1 0.00101 -0.00308 -0.00037
Cu2 -0.00038 0.00157 -0.00107
Cu3 -0.00058 0.00132 -0.00064
Cu4 -0.00126 -0.00014 -0.00053
Cu5 -0.00120 -0.00023 0.00003
Cu6 -0.00048 0.00119 -0.00079
Cu7 -0.00095 -0.00839 0.00243
Cu8 -0.00016 -0.00047 0.00160
Cu9 -0.00028 0.05141 -0.00003
Cu10 -0.00062 0.00010 0.00064
Ga1 0.00266 0.00035 0.00303
Sb1 0.00261 0.00243 -0.00156
Sb2 0.00012 0.00279 -0.00268
Sb3 -0.00328 0.00176 0.00254
Sb4 -0.00208 -0.00043 0.00068
Sb5 -0.00185 -0.00155 0.00091
Sb6 0.00210 0.00018 -0.00033
La1 0.00167 0.00032 -0.00095
La2 0.00183 -0.00182 -0.00039

Si5 moved by -0.01412 0.00506 0.00001
Si1 -0.00047 0.01379 -0.00078
Si2 -0.00443 0.00123 0.00475
Si3 0.00058 0.00022 -0.00115
Si4 -0.08035 0.00200 0.00139
Si5 0.12819 -0.03345 -0.01984
Cu1 -0.00094 -0.00152 0.00938
Cu2 -0.00001 0.00003 -0.00118
Cu3 -0.01628 0.00089 0.00474
Cu4 -0.00127 -0.00021 -0.00079
Cu5 -0.00127 -0.00007 -0.00027
Cu6 -0.00038 0.00086 -0.00098
Cu7 -0.00682 -0.00295 -0.00603
Cu8 -0.00296 -0.00039 -0.00269
Cu9 -0.01041 0.01812 0.01098
Cu10 -0.00091 -0.00012 -0.00005
Ga1 0.00146 0.00044 0.00246
Sb1 0.00209 0.00079 -0.00105
Sb2 -0.00131 0.00198 0.00318
Sb3 -0.00345 0.00087 0.00314
Sb4 -0.00276 -0.00039 0.00268
Sb5 -0.00365 -0.00168 -0.00450
Sb6 0.00221 0.00001 -0.00003
La1 0.00167 0.00049 -0.00224
La2 0.00146 -0.00094 -0.00113

Si5 moved by 0.01412 -0.00506 -0.00001
Si1 0.00210 -0.01416 -0.00095
Si2 0.00357 -0.00211 -0.00432
Si3 -0.00009 0.00013 -0.00192
Si4 0.08409 -0.00107 -0.00045
Si5 -0.13130 0.03327 0.01996
Cu1 0.00307 0.00011 -0.01015
Cu2 -0.00069 -0.00144 -0.00107
Cu3 0.01337 0.00047 -0.00542
Cu4 -0.00129 -0.00023 -0.00028
Cu5 -0.00093 0.00015 0.00037
Cu6 -0.00068 0.00034 -0.00055
Cu7 0.00467 0.00275 0.01003
Cu8 0.00257 -0.00012 0.00568
Cu9 0.01193 -0.01667 -0.01281
Cu10 -0.00031 -0.00028 0.00143
Ga1 0.00388 0.00056 0.00369
Sb1 0.00327 -0.00085 -0.00192
Sb2 0.00126 0.00098 -0.00848
Sb3 -0.00317 -0.00004 0.00200
Sb4 -0.00160 -0.00028 -0.00132
Sb5 0.00029 -0.00179 0.00638
Sb6 0.00197 -0.00022 -0.00053
La1 0.00178 0.00052 0.00027
La2 0.00224 -0.00003 0.00035

Si5 moved by 0.00122 0.00000 -0.01495
Si1 -0.00076 -0.00004 -0.02651
Si2 0.00458 -0.00048 -0.00213
Si3 -0.00002 0.00020 -0.00179
Si4 0.01118 0.00039 -0.00322
Si5 -0.03037 0.00039 0.12220
Cu1 0.00653 -0.00071 -0.03078
Cu2 -0.00125 -0.00069 -0.00316
Cu3 0.00643 0.00078 -0.00322
Cu4 -0.00106 -0.00018 -0.00083
Cu5 -0.00109 0.00000 0.00044
Cu6 -0.00113 0.00056 -0.00077
Cu7 -0.01002 -0.00009 -0.02409
Cu8 -0.00202 -0.00029 0.00010
Cu9 0.01240 0.00008 -0.00630
Cu10 -0.00031 -0.00013 0.00061
Ga1 0.00279 0.00051 0.00166
Sb1 0.00468 0.00012 -0.00889
Sb2 0.00623 0.00156 -0.01048
Sb3 -0.00337 0.00039 0.00035
Sb4 -0.00159 -0.00047 -0.00022
Sb5 -0.00804 -0.00185 -0.00354
Sb6 0.00159 -0.00003 -0.00094
La1 0.00196 0.00043 0.00044
La2 0.00266 -0.00044 0.00110

Si5 moved by -0.00122 0.00000 0.01495
Si1 0.00205 -0.00040 0.02352
Si2 -0.00556 -0.00039 0.00213
Si3 0.00050 0.00014 -0.00128
Si4 -0.01328 0.00022 0.00498
Si5 0.03422 0.00078 -0.12130
Cu1 -0.00521 -0.00067 0.03286
Cu2 0.00060 -0.00071 0.00096
Cu3 -0.00804 0.00064 0.00196
Cu4 -0.00149 -0.00026 -0.00025
Cu5 -0.00110 0.00008 -0.00035
Cu6 0.00006 0.00064 -0.00076
Cu7 0.00685 -0.00001 0.02638
Cu8 0.00165 -0.00021 0.00300
Cu9 -0.01109 0.00019 0.00369
Cu10 -0.00094 -0.00026 0.00082
Ga1 0.00247 0.00050 0.00457
Sb1 0.00076 -0.00016 0.00567
Sb2 -0.00645 0.00139 0.00546
Sb3 -0.00329 0.00044 0.00485
Sb4 -0.00270 -0.00020 0.00152
Sb5 0.00487 -0.00162 0.00553
Sb6 0.00256 -0.00018 0.00038
La1 0.00149 0.00058 -0.00244
La2 0.00104 -0.00053 -0.00192

Cu1 moved by 0.00000 -0.01500 0.00000
Si1 0.00082 -0.00042 -0.00096
Si2 -0.00045 -0.00109 0.00028
Si3 0.00026 0.00005 -0.00154
Si4 -0.00089 -0.00083 0.00067
Si5 0.00061 0.00299 0.00036
Cu1 0.00097 0.08032 -0.00054
Cu2 -0.00034 0.00430 -0.00118
Cu3 -0.00078 0.00302 -0.00052
Cu4 -0.00128 -0.00019 -0.00051
Cu5 -0.00110 0.00028 0.00004
Cu6 -0.00050 0.00052 -0.00076
Cu7 -0.00111 -0.00042 0.00209
Cu8 -0.00023 -0.00051 0.00150
Cu9 0.00065 -0.02790 -0.00172
Cu10 -0.00060 -0.00045 0.00069
Ga1 0.00264 0.00706 0.00283
Sb1 0.00262 -0.00037 -0.00151
Sb2 -0.00092 -0.03397 -0.00171
Sb3 -0.00339 0.00010 0.00252
Sb4 -0.00215 -0.00044 0.00065
Sb5 -0.00048 -0.03220 0.00102
Sb6 0.00205 -0.00035 -0.00030
La1 0.00177 0.00043 -0.00103
La2 0.00181 0.00008 -0.00039

Cu1 moved by 0.00000 0.01500 0.00000
Si1 0.00077 -0.00003 -0.00113
Si2 -0.00049 0.00022 0.00012
Si3 0.00023 0.00029 -0.00153
Si4 -0.00085 0.00144 0.00070
Si5 0.00062 -0.00179 0.00041
Cu1 0.00112 -0.08169 0.00025
Cu2 -0.00046 -0.00570 -0.00125
Cu3 -0.00073 -0.00160 -0.00054
Cu4 -0.00128 -0.00025 -0.00055
Cu5 -0.00110 -0.00020 0.00004
Cu6 -0.00056 0.00068 -0.00077
Cu7 -0.00109 0.00031 0.00210
Cu8 -0.00024 0.00002 0.00153
Cu9 0.00051 0.02818 -0.00209
Cu10 -0.00059 0.00006 0.00070
Ga1 0.00262 -0.00606 0.00305
Sb1 0.00269 0.00032 -0.00149
Sb2 -0.00047 0.03692 -0.00226
Sb3 -0.00332 0.00074 0.00262
Sb4 -0.00217 -0.00023 0.00066
Sb5 -0.00090 0.02871 0.00104
Sb6 0.00209 0.00014 -0.00027
La1 0.00169 0.00059 -0.00096
La2 0.00192 -0.00105 -0.00043

Cu1 moved by -0.01412 0.00506 0.00001
Si1 0.00011 -0.00016 -0.00124
Si2 -0.00045 -0.00018 0.00083
Si3 -0.00031 0.00017 -0.00142
Si4 -0.00354 0.00069 0.00331
Si5 -0.00148 -0.00027 0.00568
Cu1 0.06653 -0.02817 0.00864
Cu2 -0.01162 -0.00232 -0.01746
Cu3 -0.01119 -0.00012 -0.00973
Cu4 -0.00118 -0.00019 -0.00059
Cu5 -0.00125 -0.00003 0.00015
Cu6 -0.00018 0.00062 -0.00175
Cu7 -0.00127 0.00010 0.00271
Cu8 -0.00034 -0.00016 0.00107
Cu9 0.00354 0.00981 -0.00713
Cu10 -0.00068 -0.00012 0.00106
Ga1 0.00610 -0.00178 0.00897
Sb1 0.00232 0.00012 -0.00200
Sb2 -0.01740 0.01364 0.00447
Sb3 -0.00559 0.00053 0.00244
Sb4 -0.00190 -0.00024 0.00060
Sb5 -0.02563 0.00822 0.00269
Sb6 0.00233 -0.00004 -0.00033
La1 0.00159 0.00051 -0.00111
La2 0.00147 -0.00062 0.00014

Cu1 moved by 0.01412 -0.00506 -0.00001
Si1 0.00146 -0.00028 -0.00078
Si2 -0.00051 -0.00069 -0.00043
Si3 0.00080 0.00018 -0.00164
Si4 0.00188 -0.00006 -0.00198
Si5 0.00258 0.00148 -0.00509
Cu1 -0.06535 0.02669 -0.01000
Cu2 0.01153 0.00105 0.01602
Cu3 0.00901 0.00148 0.00802
Cu4 -0.00138 -0.00025 -0.00047
Cu5 -0.00094 0.00011 -0.00006
Cu6 -0.00089 0.00058 0.00023
Cu7 -0.00094 -0.00021 0.00149
Cu8 -0.00012 -0.00033 0.00195
Cu9 -0.00179 -0.00921 0.00478
Cu10 -0.00052 -0.00027 0.00032
Ga1 -0.00080 0.00274 -0.00292
Sb1 0.00301 -0.00017 -0.00098
Sb2 0.01697 -0.00980 -0.00907
Sb3 -0.00108 0.00031 0.00274
Sb4 -0.00243 -0.00043 0.00072
Sb5 0.02359 -0.01292 -0.00076
Sb6 0.00181 -0.00017 -0.00023
La1 0.00187 0.00051 -0.00088
La2 0.00223 -0.00036 -0.00099

Cu1 moved by 0.00122 0.00000 -0.01495
Si1 0.00079 -0.00021 -0.00168
Si2 -0.00043 -0.00038 0.00014
Si3 0.00032 0.00022 -0.00208
Si4 -0.00051 0.00029 -0.00203
Si5 0.01143 0.00057 -0.03256
Cu1 0.00512 -0.00109 0.09087
Cu2 -0.01364 -0.00068 -0.01118
Cu3 -0.01379 0.00065 -0.00811
Cu4 -0.00135 -0.00024 -0.00048
Cu5 -0.00115 0.00005 -0.00011
Cu6 -0.00049 0.00061 -0.00169
Cu7 -0.00159 -0.00005 0.00293
Cu8 -0.00015 -0.00028 0.00096
Cu9 -0.00633 0.00032 -0.01162
Cu10 -0.00019 -0.00018 -0.00003
Ga1 0.00097 0.00051 -0.02049
Sb1 0.00275 -0.00011 -0.00134
Sb2 0.01516 0.00163 -0.00646
Sb3 -0.00290 0.00043 0.00238
Sb4 -0.00244 -0.00028 0.00067
Sb5 0.00299 -0.00166 0.00364
Sb6 0.00190 -0.00019 -0.00044
La1 0.00156 0.00056 -0.00094
La2 0.00196 -0.00050 -0.00037

Cu1 moved by -0.00122 0.00000 0.01495
Si1 0.00083 -0.00025 -0.00042
Si2 -0.00055 -0.00049 0.00027
Si3 0.00017 0.00012 -0.00098
Si4 -0.00117 0.00031 0.00338
Si5 -0.00957 0.00062 0.03033
Cu1 -0.00297 -0.00030 -0.09060
Cu2 0.01371 -0.00071 0.00934
Cu3 0.01171 0.00077 0.00671
Cu4 -0.00120 -0.00020 -0.00058
Cu5 -0.00103 0.00003 0.00020
Cu6 -0.00058 0.00060 0.00019
Cu7 -0.00061 -0.00006 0.00129
Cu8 -0.00030 -0.00022 0.00207
Cu9 0.00775 -0.00004 0.00911
Cu10 -0.00100 -0.00021 0.00141
Ga1 0.00393 0.00049 0.02837
Sb1 0.00257 0.00006 -0.00167
Sb2 -0.01558 0.00131 0.00125
Sb3 -0.00374 0.00040 0.00284
Sb4 -0.00189 -0.00039 0.00065
Sb5 -0.00636 -0.00181 -0.00159
Sb6 0.00224 -0.00003 -0.00012
La1 0.00191 0.00046 -0.00105
La2 0.00173 -0.00047 -0.00041

Cu2 moved by 0.00000 -0.01500 0.00000
Si1 0.00086 0.00103 -0.00096
Si2 -0.00037 0.00021 0.00017
Si3 0.00027 -0.00098 -0.00151
Si4 -0.00095 -0.00102 0.00068
Si5 0.00062 -0.00167 0.00026
Cu1 0.00108 0.00431 -0.00028
Cu2 -0.00069 0.05136 -0.00131
Cu3 -0.00083 0.00080 -0.00055
Cu4 -0.00127 -0.00023 -0.00056
Cu5 -0.00109 0.00156 0.00005
Cu6 -0.00039 0.00611 -0.00094
Cu7 -0.00115 -0.00014 0.00207
Cu8 -0.00027 -0.00043 0.00150
Cu9 0.00084 -0.00008 -0.00109
Cu10 -0.00058 -0.00035 0.00066
Ga1 0.00280 0.00310 0.00302
Sb1 0.00267 -0.00072 -0.00151
Sb2 -0.00039 0.00594 -0.00248
Sb3 -0.00284 -0.03318 0.00379
Sb4 -0.00214 -0.00011 0.00067
Sb5 -0.00164 -0.03841 0.00004
Sb6 0.00206 -0.00007 -0.00037
La1 0.00170 0.00121 -0.00094
La2 0.00170 0.00175 -0.00040

Cu2 moved by 0.00000 0.01500 0.00000
Si1 0.00074 -0.00149 -0.00102
Si2 -0.00057 -0.00108 0.00023
Si3 0.00024 0.00132 -0.00157
Si4 -0.00079 0.00163 0.00068
Si5 0.00069 0.00287 0.00024
Cu1 0.00109 -0.00570 -0.00030
Cu2 -0.00067 -0.05275 -0.00078
Cu3 -0.00080 0.00062 -0.00058
Cu4 -0.00127 -0.00021 -0.00051
Cu5 -0.00112 -0.00148 0.00004
Cu6 -0.00056 -0.00491 -0.00079
Cu7 -0.00104 0.00003 0.00215
Cu8 -0.00020 -0.00006 0.00155
Cu9 0.00083 0.00035 -0.00114
Cu10 -0.00061 -0.00004 0.00072
Ga1 0.00267 -0.00210 0.00312
Sb1 0.00263 0.00068 -0.00156
Sb2 -0.00005 -0.00300 -0.00269
Sb3 -0.00319 0.03402 0.00317
Sb4 -0.00219 -0.00057 0.00065
Sb5 -0.00170 0.03493 -0.00001
Sb6 0.00207 -0.00014 -0.00021
La1 0.00177 -0.00020 -0.00098
La2 0.00201 -0.00272 -0.00044

Cu2 moved by -0.01412 0.00506 0.00001
Si1 0.00046 -0.00061 -0.00097
Si2 -0.00036 -0.00065 -0.00011
Si3 -0.00083 0.00051 -0.00209
Si4 -0.00088 0.00081 0.00012
Si5 0.00101 0.00139 -0.00058
Cu1 -0.01087 -0.00237 -0.01463
Cu2 0.10542 -0.01807 -0.00840
Cu3 0.00059 0.00069 -0.00058
Cu4 -0.00134 -0.00022 -0.00068
Cu5 -0.00077 -0.00047 -0.00010
Cu6 0.00008 -0.00127 0.00352
Cu7 -0.00105 -0.00005 0.00232
Cu8 -0.00030 -0.00020 0.00201
Cu9 0.00172 0.00021 -0.00177
Cu10 -0.00071 -0.00013 0.00068
Ga1 -0.03471 -0.00052 0.01253
Sb1 0.00245 0.00026 -0.00142
Sb2 -0.06062 0.00002 0.00845
Sb3 -0.00194 0.01162 -0.00472
Sb4 -0.00217 -0.00046 0.00041
Sb5 -0.00190 0.01048 0.00248
Sb6 0.00206 -0.00012 -0.00050
La1 0.00189 0.00035 -0.00053
La2 0.00276 -0.00122 0.00455

Cu2 moved by 0.01412 -0.00506 -0.00001
Si1 0.00113 0.00015 -0.00102
Si2 -0.00056 -0.00022 0.00051
Si3 0.00131 -0.00016 -0.00098
Si4 -0.00084 -0.00021 0.00127
Si5 0.00029 -0.00019 0.00112
Cu1 0.01225 0.00089 0.01310
Cu2 -0.10714 0.01710 0.00722
Cu3 -0.00222 0.00073 -0.00058
Cu4 -0.00120 -0.00022 -0.00039
Cu5 -0.00141 0.00054 0.00021
Cu6 -0.00101 0.00245 -0.00504
Cu7 -0.00115 -0.00006 0.00189
Cu8 -0.00016 -0.00030 0.00102
Cu9 -0.00004 0.00007 -0.00050
Cu10 -0.00048 -0.00026 0.00070
Ga1 0.03786 0.00134 -0.00540
Sb1 0.00288 -0.00030 -0.00162
Sb2 0.06395 0.00313 -0.01504
Sb3 -0.00470 -0.01122 0.01003
Sb4 -0.00218 -0.00021 0.00090
Sb5 -0.00120 -0.01387 -0.00062
Sb6 0.00210 -0.00009 -0.00006
La1 0.00157 0.00066 -0.00142
La2 0.00098 0.00024 -0.00531

Cu2 moved by 0.00122 0.00000 -0.01495
Si1 0.00110 -0.00019 -0.00111
Si2 -0.00060 -0.00048 0.00064
Si3 -0.00037 0.00018 -0.00120
Si4 -0.00120 0.00030 -0.00055
Si5 0.00054 0.00053 -0.00174
Cu1 -0.01608 -0.00065 -0.01107
Cu2 -0.01740 -0.00096 0.07781
Cu3 -0.00073 0.00075 -0.00074
Cu4 -0.00119 -0.00024 -0.00029
Cu5 -0.00116 0.00004 0.00060
Cu6 0.00690 0.00059 -0.01820
Cu7 -0.00079 0.00000 0.00211
Cu8 -0.00041 -0.00023 0.00134
Cu9 0.00033 0.00013 -0.00082
Cu10 -0.00050 -0.00021 0.00089
Ga1 0.01726 0.00037 0.00131
Sb1 0.00276 0.00002 -0.00287
Sb2 0.01967 0.00157 -0.00537
Sb3 -0.01566 0.00067 -0.01382
Sb4 -0.00237 -0.00036 0.00109
Sb5 0.00237 -0.00176 -0.02533
Sb6 0.00127 -0.00006 -0.00075
La1 0.00215 0.00046 -0.00005
La2 0.00410 -0.00047 -0.00186

Cu2 moved by -0.00122 0.00000 0.01495
Si1 0.00046 -0.00027 -0.00090
Si2 -0.00031 -0.00039 -0.00027
Si3 0.00082 0.00016 -0.00185
Si4 -0.00053 0.00031 0.00191
Si5 0.00077 0.00067 0.00225
Cu1 0.01734 -0.00073 0.00995
Cu2 0.01760 -0.00043 -0.08090
Cu3 -0.00091 0.00067 -0.00043
Cu4 -0.00136 -0.00020 -0.00079
Cu5 -0.00098 0.00003 -0.00045
Cu6 -0.00840 0.00061 0.01814
Cu7 -0.00142 -0.00010 0.00211
Cu8 -0.00007 -0.00026 0.00169
Cu9 0.00136 0.00014 -0.00147
Cu10 -0.00070 -0.00019 0.00051
Ga1 -0.01240 0.00062 0.00481
Sb1 0.00260 -0.00006 -0.00015
Sb2 -0.01946 0.00138 0.00020
Sb3 0.00943 0.00016 0.01974
Sb4 -0.00199 -0.00032 0.00022
Sb5 -0.00566 -0.00172 0.02626
Sb6 0.00288 -0.00015 0.00024
La1 0.00130 0.00056 -0.00191
La2 -0.00038 -0.00050 0.00109

Cu3 moved by 0.00000 -0.01500 0.00000
Si1 0.00068 -0.00111 -0.00097
Si2 -0.00033 0.00853 0.00029
Si3 0.00029 0.00026 -0.00153
Si4 -0.00192 -0.07266 -0.00035
Si5 0.00067 -0.00001 0.00035
Cu1 0.00092 0.00162 -0.00046
Cu2 -0.00034 -0.00061 -0.00108
Cu3 -0.00107 0.10611 0.00040
Cu4 -0.00128 -0.00029 -0.00050
Cu5 -0.00112 0.00000 0.00005
Cu6 -0.00054 0.00053 -0.00080
Cu7 -0.00111 0.00079 0.00212
Cu8 -0.00021 -0.00111 0.00151
Cu9 0.00216 -0.04027 -0.00096
Cu10 -0.00061 -0.00070 0.00069
Ga1 0.00265 -0.00078 0.00310
Sb1 0.00269 0.00039 -0.00157
Sb2 -0.00009 0.00081 -0.00258
Sb3 -0.00334 0.00117 0.00268
Sb4 -0.00217 -0.00062 0.00057
Sb5 -0.00153 -0.00171 0.00073
Sb6 0.00209 -0.00001 -0.00030
La1 0.00167 0.00054 -0.00098
La2 0.00183 -0.00085 -0.00042

Cu3 moved by 0.00000 0.01500 0.00000
Si1 0.00081 0.00066 -0.00107
Si2 -0.00058 -0.00940 0.00040
Si3 0.00020 0.00008 -0.00153
Si4 -0.00220 0.07328 -0.00072
Si5 0.00066 0.00121 0.00021
Cu1 0.00097 -0.00301 -0.00032
Cu2 -0.00036 -0.00079 -0.00116
Cu3 -0.00030 -0.10469 0.00065
Cu4 -0.00127 -0.00015 -0.00057
Cu5 -0.00108 0.00008 0.00004
Cu6 -0.00052 0.00067 -0.00075
Cu7 -0.00110 -0.00090 0.00210
Cu8 -0.00021 0.00062 0.00146
Cu9 0.00164 0.04053 -0.00098
Cu10 -0.00060 0.00031 0.00068
Ga1 0.00267 0.00178 0.00306
Sb1 0.00260 -0.00043 -0.00143
Sb2 -0.00004 0.00214 -0.00273
Sb3 -0.00333 -0.00033 0.00245
Sb4 -0.00213 -0.00005 0.00074
Sb5 -0.00151 -0.00177 0.00108
Sb6 0.00204 -0.00021 -0.00027
La1 0.00178 0.00047 -0.00096
La2 0.00187 -0.00013 -0.00038

Cu3 moved by -0.01412 0.00506 0.00001
Si1 -0.00548 0.00008 0.00121
Si2 -0.00527 -0.00343 -0.00814
Si3 0.00033 0.00018 -0.00144
Si4 -0.01489 0.02577 -0.00727
Si5 -0.01349 0.00080 0.00563
Cu1 -0.00885 -0.00146 -0.01285
Cu2 0.00105 -0.00074 -0.00095
Cu3 0.08585 -0.03533 0.00697
Cu4 -0.00127 -0.00017 -0.00053
Cu5 -0.00095 0.00007 -0.00013
Cu6 -0.00023 0.00058 -0.00099
Cu7 -0.00104 -0.00035 0.00117
Cu8 -0.00014 0.00009 0.00278
Cu9 -0.01489 0.01333 -0.00335
Cu10 -0.00066 -0.00002 0.00025
Ga1 0.00269 0.00097 0.00258
Sb1 0.00247 -0.00016 -0.00195
Sb2 -0.00209 0.00161 -0.00394
Sb3 -0.00287 0.00021 0.00387
Sb4 -0.00219 -0.00024 0.00110
Sb5 -0.02353 -0.00169 0.01792
Sb6 0.00236 -0.00017 0.00006
La1 0.00150 0.00047 -0.00102
La2 0.00160 -0.00039 -0.00098

Cu3 moved by 0.01412 -0.00506 -0.00001
Si1 0.00694 -0.00052 -0.00330
Si2 0.00431 0.00248 0.00827
Si3 0.00016 0.00016 -0.00163
Si4 0.01289 -0.02371 0.00808
Si5 0.01620 0.00052 -0.00558
Cu1 0.01135 0.00014 0.01284
Cu2 -0.00174 -0.00066 -0.00132
Cu3 -0.08850 0.03659 -0.00866
Cu4 -0.00128 -0.00027 -0.00053
Cu5 -0.00125 0.00001 0.00023
Cu6 -0.00084 0.00062 -0.00056
Cu7 -0.00116 0.00025 0.00303
Cu8 -0.00030 -0.00056 0.00024
Cu9 0.01710 -0.01441 0.00124
Cu10 -0.00055 -0.00036 0.00113
Ga1 0.00262 0.00004 0.00358
Sb1 0.00286 0.00012 -0.00105
Sb2 0.00198 0.00135 -0.00136
Sb3 -0.00378 0.00062 0.00127
Sb4 -0.00214 -0.00044 0.00021
Sb5 0.01929 -0.00188 -0.01474
Sb6 0.00179 -0.00004 -0.00062
La1 0.00194 0.00055 -0.00094
La2 0.00210 -0.00058 0.00015

Cu3 moved by 0.00122 0.00000 -0.01495
Si1 0.00637 -0.00015 -0.00353
Si2 -0.00904 -0.00037 -0.02776
Si3 -0.00007 0.00020 -0.00160
Si4 -0.01314 0.00038 -0.00691
Si5 0.00752 0.00064 -0.00234
Cu1 -0.00729 -0.00068 -0.00727
Cu2 -0.00048 -0.00069 -0.00127
Cu3 0.00090 0.00062 0.06750
Cu4 -0.00119 -0.00025 -0.00016
Cu5 -0.00115 0.00003 -0.00011
Cu6 -0.00064 0.00059 -0.00044
Cu7 -0.00217 -0.00013 0.00292
Cu8 -0.00218 -0.00027 -0.00238
Cu9 0.00019 0.00015 0.00185
Cu10 -0.00024 -0.00019 0.00207
Ga1 0.00189 0.00044 0.00114
Sb1 0.00209 -0.00004 -0.00340
Sb2 0.00418 0.00157 -0.00326
Sb3 -0.00450 0.00044 0.00356
Sb4 -0.00286 -0.00037 0.00034
Sb5 0.01564 -0.00187 -0.01631
Sb6 0.00233 -0.00008 -0.00038
La1 0.00180 0.00053 -0.00030
La2 0.00202 -0.00053 -0.00197

Cu3 moved by -0.00122 0.00000 0.01495
Si1 -0.00476 -0.00031 0.00144
Si2 0.00713 -0.00050 0.02626
Si3 0.00057 0.00014 -0.00148
Si4 0.01125 0.00022 0.00839
Si5 -0.00582 0.00056 0.00294
Cu1 0.00976 -0.00071 0.00685
Cu2 -0.00025 -0.00071 -0.00092
Cu3 -0.00057 0.00079 -0.06795
Cu4 -0.00137 -0.00020 -0.00091
Cu5 -0.00105 0.00005 0.00022
Cu6 -0.00044 0.00061 -0.00109
Cu7 -0.00009 0.00002 0.00140
Cu8 0.00173 -0.00022 0.00532
Cu9 0.00130 0.00013 -0.00418
Cu10 -0.00100 -0.00020 -0.00065
Ga1 0.00347 0.00056 0.00507
Sb1 0.00320 -0.00001 0.00044
Sb2 -0.00436 0.00138 -0.00209
Sb3 -0.00219 0.00040 0.00151
Sb4 -0.00147 -0.00031 0.00091
Sb5 -0.02019 -0.00161 0.01919
Sb6 0.00181 -0.00013 -0.00021
La1 0.00165 0.00048 -0.00165
La2 0.00169 -0.00045 0.00119

Cu4 moved by 0.00000 -0.01500 0.00000
Si1 0.00075 -0.00022 -0.00105
Si2 -0.00038 -0.00068 0.00021
Si3 0.00028 0.00844 -0.00145
Si4 -0.00085 0.00043 0.00066
Si5 0.00063 0.00052 0.00032
Cu1 0.00101 -0.00066 -0.00036
Cu2 -0.00035 -0.00071 -0.00115
Cu3 -0.00079 0.00064 -0.00058
Cu4 -0.00281 0.08621 0.00011
Cu5 -0.00116 0.00036 -0.00002
Cu6 -0.00053 0.00038 -0.00077
Cu7 -0.00109 0.00003 0.00208
Cu8 -0.00025 -0.00060 0.00150
Cu9 0.00081 0.00007 -0.00107
Cu10 -0.00055 -0.00048 0.00073
Ga1 0.00274 0.00036 0.00309
Sb1 0.00260 0.00065 -0.00154
Sb2 -0.00008 0.00104 -0.00267
Sb3 -0.00342 0.00128 0.00261
Sb4 -0.00219 -0.00186 0.00055
Sb5 -0.00166 -0.00144 0.00105
Sb6 0.00383 -0.08203 -0.00095
La1 0.00158 -0.01081 -0.00098
La2 0.00190 -0.00091 -0.00034

Cu4 moved by 0.00000 0.01500 0.00000
Si1 0.00082 -0.00023 -0.00097
Si2 -0.00053 -0.00019 0.00019
Si3 0.00045 -0.00810 -0.00136
Si4 -0.00085 0.00017 0.00069
Si5 0.00067 0.00068 0.00023
Cu1 0.00091 -0.00073 -0.00033
Cu2 -0.00033 -0.00068 -0.00112
Cu3 -0.00084 0.00078 -0.00053
Cu4 -0.00312 -0.08666 -0.00010
Cu5 -0.00115 -0.00028 -0.00007
Cu6 -0.00053 0.00081 -0.00072
Cu7 -0.00111 -0.00014 0.00211
Cu8 -0.00022 0.00010 0.00153
Cu9 0.00086 0.00021 -0.00115
Cu10 -0.00065 0.00009 0.00069
Ga1 0.00258 0.00064 0.00310
Sb1 0.00274 -0.00069 -0.00144
Sb2 -0.00001 0.00192 -0.00259
Sb3 -0.00325 -0.00044 0.00251
Sb4 -0.00214 0.00119 0.00053
Sb5 -0.00154 -0.00204 0.00090
Sb6 0.00389 0.08182 -0.00075
La1 0.00157 0.01183 -0.00090
La2 0.00180 -0.00006 -0.00045

Cu4 moved by -0.01412 0.00506 0.00001
Si1 0.00049 -0.00026 -0.00146
Si2 -0.00050 -0.00031 -0.00014
Si3 -0.04363 -0.00280 -0.03553
Si4 -0.00076 0.00020 0.00076
Si5 0.00067 0.00061 0.00046
Cu1 0.00105 -0.00070 -0.00040
Cu2 -0.00041 -0.00070 -0.00106
Cu3 -0.00082 0.00073 -0.00046
Cu4 0.08283 -0.02821 0.02033
Cu5 0.00389 -0.00004 -0.00007
Cu6 -0.00081 0.00070 -0.00048
Cu7 -0.00063 -0.00008 0.00178
Cu8 -0.00064 -0.00010 0.00101
Cu9 0.00067 0.00017 -0.00119
Cu10 -0.00111 -0.00012 0.00107
Ga1 0.00247 0.00055 0.00318
Sb1 0.00363 -0.00030 0.00144
Sb2 -0.00016 0.00165 -0.00235
Sb3 -0.00344 0.00005 0.00191
Sb4 -0.00283 0.00021 -0.00519
Sb5 -0.00157 -0.00182 0.00086
Sb6 -0.02630 0.02634 0.00905
La1 -0.01286 0.00451 0.00456
La2 0.00077 -0.00029 0.00190

Cu4 moved by 0.01412 -0.00506 -0.00001
Si1 0.00109 -0.00020 -0.00055
Si2 -0.00043 -0.00056 0.00054
Si3 0.04208 0.00287 0.03052
Si4 -0.00095 0.00040 0.00059
Si5 0.00064 0.00059 0.00009
Cu1 0.00087 -0.00068 -0.00029
Cu2 -0.00028 -0.00070 -0.00122
Cu3 -0.00081 0.00069 -0.00065
Cu4 -0.08427 0.02991 -0.01883
Cu5 -0.00608 0.00021 0.00013
Cu6 -0.00024 0.00049 -0.00107
Cu7 -0.00157 -0.00003 0.00242
Cu8 0.00017 -0.00039 0.00201
Cu9 0.00099 0.00010 -0.00103
Cu10 -0.00007 -0.00026 0.00034
Ga1 0.00285 0.00045 0.00300
Sb1 0.00170 0.00025 -0.00438
Sb2 0.00007 0.00131 -0.00291
Sb3 -0.00323 0.00078 0.00319
Sb4 -0.00155 -0.00087 0.00637
Sb5 -0.00164 -0.00166 0.00110
Sb6 0.03146 -0.02872 -0.01032
La1 0.01624 -0.00331 -0.00636
La2 0.00295 -0.00065 -0.00269

Cu4 moved by 0.00122 0.00000 -0.01495
Si1 0.00091 -0.00017 -0.00058
Si2 -0.00040 -0.00043 0.00078
Si3 -0.03400 0.00018 -0.02816
Si4 -0.00063 0.00030 -0.00021
Si5 0.00038 0.00059 -0.00005
Cu1 0.00090 -0.00068 -0.00029
Cu2 -0.00050 -0.00073 -0.00091
Cu3 -0.00080 0.00075 -0.00019
Cu4 0.01273 -0.00013 0.07474
Cu5 -0.00125 0.00009 -0.00078
Cu6 -0.00113 0.00060 -0.00270
Cu7 -0.00180 -0.00008 0.00133
Cu8 0.00003 -0.00026 0.00074
Cu9 0.00103 0.00016 -0.00086
Cu10 -0.00016 -0.00023 -0.00043
Ga1 0.00260 0.00048 0.00286
Sb1 0.00440 0.00000 -0.00304
Sb2 0.00001 0.00156 -0.00367
Sb3 -0.00267 0.00043 0.00297
Sb4 -0.00829 -0.00045 -0.03912
Sb5 -0.00189 -0.00183 0.00086
Sb6 0.01988 -0.00018 0.00383
La1 0.00691 0.00056 -0.00181
La2 0.00376 -0.00054 -0.00531

Cu4 moved by -0.00122 0.00000 0.01495
Si1 0.00067 -0.00028 -0.00143
Si2 -0.00052 -0.00044 -0.00036
Si3 0.03312 0.00016 0.02462
Si4 -0.00107 0.00030 0.00155
Si5 0.00093 0.00061 0.00061
Cu1 0.00103 -0.00071 -0.00040
Cu2 -0.00018 -0.00067 -0.00136
Cu3 -0.00083 0.00067 -0.00093
Cu4 -0.01442 -0.00031 -0.07867
Cu5 -0.00099 -0.00001 0.00074
Cu6 0.00008 0.00060 0.00116
Cu7 -0.00038 -0.00003 0.00285
Cu8 -0.00048 -0.00024 0.00221
Cu9 0.00064 0.00011 -0.00135
Cu10 -0.00105 -0.00016 0.00191
Ga1 0.00272 0.00052 0.00332
Sb1 0.00090 -0.00004 0.00011
Sb2 -0.00011 0.00139 -0.00159
Sb3 -0.00397 0.00041 0.00206
Sb4 0.00443 -0.00022 0.04380
Sb5 -0.00131 -0.00165 0.00110
Sb6 -0.01574 -0.00003 -0.00410
La1 -0.00351 0.00045 -0.00015
La2 0.00006 -0.00044 0.00430

Cu5 moved by 0.00000 -0.01500 0.00000
Si1 0.00081 -0.00034 -0.00097
Si2 -0.00050 -0.00033 0.00019
Si3 -0.00108 -0.08622 -0.00081
Si4 -0.00084 0.00027 0.00070
Si5 0.00063 0.00087 0.00023
Cu1 0.00097 -0.00046 -0.00034
Cu2 -0.00033 0.00082 -0.00115
Cu3 -0.00080 0.00067 -0.00056
Cu4 -0.00123 0.00010 -0.00040
Cu5 0.00031 0.08826 -0.00053
Cu6 -0.00060 -0.00613 -0.00096
Cu7 -0.00110 0.00010 0.00214
Cu8 -0.00025 -0.00025 0.00151
Cu9 0.00084 0.00023 -0.00111
Cu10 -0.00061 -0.00014 0.00070
Ga1 0.00261 0.00047 0.00306
Sb1 0.00271 0.00017 -0.00153
Sb2 -0.00003 0.00130 -0.00260
Sb3 -0.00336 0.00086 0.00255
Sb4 -0.00214 -0.00062 0.00066
Sb5 -0.00160 -0.00095 0.00095
Sb6 0.00191 0.00338 -0.00034
La1 0.00179 0.00121 -0.00097
La2 0.00189 -0.00328 -0.00042

Cu5 moved by 0.00000 0.01500 0.00000
Si1 0.00077 -0.00011 -0.00103
Si2 -0.00043 -0.00054 0.00022
Si3 -0.00156 0.08658 -0.00069
Si4 -0.00086 0.00033 0.00066
Si5 0.00067 0.00033 0.00032
Cu1 0.00095 -0.00093 -0.00036
Cu2 -0.00035 -0.00222 -0.00116
Cu3 -0.00084 0.00075 -0.00054
Cu4 -0.00119 -0.00054 -0.00049
Cu5 0.00088 -0.08821 -0.00034
Cu6 -0.00064 0.00734 -0.00130
Cu7 -0.00110 -0.00021 0.00207
Cu8 -0.00022 -0.00024 0.00153
Cu9 0.00083 0.00004 -0.00111
Cu10 -0.00058 -0.00025 0.00068
Ga1 0.00272 0.00053 0.00309
Sb1 0.00261 -0.00022 -0.00150
Sb2 -0.00007 0.00165 -0.00266
Sb3 -0.00343 -0.00002 0.00277
Sb4 -0.00218 -0.00006 0.00064
Sb5 -0.00158 -0.00253 0.00101
Sb6 0.00200 -0.00359 -0.00032
La1 0.00171 -0.00019 -0.00103
La2 0.00189 0.00230 -0.00045

Cu5 moved by -0.01412 0.00506 0.00001
Si1 0.00088 -0.00025 -0.00102
Si2 -0.00078 -0.00048 0.00016
Si3 -0.02013 0.03045 0.01460
Si4 -0.00063 0.00035 0.00077
Si5 0.00053 0.00061 0.00028
Cu1 0.00080 -0.00077 -0.00042
Cu2 -0.00001 -0.00119 -0.00120
Cu3 -0.00068 0.00070 -0.00059
Cu4 0.00371 -0.00037 -0.00025
Cu5 0.05381 -0.03110 -0.00576
Cu6 -0.00072 0.00300 -0.00464
Cu7 -0.00096 -0.00011 0.00223
Cu8 -0.00018 -0.00024 0.00142
Cu9 0.00057 0.00009 -0.00129
Cu10 -0.00031 -0.00022 0.00091
Ga1 0.00405 0.00042 0.00298
Sb1 0.00268 0.00001 -0.00051
Sb2 -0.00017 0.00160 -0.00246
Sb3 -0.00580 0.00033 0.00673
Sb4 -0.00283 -0.00033 0.00116
Sb5 -0.00141 -0.00199 0.00181
Sb6 -0.01648 -0.00128 -0.01426
La1 0.00086 0.00033 0.00065
La2 -0.01680 0.00046 -0.00130

Cu5 moved by 0.01412 -0.00506 -0.00001
Si1 0.00070 -0.00020 -0.00098
Si2 -0.00015 -0.00038 0.00024
Si3 0.02011 -0.02813 -0.01695
Si4 -0.00108 0.00025 0.00059
Si5 0.00078 0.00058 0.00027
Cu1 0.00111 -0.00061 -0.00027
Cu2 -0.00067 -0.00020 -0.00108
Cu3 -0.00095 0.00072 -0.00052
Cu4 -0.00628 -0.00014 -0.00078
Cu5 -0.05614 0.02902 0.00453
Cu6 -0.00033 -0.00164 0.00303
Cu7 -0.00124 0.00000 0.00198
Cu8 -0.00029 -0.00025 0.00161
Cu9 0.00110 0.00018 -0.00094
Cu10 -0.00087 -0.00017 0.00049
Ga1 0.00127 0.00059 0.00314
Sb1 0.00265 -0.00006 -0.00248
Sb2 0.00008 0.00135 -0.00281
Sb3 -0.00103 0.00052 -0.00157
Sb4 -0.00151 -0.00034 0.00016
Sb5 -0.00177 -0.00147 0.00014
Sb6 0.02168 0.00122 0.01466
La1 0.00263 0.00068 -0.00271
La2 0.02019 -0.00152 0.00026

Cu5 moved by 0.00122 0.00000 -0.01495
Si1 0.00044 -0.00019 -0.00111
Si2 -0.00009 -0.00045 0.00021
Si3 0.01533 0.00003 -0.00030
Si4 -0.00079 0.00028 0.00079
Si5 0.00034 0.00061 0.00065
Cu1 0.00108 -0.00069 -0.00049
Cu2 -0.00053 -0.00069 -0.00064
Cu3 -0.00102 0.00072 -0.00073
Cu4 -0.00178 -0.00020 -0.00126
Cu5 -0.01171 -0.00003 0.05719
Cu6 -0.00358 0.00080 -0.00258
Cu7 -0.00112 -0.00009 0.00194
Cu8 -0.00017 -0.00024 0.00094
Cu9 0.00086 0.00015 -0.00044
Cu10 -0.00039 -0.00022 0.00066
Ga1 0.00235 0.00051 0.00301
Sb1 0.00191 -0.00009 -0.00149
Sb2 0.00002 0.00151 -0.00242
Sb3 0.00821 0.00036 -0.03045
Sb4 -0.00178 -0.00023 0.00204
Sb5 -0.00164 -0.00177 -0.00109
Sb6 -0.01223 -0.00013 -0.01123
La1 0.00858 0.00049 -0.01196
La2 -0.00228 -0.00043 -0.00127

Cu5 moved by -0.00122 0.00000 0.01495
Si1 0.00115 -0.00026 -0.00089
Si2 -0.00085 -0.00042 0.00020
Si3 -0.01481 0.00031 -0.00333
Si4 -0.00092 0.00032 0.00057
Si5 0.00098 0.00059 -0.00009
Cu1 0.00083 -0.00069 -0.00022
Cu2 -0.00014 -0.00070 -0.00167
Cu3 -0.00061 0.00070 -0.00037
Cu4 -0.00072 -0.00025 0.00032
Cu5 0.00873 0.00010 -0.05442
Cu6 0.00227 0.00042 0.00073
Cu7 -0.00108 -0.00002 0.00226
Cu8 -0.00029 -0.00025 0.00208
Cu9 0.00081 0.00013 -0.00179
Cu10 -0.00079 -0.00018 0.00073
Ga1 0.00294 0.00049 0.00313
Sb1 0.00341 0.00004 -0.00153
Sb2 -0.00010 0.00144 -0.00286
Sb3 -0.01424 0.00048 0.03306
Sb4 -0.00255 -0.00044 -0.00071
Sb5 -0.00156 -0.00170 0.00306
Sb6 0.01684 -0.00008 0.01082
La1 -0.00533 0.00052 0.01043
La2 0.00604 -0.00055 0.00049

Cu6 moved by 0.00000 -0.01500 0.00000
Si1 0.00079 0.00004 -0.00094
Si2 -0.00051 -0.00043 0.00023
Si3 0.00021 0.00556 -0.00199
Si4 -0.00087 0.00032 0.00065
Si5 0.00072 0.00001 0.00023
Cu1 0.00094 -0.00077 -0.00033
Cu2 -0.00034 0.00481 -0.00109
Cu3 -0.00086 0.00064 -0.00057
Cu4 -0.00125 -0.00044 -0.00055
Cu5 -0.00094 -0.00670 0.00062
Cu6 -0.00228 0.08740 -0.00002
Cu7 -0.00109 -0.00025 0.00213
Cu8 -0.00021 -0.00031 0.00157
Cu9 0.00082 -0.00011 -0.00110
Cu10 -0.00060 -0.00020 0.00071
Ga1 0.00283 0.00169 0.00316
Sb1 0.00266 -0.00033 -0.00152
Sb2 -0.00003 -0.00104 -0.00264
Sb3 -0.00166 -0.07566 0.00132
Sb4 -0.00224 0.00000 0.00052
Sb5 -0.00159 -0.00082 0.00102
Sb6 0.00206 -0.00085 -0.00022
La1 0.00170 0.00005 -0.00098
La2 0.00173 -0.01261 -0.00021

Cu6 moved by 0.00000 0.01500 0.00000
Si1 0.00079 -0.00049 -0.00105
Si2 -0.00042 -0.00044 0.00018
Si3 0.00033 -0.00523 -0.00152
Si4 -0.00083 0.00029 0.00070
Si5 0.00059 0.00119 0.00030
Cu1 0.00096 -0.00062 -0.00034
Cu2 -0.00034 -0.00620 -0.00106
Cu3 -0.00077 0.00078 -0.00054
Cu4 -0.00132 -0.00001 -0.00055
Cu5 -0.00104 0.00677 0.00023
Cu6 -0.00191 -0.08618 -0.00020
Cu7 -0.00111 0.00014 0.00207
Cu8 -0.00027 -0.00018 0.00147
Cu9 0.00085 0.00038 -0.00114
Cu10 -0.00059 -0.00019 0.00068
Ga1 0.00280 -0.00069 0.00327
Sb1 0.00269 0.00029 -0.00149
Sb2 -0.00006 0.00398 -0.00266
Sb3 -0.00214 0.07650 0.00164
Sb4 -0.00212 -0.00067 0.00078
Sb5 -0.00160 -0.00266 0.00099
Sb6 0.00211 0.00063 -0.00031
La1 0.00173 0.00096 -0.00098
La2 0.00165 0.01164 -0.00048

Cu6 moved by -0.01412 0.00506 0.00001
Si1 0.00061 -0.00030 -0.00088
Si2 -0.00043 -0.00045 0.00025
Si3 -0.00325 -0.00166 0.01010
Si4 -0.00109 0.00036 0.00055
Si5 0.00077 0.00076 -0.00027
Cu1 0.00132 -0.00064 -0.00028
Cu2 0.00020 -0.00245 0.00614
Cu3 -0.00049 0.00073 -0.00062
Cu4 -0.00158 -0.00014 -0.00113
Cu5 -0.00129 0.00226 -0.00274
Cu6 0.08108 -0.02790 -0.00152
Cu7 -0.00096 0.00002 0.00232
Cu8 -0.00031 -0.00024 0.00179
Cu9 0.00080 0.00022 -0.00115
Cu10 -0.00056 -0.00016 0.00067
Ga1 -0.02589 0.00009 -0.03180
Sb1 0.00268 0.00007 -0.00164
Sb2 -0.00158 0.00213 -0.00116
Sb3 -0.02936 0.02512 0.01554
Sb4 -0.00284 -0.00043 0.00048
Sb5 -0.00232 -0.00192 0.00227
Sb6 0.00001 0.00015 0.00209
La1 0.00171 0.00065 -0.00106
La2 -0.01723 0.00374 0.00206

Cu6 moved by 0.01412 -0.00506 -0.00001
Si1 0.00097 -0.00016 -0.00111
Si2 -0.00049 -0.00043 0.00015
Si3 0.00388 0.00190 -0.01324
Si4 -0.00062 0.00025 0.00080
Si5 0.00054 0.00045 0.00081
Cu1 0.00059 -0.00075 -0.00042
Cu2 -0.00095 0.00111 -0.00842
Cu3 -0.00114 0.00069 -0.00049
Cu4 -0.00099 -0.00029 0.00006
Cu5 -0.00088 -0.00233 0.00295
Cu6 -0.08165 0.03108 0.00230
Cu7 -0.00124 -0.00013 0.00188
Cu8 -0.00016 -0.00026 0.00125
Cu9 0.00087 0.00005 -0.00107
Cu10 -0.00063 -0.00023 0.00072
Ga1 0.03014 0.00072 0.03628
Sb1 0.00266 -0.00012 -0.00138
Sb2 0.00152 0.00084 -0.00417
Sb3 0.02316 -0.02614 -0.01128
Sb4 -0.00150 -0.00024 0.00082
Sb5 -0.00090 -0.00157 -0.00031
Sb6 0.00412 -0.00037 -0.00253
La1 0.00175 0.00037 -0.00090
La2 0.02095 -0.00447 -0.00272

Cu6 moved by 0.00122 0.00000 -0.01495
Si1 0.00090 -0.00026 -0.00114
Si2 -0.00055 -0.00039 0.00040
Si3 0.01421 0.00010 -0.07817
Si4 -0.00090 0.00029 0.00067
Si5 0.00043 0.00062 0.00030
Cu1 -0.00013 -0.00069 -0.00141
Cu2 0.00434 -0.00077 -0.02032
Cu3 -0.00108 0.00068 -0.00025
Cu4 -0.00095 -0.00025 -0.00238
Cu5 -0.00499 0.00021 -0.00154
Cu6 -0.00857 0.00069 0.14735
Cu7 -0.00118 -0.00002 0.00196
Cu8 -0.00021 -0.00024 0.00172
Cu9 0.00042 0.00013 -0.00101
Cu10 -0.00075 -0.00021 0.00023
Ga1 -0.03163 0.00047 -0.02939
Sb1 0.00221 0.00007 -0.00249
Sb2 0.00150 0.00156 -0.00543
Sb3 0.01673 0.00033 -0.00284
Sb4 -0.00095 -0.00044 0.00015
Sb5 -0.00144 -0.00177 0.00016
Sb6 0.00298 -0.00014 -0.00214
La1 0.00166 0.00056 -0.00082
La2 0.00794 -0.00051 -0.00361

Cu6 moved by -0.00122 0.00000 0.01495
Si1 0.00067 -0.00019 -0.00087
Si2 -0.00037 -0.00048 0.00000
Si3 -0.01489 0.00025 0.08063
Si4 -0.00082 0.00032 0.00069
Si5 0.00089 0.00058 0.00024
Cu1 0.00203 -0.00069 0.00066
Cu2 -0.00457 -0.00063 0.01654
Cu3 -0.00056 0.00074 -0.00087
Cu4 -0.00160 -0.00020 0.00132
Cu5 0.00298 -0.00013 0.00193
Cu6 0.00941 0.00052 -0.15190
Cu7 -0.00103 -0.00009 0.00222
Cu8 -0.00027 -0.00025 0.00131
Cu9 0.00125 0.00014 -0.00122
Cu10 -0.00044 -0.00018 0.00115
Ga1 0.03528 0.00053 0.03436
Sb1 0.00314 -0.00011 -0.00051
Sb2 -0.00159 0.00140 0.00005
Sb3 -0.02308 0.00051 0.00820
Sb4 -0.00338 -0.00024 0.00117
Sb5 -0.00176 -0.00171 0.00164
Sb6 0.00116 -0.00007 0.00167
La1 0.00180 0.00045 -0.00112
La2 -0.00425 -0.00046 0.00268

Cu7 moved by 0.00000 -0.01500 0.00000
Si1 0.00225 -0.07552 0.00042
Si2 -0.00044 -0.00127 0.00018
Si3 0.00027 0.00002 -0.00147
Si4 -0.00076 -0.00074 0.00072
Si5 0.00061 0.00894 0.00011
Cu1 0.00101 -0.00106 -0.00033
Cu2 -0.00037 -0.00078 -0.00109
Cu3 -0.00082 0.00155 -0.00064
Cu4 -0.00128 -0.00013 -0.00057
Cu5 -0.00110 0.00020 0.00001
Cu6 -0.00052 0.00040 -0.00074
Cu7 -0.00153 0.10730 0.00082
Cu8 -0.00125 -0.03846 0.00140
Cu9 0.00080 -0.00025 -0.00105
Cu10 -0.00060 0.00108 0.00073
Ga1 0.00267 0.00075 0.00307
Sb1 0.00247 0.00013 -0.00153
Sb2 0.00001 0.00074 -0.00266
Sb3 -0.00332 0.00038 0.00254
Sb4 -0.00213 -0.00107 0.00078
Sb5 -0.00165 -0.00151 0.00094
Sb6 0.00208 0.00005 -0.00026
La1 0.00176 0.00004 -0.00096
La2 0.00186 -0.00077 -0.00043

Cu7 moved by 0.00000 0.01500 0.00000
Si1 0.00185 0.07504 0.00008
Si2 -0.00051 0.00040 0.00024
Si3 0.00023 0.00032 -0.00160
Si4 -0.00085 0.00135 0.00064
Si5 0.00068 -0.00775 0.00021
Cu1 0.00094 -0.00032 -0.00036
Cu2 -0.00032 -0.00061 -0.00119
Cu3 -0.00079 -0.00013 -0.00049
Cu4 -0.00128 -0.00031 -0.00051
Cu5 -0.00109 -0.00012 0.00008
Cu6 -0.00054 0.00079 -0.00081
Cu7 -0.00116 -0.10738 0.00108
Cu8 -0.00126 0.03797 0.00137
Cu9 0.00083 0.00052 -0.00111
Cu10 -0.00054 -0.00147 0.00074
Ga1 0.00264 0.00025 0.00311
Sb1 0.00276 -0.00017 -0.00137
Sb2 -0.00012 0.00221 -0.00259
Sb3 -0.00333 0.00046 0.00260
Sb4 -0.00219 0.00040 0.00057
Sb5 -0.00156 -0.00197 0.00099
Sb6 0.00207 -0.00026 -0.00031
La1 0.00171 0.00098 -0.00101
La2 0.00184 -0.00020 -0.00039

Cu7 moved by -0.01412 0.00506 0.00001
Si1 -0.01280 0.02466 -0.00865
Si2 -0.01537 -0.00018 0.00628
Si3 0.00013 0.00024 -0.00150
Si4 -0.00670 0.00061 0.00275
Si5 -0.00510 -0.00224 -0.00799
Cu1 0.00079 -0.00058 -0.00083
Cu2 -0.00030 -0.00072 -0.00085
Cu3 -0.00075 0.00042 -0.00149
Cu4 -0.00081 -0.00024 -0.00115
Cu5 -0.00096 -0.00001 0.00005
Cu6 -0.00039 0.00068 -0.00084
Cu7 0.08242 -0.03632 0.01197
Cu8 -0.01621 0.01329 -0.00110
Cu9 0.00125 0.00028 0.00002
Cu10 -0.01255 -0.00064 -0.01135
Ga1 0.00272 0.00046 0.00312
Sb1 -0.01063 0.00003 0.01346
Sb2 -0.00050 0.00173 -0.00238
Sb3 -0.00351 0.00041 0.00301
Sb4 -0.00534 -0.00017 -0.00030
Sb5 -0.00096 -0.00177 0.00055
Sb6 0.00205 -0.00015 -0.00029
La1 0.00159 0.00064 -0.00185
La2 0.00194 -0.00041 -0.00063

Cu7 moved by 0.01412 -0.00506 -0.00001
Si1 0.01467 -0.02663 0.00723
Si2 0.01311 -0.00081 -0.00540
Si3 0.00037 0.00010 -0.00156
Si4 0.00512 -0.00001 -0.00131
Si5 0.00640 0.00351 0.00882
Cu1 0.00115 -0.00081 0.00013
Cu2 -0.00038 -0.00068 -0.00143
Cu3 -0.00088 0.00100 0.00041
Cu4 -0.00175 -0.00020 0.00010
Cu5 -0.00124 0.00009 0.00004
Cu6 -0.00068 0.00053 -0.00070
Cu7 -0.08325 0.03653 -0.00729
Cu8 0.01519 -0.01249 0.00403
Cu9 0.00040 -0.00003 -0.00222
Cu10 0.01074 0.00018 0.01202
Ga1 0.00258 0.00054 0.00306
Sb1 0.01673 0.00002 -0.01759
Sb2 0.00040 0.00123 -0.00288
Sb3 -0.00315 0.00043 0.00210
Sb4 0.00095 -0.00050 0.00165
Sb5 -0.00225 -0.00172 0.00138
Sb6 0.00209 -0.00006 -0.00028
La1 0.00190 0.00037 -0.00014
La2 0.00177 -0.00056 -0.00017

Cu7 moved by 0.00122 0.00000 -0.01495
Si1 -0.01321 -0.00015 -0.00834
Si2 0.00629 -0.00041 -0.00364
Si3 0.00004 0.00017 -0.00126
Si4 0.00398 0.00024 -0.00159
Si5 -0.00689 0.00057 -0.02393
Cu1 0.00164 -0.00070 0.00055
Cu2 -0.00012 -0.00073 -0.00115
Cu3 -0.00178 0.00072 0.00015
Cu4 -0.00166 -0.00024 -0.00127
Cu5 -0.00097 0.00008 -0.00010
Cu6 -0.00030 0.00063 -0.00087
Cu7 0.00099 -0.00016 0.07149
Cu8 0.00002 -0.00026 0.00358
Cu9 -0.00103 0.00017 -0.00509
Cu10 -0.00981 -0.00021 -0.00596
Ga1 0.00257 0.00051 0.00281
Sb1 0.01837 -0.00005 -0.02264
Sb2 -0.00048 0.00144 -0.00312
Sb3 -0.00285 0.00049 0.00321
Sb4 0.00279 -0.00025 -0.00039
Sb5 -0.00229 -0.00165 -0.00045
Sb6 0.00177 -0.00010 -0.00002
La1 0.00126 0.00041 -0.00204
La2 0.00168 -0.00051 0.00003

Cu7 moved by -0.00122 0.00000 0.01495
Si1 0.01493 -0.00030 0.00621
Si2 -0.00758 -0.00046 0.00400
Si3 0.00045 0.00017 -0.00179
Si4 -0.00569 0.00036 0.00302
Si5 0.00918 0.00063 0.02648
Cu1 0.00032 -0.00069 -0.00127
Cu2 -0.00055 -0.00066 -0.00113
Cu3 0.00020 0.00070 -0.00138
Cu4 -0.00089 -0.00020 0.00019
Cu5 -0.00124 0.00001 0.00019
Cu6 -0.00076 0.00057 -0.00066
Cu7 -0.00506 0.00005 -0.06808
Cu8 -0.00032 -0.00023 -0.00042
Cu9 0.00268 0.00011 0.00296
Cu10 0.00810 -0.00019 0.00713
Ga1 0.00275 0.00049 0.00337
Sb1 -0.01165 0.00001 0.01865
Sb2 0.00038 0.00151 -0.00209
Sb3 -0.00381 0.00035 0.00192
Sb4 -0.00711 -0.00042 0.00178
Sb5 -0.00095 -0.00182 0.00233
Sb6 0.00238 -0.00011 -0.00055
La1 0.00221 0.00060 0.00000
La2 0.00203 -0.00046 -0.00086

Cu8 moved by 0.00000 -0.01500 0.00000
Si1 0.00089 -0.00146 -0.00100
Si2 -0.00158 -0.05127 0.00123
Si3 0.00017 0.00015 -0.00155
Si4 -0.00090 0.00851 0.00056
Si5 0.00060 0.00082 0.00027
Cu1 0.00096 -0.00096 -0.00037
Cu2 -0.00035 -0.00088 -0.00113
Cu3 -0.00075 -0.00015 -0.00054
Cu4 -0.00125 -0.00057 -0.00053
Cu5 -0.00109 0.00004 0.00005
Cu6 -0.00054 0.00054 -0.00077
Cu7 -0.00012 -0.03827 0.00219
Cu8 0.00016 0.11063 0.00135
Cu9 0.00085 0.00029 -0.00110
Cu10 -0.00082 -0.03279 -0.00021
Ga1 0.00264 0.00050 0.00305
Sb1 0.00259 0.00311 -0.00148
Sb2 -0.00006 0.00151 -0.00261
Sb3 -0.00333 0.00032 0.00249
Sb4 -0.00221 0.00228 0.00075
Sb5 -0.00155 -0.00123 0.00090
Sb6 0.00212 -0.00059 -0.00033
La1 0.00177 -0.00023 -0.00097
La2 0.00182 -0.00029 -0.00027

Cu8 moved by 0.00000 0.01500 0.00000
Si1 0.00074 0.00100 -0.00102
Si2 -0.00134 0.05039 0.00100
Si3 0.00032 0.00020 -0.00152
Si4 -0.00084 -0.00791 0.00053
Si5 0.00073 0.00038 0.00037
Cu1 0.00097 -0.00043 -0.00031
Cu2 -0.00033 -0.00051 -0.00115
Cu3 -0.00083 0.00158 -0.00049
Cu4 -0.00130 0.00013 -0.00051
Cu5 -0.00110 0.00004 0.00005
Cu6 -0.00052 0.00066 -0.00078
Cu7 -0.00006 0.03816 0.00221
Cu8 -0.00019 -0.11111 0.00148
Cu9 0.00082 -0.00001 -0.00113
Cu10 -0.00092 0.03239 -0.00006
Ga1 0.00267 0.00051 0.00312
Sb1 0.00284 -0.00315 -0.00157
Sb2 -0.00005 0.00144 -0.00265
Sb3 -0.00334 0.00052 0.00264
Sb4 -0.00222 -0.00295 0.00058
Sb5 -0.00167 -0.00225 0.00102
Sb6 0.00204 0.00037 -0.00025
La1 0.00168 0.00124 -0.00101
La2 0.00189 -0.00068 -0.00054

Cu8 moved by -0.01412 0.00506 0.00001
Si1 -0.01046 0.00024 -0.00851
Si2 -0.01096 0.01719 0.01027
Si3 -0.00002 0.00022 -0.00162
Si4 -0.00553 -0.00248 0.00798
Si5 -0.00212 0.00049 -0.00161
Cu1 0.00085 -0.00060 -0.00027
Cu2 -0.00042 -0.00067 -0.00131
Cu3 -0.00073 0.00101 -0.00240
Cu4 -0.00169 -0.00012 -0.00031
Cu5 -0.00105 0.00002 0.00011
Cu6 -0.00059 0.00065 -0.00075
Cu7 -0.01652 0.01222 0.00102
Cu8 0.05628 -0.03766 0.00213
Cu9 0.00045 0.00009 -0.00134
Cu10 0.00124 0.01099 -0.00699
Ga1 0.00280 0.00046 0.00273
Sb1 -0.00823 -0.00113 -0.00200
Sb2 0.00000 0.00157 -0.00276
Sb3 -0.00390 0.00045 0.00265
Sb4 -0.00330 -0.00127 0.00360
Sb5 -0.00165 -0.00196 0.00163
Sb6 0.00162 -0.00001 0.00052
La1 0.00195 0.00081 -0.00229
La2 0.00199 -0.00051 -0.00050

Cu8 moved by 0.01412 -0.00506 -0.00001
Si1 0.01334 -0.00059 0.00719
Si2 0.00967 -0.01692 -0.00933
Si3 0.00051 0.00013 -0.00145
Si4 0.00373 0.00302 -0.00649
Si5 0.00339 0.00072 0.00227
Cu1 0.00106 -0.00079 -0.00042
Cu2 -0.00027 -0.00073 -0.00097
Cu3 -0.00086 0.00042 0.00127
Cu4 -0.00086 -0.00033 -0.00073
Cu5 -0.00115 0.00006 -0.00001
Cu6 -0.00047 0.00055 -0.00080
Cu7 0.01486 -0.01362 0.00326
Cu8 -0.05755 0.03689 0.00000
Cu9 0.00120 0.00018 -0.00088
Cu10 -0.00237 -0.01100 0.00828
Ga1 0.00251 0.00054 0.00343
Sb1 0.01309 0.00105 -0.00151
Sb2 -0.00010 0.00139 -0.00249
Sb3 -0.00277 0.00039 0.00248
Sb4 -0.00117 0.00059 -0.00228
Sb5 -0.00156 -0.00152 0.00030
Sb6 0.00252 -0.00020 -0.00109
La1 0.00152 0.00021 0.00026
La2 0.00172 -0.00046 -0.00031

Cu8 moved by 0.00122 0.00000 -0.01495
Si1 -0.00372 -0.00024 -0.00719
Si2 0.01234 -0.00040 -0.00452
Si3 0.00023 0.00019 -0.00077
Si4 0.00417 0.00035 -0.02450
Si5 -0.00351 0.00053 -0.00131
Cu1 0.00048 -0.00071 -0.00094
Cu2 0.00018 -0.00072 -0.00126
Cu3 0.00055 0.00074 -0.00409
Cu4 -0.00177 -0.00023 -0.00128
Cu5 -0.00121 0.00003 -0.00053
Cu6 -0.00022 0.00065 -0.00055
Cu7 -0.00256 -0.00005 0.00396
Cu8 -0.00337 -0.00032 0.07922
Cu9 0.00054 0.00017 -0.00335
Cu10 -0.00675 -0.00025 -0.01019
Ga1 0.00213 0.00051 0.00271
Sb1 -0.00284 -0.00005 -0.00310
Sb2 -0.00120 0.00148 -0.00231
Sb3 -0.00307 0.00045 0.00303
Sb4 0.00524 -0.00028 -0.01691
Sb5 -0.00001 -0.00166 -0.00129
Sb6 0.00294 -0.00011 -0.00075
La1 0.00000 0.00046 -0.00395
La2 0.00144 -0.00052 -0.00013

Cu8 moved by -0.00122 0.00000 0.01495
Si1 0.00562 -0.00021 0.00517
Si2 -0.01364 -0.00047 0.00487
Si3 0.00025 0.00015 -0.00230
Si4 -0.00690 0.00025 0.02794
Si5 0.00493 0.00067 0.00198
Cu1 0.00141 -0.00067 0.00026
Cu2 -0.00086 -0.00067 -0.00102
Cu3 -0.00215 0.00068 0.00308
Cu4 -0.00077 -0.00021 0.00031
Cu5 -0.00099 0.00005 0.00063
Cu6 -0.00084 0.00055 -0.00100
Cu7 0.00014 -0.00006 0.00020
Cu8 0.00426 -0.00017 -0.07635
Cu9 0.00110 0.00011 0.00112
Cu10 0.00523 -0.00015 0.01131
Ga1 0.00319 0.00049 0.00346
Sb1 0.00793 0.00000 -0.00013
Sb2 0.00110 0.00148 -0.00291
Sb3 -0.00361 0.00039 0.00208
Sb4 -0.00917 -0.00039 0.01664
Sb5 -0.00317 -0.00182 0.00321
Sb6 0.00124 -0.00010 0.00014
La1 0.00343 0.00056 0.00197
La2 0.00228 -0.00046 -0.00068

Cu9 moved by 0.00000 -0.01500 0.00000
Si1 0.00082 0.00713 -0.00101
Si2 -0.00044 -0.00073 0.00013
Si3 0.00023 0.00019 -0.00156
Si4 -0.00092 -0.00114 0.00072
Si5 0.00170 -0.05068 -0.00066
Cu1 0.00124 -0.02873 0.00062
Cu2 -0.00034 -0.00091 -0.00112
Cu3 -0.00163 -0.03969 -0.00063
Cu4 -0.00126 -0.00029 -0.00051
Cu5 -0.00112 0.00014 0.00006
Cu6 -0.00053 0.00036 -0.00078
Cu7 -0.00110 -0.00044 0.00209
Cu8 -0.00023 -0.00010 0.00156
Cu9 0.00040 0.11126 -0.00098
Cu10 -0.00061 -0.00033 0.00068
Ga1 0.00271 0.00126 0.00314
Sb1 0.00271 0.00004 -0.00141
Sb2 -0.00007 0.00282 -0.00277
Sb3 -0.00336 -0.00021 0.00259
Sb4 -0.00218 -0.00030 0.00063
Sb5 -0.00165 0.00061 0.00095
Sb6 0.00208 -0.00012 -0.00029
La1 0.00171 0.00023 -0.00105
La2 0.00183 -0.00036 -0.00041

Cu9 moved by 0.00000 0.01500 0.00000
Si1 0.00078 -0.00758 -0.00079
Si2 -0.00048 -0.00014 0.00022
Si3 0.00027 0.00015 -0.00150
Si4 -0.00079 0.00174 0.00067
Si5 0.00152 0.05187 -0.00059
Cu1 0.00115 0.02734 0.00024
Cu2 -0.00034 -0.00048 -0.00111
Cu3 -0.00210 0.04112 -0.00071
Cu4 -0.00129 -0.00015 -0.00056
Cu5 -0.00109 -0.00005 0.00004
Cu6 -0.00054 0.00084 -0.00076
Cu7 -0.00115 0.00033 0.00203
Cu8 -0.00025 -0.00040 0.00150
Cu9 0.00103 -0.11098 -0.00086
Cu10 -0.00059 -0.00006 0.00068
Ga1 0.00259 -0.00026 0.00309
Sb1 0.00265 -0.00009 -0.00154
Sb2 0.00006 0.00013 -0.00255
Sb3 -0.00331 0.00105 0.00252
Sb4 -0.00215 -0.00037 0.00069
Sb5 -0.00166 -0.00409 0.00094
Sb6 0.00205 -0.00009 -0.00027
La1 0.00175 0.00079 -0.00093
La2 0.00187 -0.00061 -0.00044

Cu9 moved by -0.01412 0.00506 0.00001
Si1 -0.00436 -0.00268 0.00505
Si2 -0.00372 -0.00034 -0.00141
Si3 0.00022 0.00016 -0.00138
Si4 -0.01290 0.00067 -0.00707
Si5 -0.01033 0.01747 0.01021
Cu1 0.00361 0.00867 -0.00679
Cu2 0.00052 -0.00063 -0.00153
Cu3 -0.01708 0.01528 -0.00243
Cu4 -0.00145 -0.00022 -0.00037
Cu5 -0.00136 0.00001 0.00005
Cu6 -0.00057 0.00067 -0.00116
Cu7 -0.00071 0.00006 0.00038
Cu8 -0.00061 -0.00028 0.00121
Cu9 0.07017 -0.03761 0.00004
Cu10 -0.00064 -0.00014 0.00086
Ga1 0.00318 0.00022 0.00262
Sb1 0.00198 -0.00010 -0.00017
Sb2 -0.00399 0.00104 0.00414
Sb3 -0.00413 0.00068 0.00216
Sb4 -0.00179 -0.00032 -0.00024
Sb5 -0.02114 -0.00266 -0.00267
Sb6 0.00204 -0.00007 -0.00004
La1 0.00178 0.00063 -0.00129
La2 0.00127 -0.00051 -0.00018

Cu9 moved by 0.01412 -0.00506 -0.00001
Si1 0.00604 0.00229 -0.00719
Si2 0.00282 -0.00054 0.00170
Si3 0.00028 0.00018 -0.00168
Si4 0.00996 -0.00019 0.00779
Si5 0.01198 -0.01742 -0.01019
Cu1 -0.00174 -0.01038 0.00619
Cu2 -0.00124 -0.00078 -0.00070
Cu3 0.01490 -0.01251 0.00124
Cu4 -0.00110 -0.00022 -0.00069
Cu5 -0.00084 0.00007 0.00005
Cu6 -0.00050 0.00053 -0.00038
Cu7 -0.00153 -0.00018 0.00383
Cu8 0.00014 -0.00021 0.00182
Cu9 -0.06815 0.03803 -0.00179
Cu10 -0.00054 -0.00025 0.00051
Ga1 0.00213 0.00077 0.00358
Sb1 0.00338 0.00005 -0.00280
Sb2 0.00393 0.00189 -0.00929
Sb3 -0.00253 0.00017 0.00295
Sb4 -0.00254 -0.00035 0.00154
Sb5 0.01893 -0.00075 0.00539
Sb6 0.00210 -0.00015 -0.00053
La1 0.00169 0.00039 -0.00070
La2 0.00244 -0.00046 -0.00066

Cu9 moved by 0.00122 0.00000 -0.01495
Si1 0.00656 -0.00025 -0.02608
Si2 -0.00568 -0.00041 -0.00184
Si3 0.00039 0.00012 -0.00208
Si4 -0.00568 0.00034 -0.00611
Si5 0.01433 0.00040 -0.00450
Cu1 -0.00536 -0.00052 -0.01051
Cu2 -0.00106 -0.00068 -0.00081
Cu3 -0.00175 0.00069 0.00244
Cu4 -0.00133 -0.00018 -0.00031
Cu5 -0.00127 0.00004 0.00071
Cu6 -0.00056 0.00062 -0.00063
Cu7 0.00004 -0.00002 -0.00174
Cu8 -0.00043 -0.00023 -0.00070
Cu9 -0.00475 0.00011 0.08137
Cu10 -0.00088 -0.00024 0.00037
Ga1 0.00132 0.00058 0.00370
Sb1 0.00582 -0.00003 -0.00235
Sb2 0.01133 0.00137 -0.02408
Sb3 -0.00273 0.00036 0.00116
Sb4 -0.00353 -0.00028 0.00007
Sb5 -0.01018 -0.00168 -0.00447
Sb6 0.00225 -0.00007 -0.00047
La1 0.00159 0.00045 -0.00144
La2 0.00155 -0.00049 -0.00169

Cu9 moved by -0.00122 0.00000 0.01495
Si1 -0.00404 -0.00020 0.02213
Si2 0.00461 -0.00046 0.00215
Si3 0.00011 0.00022 -0.00097
Si4 0.00366 0.00026 0.00750
Si5 -0.01265 0.00080 0.00521
Cu1 0.00759 -0.00087 0.01013
Cu2 0.00041 -0.00072 -0.00142
Cu3 0.00035 0.00073 -0.00351
Cu4 -0.00122 -0.00026 -0.00076
Cu5 -0.00094 0.00004 -0.00061
Cu6 -0.00051 0.00058 -0.00091
Cu7 -0.00228 -0.00009 0.00582
Cu8 -0.00002 -0.00026 0.00376
Cu9 0.00530 0.00017 -0.08424
Cu10 -0.00028 -0.00015 0.00100
Ga1 0.00398 0.00042 0.00255
Sb1 -0.00045 -0.00002 -0.00057
Sb2 -0.01216 0.00159 0.02069
Sb3 -0.00397 0.00048 0.00398
Sb4 -0.00078 -0.00040 0.00120
Sb5 0.00738 -0.00179 0.00667
Sb6 0.00187 -0.00014 -0.00009
La1 0.00187 0.00056 -0.00053
La2 0.00215 -0.00048 0.00081

Cu10 moved by 0.00000 -0.01500 0.00000
Si1 0.00077 -0.00165 -0.00107
Si2 -0.00040 0.00172 0.00009
Si3 0.00025 -0.00027 -0.00152
Si4 -0.00085 -0.00043 0.00072
Si5 0.00064 0.00030 0.00035
Cu1 0.00094 -0.00095 -0.00033
Cu2 -0.00033 -0.00085 -0.00115
Cu3 -0.00082 0.00020 -0.00054
Cu4 -0.00130 -0.00051 -0.00056
Cu5 -0.00111 0.00009 0.00002
Cu6 -0.00050 0.00059 -0.00079
Cu7 -0.00114 0.00122 0.00205
Cu8 0.00008 -0.03284 0.00235
Cu9 0.00085 0.00000 -0.00115
Cu10 -0.00112 0.10569 0.00111
Ga1 0.00267 0.00032 0.00308
Sb1 0.00207 -0.02703 -0.00160
Sb2 -0.00006 0.00134 -0.00260
Sb3 -0.00332 0.00043 0.00262
Sb4 -0.00131 -0.04516 -0.00033
Sb5 -0.00164 -0.00148 0.00089
Sb6 0.00209 -0.00082 -0.00031
La1 0.00173 0.00053 -0.00093
La2 0.00182 -0.00045 -0.00040

Cu10 moved by 0.00000 0.01500 0.00000
Si1 0.00084 0.00120 -0.00099
Si2 -0.00048 -0.00259 0.00011
Si3 0.00025 0.00062 -0.00153
Si4 -0.00087 0.00103 0.00068
Si5 0.00068 0.00090 0.00022
Cu1 0.00098 -0.00043 -0.00037
Cu2 -0.00036 -0.00054 -0.00113
Cu3 -0.00081 0.00122 -0.00055
Cu4 -0.00124 0.00006 -0.00049
Cu5 -0.00109 -0.00001 0.00006
Cu6 -0.00057 0.00061 -0.00076
Cu7 -0.00117 -0.00133 0.00208
Cu8 0.00009 0.03235 0.00244
Cu9 0.00083 0.00027 -0.00106
Cu10 -0.00057 -0.10609 0.00083
Ga1 0.00265 0.00068 0.00311
Sb1 0.00160 0.02700 -0.00167
Sb2 -0.00004 0.00161 -0.00267
Sb3 -0.00334 0.00041 0.00250
Sb4 -0.00146 0.04448 -0.00018
Sb5 -0.00157 -0.00200 0.00105
Sb6 0.00207 0.00061 -0.00025
La1 0.00169 0.00048 -0.00103
La2 0.00190 -0.00052 -0.00042

Cu10 moved by -0.01412 0.00506 0.00001
Si1 -0.00179 0.00028 0.00069
Si2 -0.00260 -0.00118 0.00830
Si3 0.00010 0.00031 -0.00222
Si4 -0.00176 0.00049 0.00021
Si5 0.00038 0.00072 0.00053
Cu1 0.00089 -0.00061 0.00002
Cu2 -0.00046 -0.00063 -0.00105
Cu3 -0.00087 0.00088 -0.00021
Cu4 -0.00177 -0.00008 -0.00013
Cu5 -0.00082 0.00001 0.00026
Cu6 -0.00051 0.00059 -0.00091
Cu7 -0.01248 -0.00049 -0.00697
Cu8 0.00156 0.01062 -0.00392
Cu9 0.00077 0.00017 -0.00139
Cu10 0.05615 -0.03606 0.00020
Ga1 0.00255 0.00058 0.00301
Sb1 -0.01863 0.00995 -0.00383
Sb2 0.00004 0.00155 -0.00257
Sb3 -0.00295 0.00031 0.00234
Sb4 -0.01708 0.01430 0.01469
Sb5 -0.00238 -0.00191 0.00073
Sb6 0.00120 0.00015 -0.00010
La1 -0.00106 0.00052 -0.00754
La2 0.00150 -0.00047 -0.00016

Cu10 moved by 0.01412 -0.00506 -0.00001
Si1 0.00336 -0.00076 -0.00267
Si2 0.00183 0.00028 -0.00786
Si3 0.00039 0.00003 -0.00084
Si4 0.00006 0.00011 0.00114
Si5 0.00095 0.00048 0.00003
Cu1 0.00104 -0.00078 -0.00072
Cu2 -0.00023 -0.00077 -0.00123
Cu3 -0.00076 0.00054 -0.00091
Cu4 -0.00077 -0.00036 -0.00091
Cu5 -0.00137 0.00008 -0.00017
Cu6 -0.00056 0.00060 -0.00063
Cu7 0.01083 0.00042 0.01184
Cu8 -0.00209 -0.01147 0.00706
Cu9 0.00089 0.00010 -0.00084
Cu10 -0.05690 0.03597 0.00129
Ga1 0.00276 0.00042 0.00317
Sb1 0.02270 -0.00895 0.00062
Sb2 -0.00014 0.00140 -0.00268
Sb3 -0.00372 0.00054 0.00279
Sb4 0.01285 -0.01592 -0.01393
Sb5 -0.00080 -0.00157 0.00122
Sb6 0.00296 -0.00037 -0.00045
La1 0.00450 0.00047 0.00535
La2 0.00222 -0.00051 -0.00066

Cu10 moved by 0.00122 0.00000 -0.01495
Si1 0.00057 -0.00021 -0.00385
Si2 0.01365 -0.00039 -0.03896
Si3 0.00059 0.00015 -0.00159
Si4 -0.00014 0.00029 -0.00096
Si5 -0.00006 0.00064 0.00008
Cu1 0.00135 -0.00070 -0.00107
Cu2 -0.00035 -0.00073 -0.00096
Cu3 -0.00128 0.00072 0.00073
Cu4 -0.00083 -0.00020 -0.00174
Cu5 -0.00090 0.00005 0.00000
Cu6 -0.00056 0.00061 -0.00122
Cu7 -0.01226 -0.00005 -0.00449
Cu8 -0.00836 -0.00032 -0.00925
Cu9 0.00102 0.00014 -0.00139
Cu10 -0.00627 -0.00003 0.10004
Ga1 0.00259 0.00052 0.00322
Sb1 0.00328 -0.00007 -0.00018
Sb2 -0.00038 0.00153 -0.00334
Sb3 -0.00323 0.00043 0.00219
Sb4 0.01542 -0.00050 -0.02138
Sb5 -0.00147 -0.00177 0.00209
Sb6 0.00162 -0.00009 -0.00231
La1 -0.00576 0.00054 -0.01629
La2 0.00178 -0.00052 0.00062

Cu10 moved by -0.00122 0.00000 0.01495
Si1 0.00100 -0.00024 0.00186
Si2 -0.01526 -0.00048 0.04291
Si3 -0.00009 0.00020 -0.00146
Si4 -0.00160 0.00031 0.00241
Si5 0.00142 0.00056 0.00047
Cu1 0.00057 -0.00069 0.00037
Cu2 -0.00033 -0.00066 -0.00132
Cu3 -0.00036 0.00070 -0.00185
Cu4 -0.00170 -0.00024 0.00060
Cu5 -0.00129 0.00003 0.00008
Cu6 -0.00051 0.00059 -0.00032
Cu7 0.01047 -0.00006 0.00899
Cu8 0.00819 -0.00017 0.01262
Cu9 0.00064 0.00013 -0.00084
Cu10 0.00449 -0.00035 -0.10180
Ga1 0.00271 0.00048 0.00297
Sb1 0.00220 0.00003 -0.00284
Sb2 0.00027 0.00142 -0.00193
Sb3 -0.00343 0.00041 0.00292
Sb4 -0.01905 -0.00018 0.02219
Sb5 -0.00170 -0.00171 -0.00013
Sb6 0.00252 -0.00012 0.00174
La1 0.00892 0.00048 0.01381
La2 0.00194 -0.00045 -0.00145

Ga1 moved by 0.00000 -0.01500 0.00000
Si1 0.00078 -0.00097 -0.00116
Si2 -0.00044 -0.00031 0.00020
Si3 0.00031 -0.00035 -0.00157
Si4 -0.00081 -0.00003 0.00072
Si5 0.00064 0.00075 0.00031
Cu1 0.00083 0.00587 -0.00021
Cu2 -0.00057 0.00190 -0.00122
Cu3 -0.00079 -0.00057 -0.00061
Cu4 -0.00127 -0.00037 -0.00055
Cu5 -0.00120 0.00001 0.00005
Cu6 -0.00064 0.00179 -0.00098
Cu7 -0.00105 0.00019 0.00212
Cu8 -0.00028 -0.00025 0.00153
Cu9 0.00082 0.00090 -0.00106
Cu10 -0.00058 -0.00038 0.00071
Ga1 0.00377 0.06911 0.00397
Sb1 0.00265 -0.00019 -0.00142
Sb2 -0.00068 -0.05505 -0.00406
Sb3 -0.00324 0.00100 0.00275
Sb4 -0.00212 -0.00036 0.00063
Sb5 -0.00169 -0.00424 0.00103
Sb6 0.00211 -0.00004 -0.00024
La1 0.00166 0.00061 -0.00106
La2 0.00180 -0.01903 0.00011

Ga1 moved by 0.00000 0.01500 0.00000
Si1 0.00080 0.00052 -0.00086
Si2 -0.00049 -0.00056 0.00018
Si3 0.00016 0.00070 -0.00155
Si4 -0.00088 0.00063 0.00064
Si5 0.00066 0.00044 0.00031
Cu1 0.00093 -0.00725 -0.00020
Cu2 -0.00045 -0.00330 -0.00096
Cu3 -0.00086 0.00199 -0.00050
Cu4 -0.00128 -0.00008 -0.00051
Cu5 -0.00099 0.00007 0.00006
Cu6 -0.00081 -0.00059 -0.00090
Cu7 -0.00115 -0.00030 0.00210
Cu8 -0.00019 -0.00024 0.00152
Cu9 0.00086 -0.00063 -0.00122
Cu10 -0.00062 -0.00002 0.00067
Ga1 0.00401 -0.06812 0.00410
Sb1 0.00271 0.00014 -0.00157
Sb2 -0.00089 0.05801 -0.00379
Sb3 -0.00329 -0.00016 0.00230
Sb4 -0.00223 -0.00031 0.00066
Sb5 -0.00148 0.00075 0.00088
Sb6 0.00205 -0.00017 -0.00033
La1 0.00180 0.00041 -0.00091
La2 0.00164 0.01806 -0.00012

Ga1 moved by -0.01412 0.00506 0.00001
Si1 0.00054 -0.00002 -0.00170
Si2 -0.00058 -0.00051 0.00060
Si3 0.00018 0.00035 -0.00369
Si4 -0.00092 0.00046 0.00115
Si5 -0.00055 0.00052 0.00033
Cu1 0.00438 -0.00289 -0.00145
Cu2 -0.03558 -0.00144 0.00950
Cu3 -0.00079 0.00113 -0.00128
Cu4 -0.00144 -0.00010 -0.00060
Cu5 0.00032 0.00000 -0.00010
Cu6 -0.02814 0.00033 -0.03382
Cu7 -0.00104 -0.00013 0.00202
Cu8 -0.00008 -0.00026 0.00104
Cu9 0.00138 -0.00007 -0.00234
Cu10 -0.00071 -0.00013 0.00062
Ga1 0.10098 -0.02358 0.03986
Sb1 0.00252 -0.00001 -0.00156
Sb2 -0.01015 0.02127 -0.02338
Sb3 -0.02751 0.00033 0.00071
Sb4 -0.00188 -0.00032 0.00065
Sb5 -0.00775 -0.00109 0.00483
Sb6 0.00216 -0.00012 -0.00011
La1 0.00129 0.00042 -0.00043
La2 0.00337 0.00584 0.00912

Ga1 moved by 0.01412 -0.00506 -0.00001
Si1 0.00103 -0.00043 -0.00031
Si2 -0.00034 -0.00036 -0.00021
Si3 0.00028 0.00000 0.00066
Si4 -0.00078 0.00015 0.00019
Si5 0.00187 0.00067 0.00023
Cu1 -0.00256 0.00151 0.00078
Cu2 0.03690 0.00019 -0.01270
Cu3 -0.00083 0.00029 0.00017
Cu4 -0.00111 -0.00034 -0.00047
Cu5 -0.00249 0.00009 0.00023
Cu6 0.02794 0.00108 0.03389
Cu7 -0.00116 0.00001 0.00219
Cu8 -0.00039 -0.00023 0.00201
Cu9 0.00028 0.00034 0.00014
Cu10 -0.00048 -0.00026 0.00076
Ga1 -0.09788 0.02301 -0.03419
Sb1 0.00282 -0.00003 -0.00145
Sb2 0.01032 -0.01720 0.01750
Sb3 0.01990 0.00045 0.00479
Sb4 -0.00246 -0.00036 0.00066
Sb5 0.00446 -0.00243 -0.00299
Sb6 0.00198 -0.00010 -0.00044
La1 0.00216 0.00059 -0.00156
La2 0.00055 -0.00663 -0.00988

Ga1 moved by 0.00122 0.00000 -0.01495
Si1 0.00087 -0.00029 -0.00066
Si2 -0.00073 -0.00050 -0.00023
Si3 -0.00100 0.00025 -0.00821
Si4 -0.00015 0.00030 0.00051
Si5 0.00013 0.00066 -0.00127
Cu1 0.00707 -0.00080 -0.02510
Cu2 0.01236 -0.00076 -0.00302
Cu3 -0.00134 0.00073 -0.00251
Cu4 -0.00117 -0.00023 -0.00075
Cu5 -0.00131 0.00003 0.00001
Cu6 -0.03333 0.00056 -0.03209
Cu7 -0.00108 -0.00008 0.00183
Cu8 -0.00063 -0.00028 0.00115
Cu9 0.00028 0.00016 -0.00052
Cu10 -0.00067 -0.00021 0.00082
Ga1 0.03268 0.00042 0.13413
Sb1 0.00266 -0.00007 -0.00094
Sb2 -0.03061 0.00163 -0.03620
Sb3 -0.00017 0.00045 0.00572
Sb4 -0.00243 -0.00028 0.00015
Sb5 0.00298 -0.00165 -0.00295
Sb6 0.00137 -0.00011 -0.00004
La1 0.00211 0.00044 -0.00154
La2 0.01209 -0.00038 -0.02829

Ga1 moved by -0.00122 0.00000 0.01495
Si1 0.00072 -0.00017 -0.00134
Si2 -0.00021 -0.00037 0.00063
Si3 0.00149 0.00009 0.00519
Si4 -0.00152 0.00030 0.00086
Si5 0.00117 0.00054 0.00175
Cu1 -0.00484 -0.00059 0.02255
Cu2 -0.01282 -0.00064 0.00085
Cu3 -0.00029 0.00069 0.00138
Cu4 -0.00139 -0.00021 -0.00031
Cu5 -0.00090 0.00005 0.00011
Cu6 0.03397 0.00064 0.03169
Cu7 -0.00111 -0.00003 0.00237
Cu8 0.00016 -0.00021 0.00188
Cu9 0.00138 0.00011 -0.00179
Cu10 -0.00051 -0.00018 0.00057
Ga1 -0.02859 0.00058 -0.12768
Sb1 0.00268 0.00002 -0.00208
Sb2 0.02985 0.00133 0.03065
Sb3 -0.00668 0.00040 -0.00060
Sb4 -0.00191 -0.00039 0.00115
Sb5 -0.00613 -0.00184 0.00487
Sb6 0.00274 -0.00011 -0.00050
La1 0.00133 0.00057 -0.00044
La2 -0.00858 -0.00060 0.02827

Sb1 moved by 0.00000 -0.01500 0.00000
Si1 0.00086 -0.00037 -0.00121
Si2 -0.00049 -0.00198 -0.00006
Si3 0.00034 -0.00140 -0.00161
Si4 -0.00085 -0.00271 0.00072
Si5 0.00064 -0.00186 0.00042
Cu1 0.00099 -0.00104 -0.00043
Cu2 -0.00030 -0.00139 -0.00109
Cu3 -0.00082 0.00112 -0.00056
Cu4 -0.00131 0.00045 -0.00053
Cu5 -0.00098 0.00023 -0.00002
Cu6 -0.00055 0.00029 -0.00068
Cu7 -0.00096 0.00010 0.00197
Cu8 -0.00024 0.00288 0.00150
Cu9 0.00077 0.00020 -0.00111
Cu10 0.00059 -0.02721 0.00078
Ga1 0.00260 0.00034 0.00304
Sb1 0.00105 0.04431 -0.00076
Sb2 -0.00012 0.00152 -0.00251
Sb3 -0.00322 -0.00008 0.00260
Sb4 -0.00200 0.00742 0.00081
Sb5 -0.00148 0.00052 0.00086
Sb6 0.00203 -0.00061 -0.00015
La1 0.00172 -0.02046 -0.00150
La2 0.00174 -0.00027 -0.00051

Sb1 moved by 0.00000 0.01500 0.00000
Si1 0.00073 -0.00008 -0.00084
Si2 -0.00041 0.00111 0.00033
Si3 0.00015 0.00174 -0.00146
Si4 -0.00083 0.00332 0.00063
Si5 0.00065 0.00304 0.00013
Cu1 0.00093 -0.00035 -0.00026
Cu2 -0.00039 0.00000 -0.00117
Cu3 -0.00080 0.00030 -0.00053
Cu4 -0.00121 -0.00089 -0.00056
Cu5 -0.00120 -0.00016 0.00009
Cu6 -0.00052 0.00091 -0.00086
Cu7 -0.00108 -0.00020 0.00202
Cu8 -0.00017 -0.00337 0.00156
Cu9 0.00089 0.00007 -0.00109
Cu10 -0.00009 0.02682 0.00081
Ga1 0.00269 0.00067 0.00314
Sb1 0.00213 -0.04433 -0.00140
Sb2 0.00002 0.00142 -0.00275
Sb3 -0.00342 0.00091 0.00250
Sb4 -0.00236 -0.00811 0.00068
Sb5 -0.00172 -0.00399 0.00106
Sb6 0.00219 0.00040 -0.00043
La1 0.00188 0.02148 -0.00134
La2 0.00195 -0.00070 -0.00028

Sb1 moved by -0.01412 0.00506 0.00001
Si1 0.00119 -0.00010 0.00189
Si2 -0.00054 0.00014 -0.00747
Si3 0.00038 0.00080 -0.00073
Si4 -0.00176 0.00129 -0.00077
Si5 0.00009 0.00150 0.00205
Cu1 0.00059 -0.00061 -0.00027
Cu2 -0.00057 -0.00044 -0.00109
Cu3 -0.00098 0.00061 -0.00109
Cu4 -0.00032 -0.00053 0.00118
Cu5 -0.00111 0.00002 -0.00065
Cu6 -0.00052 0.00069 -0.00124
Cu7 -0.01524 -0.00029 0.01568
Cu8 -0.01064 -0.00137 -0.00414
Cu9 0.00017 0.00014 0.00178
Cu10 -0.02063 0.00860 -0.00030
Ga1 0.00251 0.00053 0.00310
Sb1 0.07272 -0.01481 -0.02588
Sb2 0.00180 0.00154 -0.00300
Sb3 -0.00370 0.00063 0.00229
Sb4 -0.02118 -0.00273 0.01106
Sb5 -0.00357 -0.00265 0.00161
Sb6 0.00231 0.00006 -0.00172
La1 -0.00320 0.00760 0.00798
La2 0.00219 -0.00063 -0.00027

Sb1 moved by 0.01412 -0.00506 -0.00001
Si1 0.00045 -0.00034 -0.00388
Si2 -0.00048 -0.00103 0.00796
Si3 0.00011 -0.00046 -0.00228
Si4 0.00009 -0.00071 0.00214
Si5 0.00121 -0.00029 -0.00147
Cu1 0.00133 -0.00077 -0.00044
Cu2 -0.00011 -0.00095 -0.00118
Cu3 -0.00062 0.00080 -0.00003
Cu4 -0.00223 0.00006 -0.00227
Cu5 -0.00110 0.00006 0.00073
Cu6 -0.00054 0.00051 -0.00031
Cu7 0.01226 0.00009 -0.01045
Cu8 0.01075 0.00097 0.00776
Cu9 0.00151 0.00013 -0.00404
Cu10 0.02077 -0.01010 0.00203
Ga1 0.00280 0.00048 0.00311
Sb1 -0.06971 0.01614 0.02137
Sb2 -0.00191 0.00141 -0.00225
Sb3 -0.00297 0.00019 0.00285
Sb4 0.01804 0.00197 -0.01025
Sb5 0.00039 -0.00084 0.00031
Sb6 0.00193 -0.00029 0.00117
La1 0.00650 -0.00668 -0.01004
La2 0.00154 -0.00035 -0.00056

Sb1 moved by 0.00122 0.00000 -0.01495
Si1 0.00464 -0.00026 -0.00345
Si2 -0.00331 -0.00051 -0.00226
Si3 0.00103 0.00011 -0.00298
Si4 -0.00122 0.00045 -0.00494
Si5 0.00117 0.00058 -0.00702
Cu1 0.00045 -0.00070 -0.00025
Cu2 -0.00021 -0.00068 -0.00249
Cu3 -0.00129 0.00064 -0.00246
Cu4 0.00171 -0.00026 -0.00203
Cu5 -0.00006 0.00002 0.00021
Cu6 -0.00068 0.00059 -0.00174
Cu7 0.01579 -0.00012 -0.01783
Cu8 0.00054 -0.00019 0.00060
Cu9 0.00231 0.00020 -0.00214
Cu10 -0.00120 -0.00019 0.00195
Ga1 0.00264 0.00058 0.00368
Sb1 -0.02788 0.00034 0.08142
Sb2 0.00077 0.00126 -0.00396
Sb3 -0.00367 0.00047 0.00215
Sb4 -0.00017 -0.00059 0.00055
Sb5 -0.00202 -0.00167 0.00349
Sb6 0.00107 0.00000 -0.00416
La1 0.00727 0.00046 -0.03579
La2 0.00231 -0.00052 -0.00055

Sb1 moved by -0.00122 0.00000 0.01495
Si1 -0.00296 -0.00017 0.00148
Si2 0.00221 -0.00036 0.00267
Si3 -0.00050 0.00024 -0.00006
Si4 -0.00046 0.00015 0.00643
Si5 0.00015 0.00058 0.00778
Cu1 0.00148 -0.00068 -0.00048
Cu2 -0.00047 -0.00071 0.00023
Cu3 -0.00032 0.00079 0.00137
Cu4 -0.00426 -0.00018 0.00092
Cu5 -0.00213 0.00006 -0.00013
Cu6 -0.00038 0.00062 0.00019
Cu7 -0.01939 0.00001 0.02303
Cu8 -0.00083 -0.00031 0.00258
Cu9 -0.00064 0.00008 -0.00009
Cu10 -0.00007 -0.00020 -0.00053
Ga1 0.00268 0.00043 0.00254
Sb1 0.03416 -0.00037 -0.08428
Sb2 -0.00092 0.00169 -0.00125
Sb3 -0.00297 0.00035 0.00303
Sb4 -0.00402 -0.00009 0.00065
Sb5 -0.00117 -0.00180 -0.00162
Sb6 0.00302 -0.00020 0.00359
La1 -0.00357 0.00055 0.03232
La2 0.00136 -0.00046 -0.00036

Sb2 moved by 0.00000 -0.01500 0.00000
Si1 0.00075 0.00096 -0.00100
Si2 -0.00059 0.00030 0.00012
Si3 0.00021 0.00045 -0.00164
Si4 -0.00090 -0.00035 0.00076
Si5 0.00071 -0.00072 0.00035
Cu1 0.00144 -0.03613 -0.00083
Cu2 -0.00033 0.00377 -0.00106
Cu3 -0.00087 0.00005 -0.00044
Cu4 -0.00126 -0.00067 -0.00045
Cu5 -0.00105 -0.00014 0.00010
Cu6 -0.00078 -0.00191 -0.00075
Cu7 -0.00109 -0.00079 0.00208
Cu8 -0.00012 -0.00021 0.00154
Cu9 0.00084 0.00149 -0.00121
Cu10 -0.00057 -0.00033 0.00074
Ga1 0.00352 -0.05604 0.00447
Sb1 0.00275 0.00003 -0.00169
Sb2 -0.00134 0.09497 -0.00358
Sb3 -0.00326 -0.00915 0.00234
Sb4 -0.00248 -0.00044 0.00060
Sb5 -0.00134 0.00678 0.00115
Sb6 0.00204 -0.00080 -0.00032
La1 0.00186 0.00008 -0.00100
La2 0.00188 -0.00122 -0.00027

Sb2 moved by 0.00000 0.01500 0.00000
Si1 0.00088 -0.00141 -0.00106
Si2 -0.00041 -0.00117 0.00025
Si3 0.00025 -0.00011 -0.00142
Si4 -0.00078 0.00095 0.00064
Si5 0.00060 0.00191 0.00017
Cu1 0.00197 0.03475 -0.00112
Cu2 -0.00022 -0.00516 -0.00125
Cu3 -0.00067 0.00137 -0.00062
Cu4 -0.00131 0.00022 -0.00062
Cu5 -0.00118 0.00022 0.00002
Cu6 -0.00035 0.00311 -0.00088
Cu7 -0.00110 0.00068 0.00214
Cu8 -0.00033 -0.00028 0.00152
Cu9 0.00077 -0.00121 -0.00099
Cu10 -0.00064 -0.00006 0.00063
Ga1 0.00321 0.05703 0.00416
Sb1 0.00257 -0.00007 -0.00127
Sb2 -0.00172 -0.09202 -0.00316
Sb3 -0.00332 0.00999 0.00279
Sb4 -0.00181 -0.00024 0.00070
Sb5 -0.00197 -0.01028 0.00098
Sb6 0.00210 0.00059 -0.00028
La1 0.00162 0.00094 -0.00094
La2 0.00185 0.00026 -0.00039

Sb2 moved by -0.01412 0.00506 0.00001
Si1 0.00080 -0.00056 -0.00060
Si2 -0.00108 -0.00074 -0.00004
Si3 0.00073 0.00016 -0.00210
Si4 -0.00205 0.00049 -0.00076
Si5 -0.00070 0.00090 0.00608
Cu1 -0.01602 0.01064 0.01237
Cu2 -0.06443 -0.00249 0.01285
Cu3 -0.00277 0.00090 0.00323
Cu4 -0.00142 -0.00010 -0.00052
Cu5 -0.00124 0.00012 0.00009
Cu6 -0.00201 0.00145 0.00057
Cu7 -0.00153 0.00025 0.00168
Cu8 -0.00023 -0.00027 0.00044
Cu9 -0.00322 -0.00037 0.00955
Cu10 -0.00053 -0.00016 0.00038
Ga1 -0.00775 0.01917 -0.02602
Sb1 0.00445 -0.00011 -0.00049
Sb2 0.14534 -0.02898 -0.02073
Sb3 -0.01060 0.00364 0.01391
Sb4 -0.00312 -0.00016 0.00086
Sb5 -0.03458 -0.00425 -0.00707
Sb6 0.00100 0.00017 0.00050
La1 0.00192 0.00056 -0.00138
La2 -0.00098 -0.00026 -0.00279

Sb2 moved by 0.01412 -0.00506 -0.00001
Si1 0.00078 0.00010 -0.00142
Si2 0.00013 -0.00012 0.00043
Si3 -0.00024 0.00019 -0.00098
Si4 0.00034 0.00009 0.00204
Si5 0.00201 0.00028 -0.00562
Cu1 0.01832 -0.01288 -0.01375
Cu2 0.06021 0.00084 -0.01391
Cu3 0.00125 0.00050 -0.00444
Cu4 -0.00115 -0.00034 -0.00055
Cu5 -0.00096 -0.00004 0.00002
Cu6 0.00093 -0.00027 -0.00206
Cu7 -0.00068 -0.00036 0.00254
Cu8 -0.00024 -0.00023 0.00262
Cu9 0.00476 0.00068 -0.01205
Cu10 -0.00068 -0.00023 0.00101
Ga1 0.01276 -0.01922 0.03283
Sb1 0.00086 0.00006 -0.00252
Sb2 -0.14198 0.03382 0.01466
Sb3 0.00404 -0.00275 -0.00854
Sb4 -0.00118 -0.00052 0.00046
Sb5 0.03132 0.00102 0.00874
Sb6 0.00315 -0.00039 -0.00106
La1 0.00154 0.00047 -0.00056
La2 0.00470 -0.00070 0.00209

Sb2 moved by 0.00122 0.00000 -0.01495
Si1 0.00051 -0.00016 0.00080
Si2 0.00099 -0.00051 -0.00014
Si3 -0.00096 0.00009 -0.00102
Si4 -0.00534 0.00037 -0.00919
Si5 0.00703 0.00070 -0.00776
Cu1 0.00995 -0.00041 -0.00476
Cu2 0.01734 -0.00059 -0.00413
Cu3 -0.00199 0.00079 -0.00157
Cu4 -0.00099 -0.00026 -0.00154
Cu5 -0.00089 0.00007 0.00030
Cu6 0.00117 0.00061 -0.00344
Cu7 -0.00081 -0.00010 0.00163
Cu8 -0.00036 -0.00022 0.00190
Cu9 0.00864 0.00004 -0.02480
Cu10 -0.00053 -0.00016 0.00002
Ga1 -0.01783 0.00035 -0.02942
Sb1 0.00216 0.00011 -0.00296
Sb2 -0.03204 0.00126 0.08517
Sb3 0.00537 0.00035 -0.00801
Sb4 -0.00217 -0.00047 0.00205
Sb5 0.00530 -0.00195 0.00613
Sb6 0.00323 0.00000 -0.00104
La1 0.00167 0.00051 -0.00058
La2 0.00054 -0.00042 0.00237

Sb2 moved by -0.00122 0.00000 0.01495
Si1 0.00111 -0.00029 -0.00284
Si2 -0.00192 -0.00036 0.00053
Si3 0.00146 0.00025 -0.00207
Si4 0.00355 0.00024 0.01042
Si5 -0.00561 0.00049 0.00818
Cu1 -0.00756 -0.00097 0.00402
Cu2 -0.01834 -0.00082 0.00173
Cu3 0.00033 0.00063 0.00049
Cu4 -0.00158 -0.00018 0.00049
Cu5 -0.00131 0.00001 -0.00017
Cu6 -0.00228 0.00059 0.00201
Cu7 -0.00138 -0.00001 0.00254
Cu8 -0.00009 -0.00027 0.00113
Cu9 -0.00619 0.00023 0.02068
Cu10 -0.00066 -0.00023 0.00137
Ga1 0.02381 0.00065 0.03589
Sb1 0.00319 -0.00015 -0.00003
Sb2 0.03036 0.00169 -0.08883
Sb3 -0.01214 0.00048 0.01318
Sb4 -0.00218 -0.00020 -0.00075
Sb5 -0.00846 -0.00153 -0.00410
Sb6 0.00093 -0.00021 0.00049
La1 0.00178 0.00050 -0.00142
La2 0.00318 -0.00054 -0.00294

Sb3 moved by 0.00000 -0.01500 0.00000
Si1 0.00080 0.00095 -0.00104
Si2 -0.00057 -0.00015 0.00012
Si3 0.00025 -0.00268 -0.00144
Si4 -0.00079 -0.00024 0.00081
Si5 0.00066 -0.00076 0.00026
Cu1 0.00098 -0.00102 -0.00037
Cu2 -0.00056 -0.03429 -0.00190
Cu3 -0.00078 0.00146 -0.00053
Cu4 -0.00137 0.00064 -0.00052
Cu5 -0.00103 0.00048 -0.00004
Cu6 -0.00203 -0.07547 0.00021
Cu7 -0.00112 -0.00009 0.00216
Cu8 -0.00024 -0.00035 0.00154
Cu9 0.00088 -0.00050 -0.00120
Cu10 -0.00072 -0.00018 0.00069
Ga1 0.00272 0.00108 0.00311
Sb1 0.00273 -0.00052 -0.00145
Sb2 -0.00010 -0.00810 -0.00261
Sb3 -0.00267 0.14151 0.00172
Sb4 -0.00199 0.00000 0.00077
Sb5 -0.00144 0.00419 0.00092
Sb6 0.00205 -0.00245 -0.00008
La1 0.00180 -0.00088 -0.00095
La2 0.00252 -0.02262 -0.00020

Sb3 moved by 0.00000 0.01500 0.00000
Si1 0.00080 -0.00140 -0.00097
Si2 -0.00039 -0.00071 0.00027
Si3 0.00026 0.00302 -0.00160
Si4 -0.00093 0.00084 0.00056
Si5 0.00066 0.00194 0.00030
Cu1 0.00097 -0.00037 -0.00040
Cu2 -0.00073 0.03290 -0.00243
Cu3 -0.00088 -0.00004 -0.00059
Cu4 -0.00121 -0.00107 -0.00052
Cu5 -0.00115 -0.00041 0.00008
Cu6 -0.00191 0.07668 0.00036
Cu7 -0.00108 -0.00002 0.00203
Cu8 -0.00023 -0.00014 0.00148
Cu9 0.00079 0.00077 -0.00108
Cu10 -0.00048 -0.00021 0.00070
Ga1 0.00244 -0.00008 0.00304
Sb1 0.00262 0.00047 -0.00157
Sb2 -0.00003 0.01104 -0.00248
Sb3 -0.00108 -0.14068 0.00278
Sb4 -0.00232 -0.00067 0.00051
Sb5 -0.00168 -0.00765 0.00108
Sb6 0.00202 0.00223 -0.00050
La1 0.00163 0.00190 -0.00101
La2 0.00191 0.02165 -0.00005

Sb3 moved by -0.01412 0.00506 0.00001
Si1 0.00121 -0.00063 -0.00089
Si2 -0.00093 -0.00044 0.00013
Si3 -0.00332 0.00105 0.00354
Si4 -0.00063 0.00037 0.00065
Si5 0.00050 0.00103 0.00023
Cu1 -0.00131 -0.00063 -0.00015
Cu2 0.00111 0.01101 -0.01305
Cu3 -0.00040 0.00045 -0.00159
Cu4 -0.00138 -0.00059 0.00007
Cu5 -0.00336 -0.00010 0.01056
Cu6 -0.02696 0.02747 0.01635
Cu7 -0.00128 -0.00004 0.00251
Cu8 -0.00079 -0.00021 0.00171
Cu9 0.00003 0.00032 -0.00058
Cu10 -0.00016 -0.00019 0.00083
Ga1 -0.02061 0.00037 0.00399
Sb1 0.00233 0.00024 -0.00191
Sb2 -0.00736 0.00473 0.00497
Sb3 0.08004 -0.04891 -0.00594
Sb4 -0.00196 -0.00053 0.00051
Sb5 0.00222 -0.00346 0.00016
Sb6 -0.00003 0.00075 -0.00096
La1 0.00194 0.00105 -0.00248
La2 -0.01890 0.00688 -0.01867

Sb3 moved by 0.01412 -0.00506 -0.00001
Si1 0.00036 0.00018 -0.00108
Si2 0.00002 -0.00043 0.00026
Si3 0.00383 -0.00070 -0.00658
Si4 -0.00106 0.00024 0.00077
Si5 0.00081 0.00017 0.00032
Cu1 0.00323 -0.00078 -0.00057
Cu2 -0.00172 -0.01200 0.01059
Cu3 -0.00127 0.00096 0.00054
Cu4 -0.00117 0.00015 -0.00114
Cu5 0.00141 0.00014 -0.01030
Cu6 0.02536 -0.02435 -0.01704
Cu7 -0.00094 -0.00007 0.00168
Cu8 0.00033 -0.00029 0.00131
Cu9 0.00167 -0.00006 -0.00166
Cu10 -0.00102 -0.00020 0.00058
Ga1 0.02686 0.00071 0.00174
Sb1 0.00303 -0.00028 -0.00115
Sb2 0.00724 -0.00179 -0.01042
Sb3 -0.08828 0.04788 0.01021
Sb4 -0.00237 -0.00014 0.00079
Sb5 -0.00531 -0.00003 0.00159
Sb6 0.00416 -0.00097 0.00050
La1 0.00148 -0.00003 0.00055
La2 0.02335 -0.00832 0.01850

Sb3 moved by 0.00122 0.00000 -0.01495
Si1 0.00129 -0.00036 0.00043
Si2 -0.00111 -0.00047 0.00039
Si3 0.00905 0.00023 -0.01174
Si4 -0.00136 0.00036 -0.00005
Si5 0.00129 0.00064 -0.00195
Cu1 0.00099 -0.00074 -0.00064
Cu2 -0.00843 -0.00041 -0.01791
Cu3 0.00056 0.00082 0.00067
Cu4 -0.00192 -0.00016 -0.00016
Cu5 0.00314 -0.00007 -0.03089
Cu6 0.01566 0.00041 -0.00674
Cu7 -0.00061 -0.00008 0.00276
Cu8 -0.00012 -0.00031 0.00198
Cu9 0.00049 0.00017 -0.00264
Cu10 -0.00084 -0.00014 0.00030
Ga1 0.00265 0.00073 0.00596
Sb1 0.00242 0.00002 -0.00199
Sb2 0.01247 0.00125 -0.01294
Sb3 -0.01866 -0.00004 0.10060
Sb4 -0.00239 -0.00029 0.00054
Sb5 -0.00743 -0.00148 -0.01166
Sb6 0.00023 -0.00010 -0.00808
La1 0.00181 0.00030 0.00029
La2 -0.00918 -0.00026 -0.00652

Sb3 moved by -0.00122 0.00000 0.01495
Si1 0.00035 -0.00010 -0.00242
Si2 0.00015 -0.00039 0.00004
Si3 -0.00866 0.00011 0.00875
Si4 -0.00040 0.00025 0.00136
Si5 0.00003 0.00056 0.00244
Cu1 0.00095 -0.00064 -0.00012
Cu2 0.00722 -0.00099 0.01488
Cu3 -0.00220 0.00059 -0.00179
Cu4 -0.00063 -0.00027 -0.00086
Cu5 -0.00597 0.00014 0.03371
Cu6 -0.01712 0.00081 0.00487
Cu7 -0.00159 -0.00002 0.00147
Cu8 -0.00035 -0.00017 0.00106
Cu9 0.00116 0.00010 0.00034
Cu10 -0.00034 -0.00026 0.00109
Ga1 0.00272 0.00028 0.00017
Sb1 0.00291 -0.00006 -0.00113
Sb2 -0.01240 0.00170 0.00766
Sb3 0.01326 0.00087 -0.09676
Sb4 -0.00194 -0.00037 0.00076
Sb5 0.00420 -0.00199 0.01325
Sb6 0.00397 -0.00012 0.00764
La1 0.00160 0.00072 -0.00218
La2 0.01305 -0.00072 0.00576

Sb4 moved by 0.00000 -0.01500 0.00000
Si1 0.00080 -0.00070 -0.00087
Si2 -0.00046 -0.00083 0.00023
Si3 0.00021 0.00094 -0.00135
Si4 -0.00084 0.00080 0.00057
Si5 0.00063 0.00068 0.00013
Cu1 0.00102 -0.00080 -0.00028
Cu2 -0.00039 -0.00046 -0.00116
Cu3 -0.00081 0.00043 -0.00057
Cu4 -0.00126 -0.00175 -0.00057
Cu5 -0.00120 -0.00024 0.00013
Cu6 -0.00051 0.00093 -0.00086
Cu7 -0.00119 -0.00078 0.00215
Cu8 -0.00028 0.00237 0.00151
Cu9 0.00086 0.00017 -0.00104
Cu10 -0.00141 -0.04501 0.00141
Ga1 0.00266 0.00047 0.00314
Sb1 0.00296 0.00776 -0.00172
Sb2 0.00011 0.00137 -0.00276
Sb3 -0.00342 0.00076 0.00258
Sb4 -0.00137 0.04655 -0.00012
Sb5 -0.00181 -0.00281 0.00117
Sb6 0.00210 -0.00357 -0.00040
La1 0.00156 -0.00388 -0.00087
La2 0.00202 -0.00240 -0.00042

Sb4 moved by 0.00000 0.01500 0.00000
Si1 0.00073 0.00024 -0.00119
Si2 -0.00046 -0.00005 0.00016
Si3 0.00035 -0.00060 -0.00163
Si4 -0.00085 -0.00018 0.00076
Si5 0.00068 0.00050 0.00040
Cu1 0.00090 -0.00059 -0.00041
Cu2 -0.00029 -0.00093 -0.00111
Cu3 -0.00083 0.00099 -0.00052
Cu4 -0.00131 0.00131 -0.00032
Cu5 -0.00100 0.00032 -0.00007
Cu6 -0.00055 0.00027 -0.00066
Cu7 -0.00101 0.00068 0.00199
Cu8 -0.00018 -0.00286 0.00142
Cu9 0.00080 0.00010 -0.00117
Cu10 -0.00135 0.04463 0.00173
Ga1 0.00265 0.00053 0.00303
Sb1 0.00238 -0.00778 -0.00126
Sb2 -0.00020 0.00157 -0.00252
Sb3 -0.00324 0.00008 0.00251
Sb4 -0.00105 -0.04725 -0.00032
Sb5 -0.00137 -0.00067 0.00082
Sb6 0.00202 0.00336 -0.00019
La1 0.00152 0.00489 -0.00111
La2 0.00167 0.00143 -0.00036

Sb4 moved by -0.01412 0.00506 0.00001
Si1 0.00192 0.00000 -0.00013
Si2 -0.00382 -0.00041 0.00635
Si3 -0.00060 -0.00021 -0.00376
Si4 0.00023 0.00028 0.00021
Si5 0.00005 0.00045 0.00077
Cu1 0.00120 -0.00065 -0.00061
Cu2 -0.00031 -0.00076 -0.00131
Cu3 -0.00085 0.00079 -0.00121
Cu4 -0.00186 0.00026 -0.00646
Cu5 -0.00173 0.00015 0.00030
Cu6 -0.00122 0.00044 0.00035
Cu7 -0.00422 0.00022 0.00647
Cu8 -0.00118 -0.00113 0.00824
Cu9 0.00119 0.00011 -0.00240
Cu10 -0.01552 0.01549 0.01623
Ga1 0.00297 0.00056 0.00286
Sb1 -0.01760 -0.00245 -0.00110
Sb2 -0.00119 0.00119 -0.00268
Sb3 -0.00305 0.00046 0.00236
Sb4 0.06147 -0.01694 -0.02197
Sb5 -0.00075 -0.00114 0.00077
Sb6 -0.00052 0.00115 0.00244
La1 -0.01562 0.00197 -0.00502
La2 0.00101 0.00015 -0.00071

Sb4 moved by 0.01412 -0.00506 -0.00001
Si1 -0.00034 -0.00045 -0.00181
Si2 0.00290 -0.00046 -0.00591
Si3 0.00114 0.00056 0.00077
Si4 -0.00192 0.00032 0.00113
Si5 0.00128 0.00074 -0.00026
Cu1 0.00071 -0.00074 -0.00009
Cu2 -0.00036 -0.00064 -0.00097
Cu3 -0.00079 0.00064 0.00009
Cu4 -0.00055 -0.00073 0.00552
Cu5 -0.00049 -0.00008 -0.00025
Cu6 0.00016 0.00077 -0.00190
Cu7 0.00199 -0.00033 -0.00231
Cu8 0.00091 0.00063 -0.00517
Cu9 0.00048 0.00016 0.00018
Cu10 0.01434 -0.01491 -0.01401
Ga1 0.00235 0.00044 0.00334
Sb1 0.02170 0.00244 -0.00171
Sb2 0.00108 0.00176 -0.00260
Sb3 -0.00363 0.00038 0.00277
Sb4 -0.06511 0.01505 0.02269
Sb5 -0.00240 -0.00233 0.00119
Sb6 0.00464 -0.00136 -0.00296
La1 0.01919 -0.00075 0.00240
La2 0.00271 -0.00112 -0.00014

Sb4 moved by 0.00122 0.00000 -0.01495
Si1 -0.00292 -0.00038 -0.00927
Si2 0.00478 -0.00049 -0.01017
Si3 -0.00352 0.00020 -0.00979
Si4 -0.00187 0.00032 0.00216
Si5 0.00281 0.00061 -0.00046
Cu1 0.00088 -0.00070 -0.00032
Cu2 -0.00060 -0.00069 -0.00071
Cu3 -0.00037 0.00063 -0.00073
Cu4 -0.00765 -0.00020 -0.04372
Cu5 -0.00050 0.00005 0.00143
Cu6 -0.00070 0.00048 -0.00139
Cu7 -0.00181 0.00005 0.00053
Cu8 0.00280 -0.00016 -0.01480
Cu9 -0.00015 0.00011 -0.00163
Cu10 0.01543 -0.00029 -0.02091
Ga1 0.00262 0.00048 0.00261
Sb1 0.01561 0.00003 -0.00067
Sb2 0.00022 0.00145 -0.00121
Sb3 -0.00346 0.00053 0.00247
Sb4 -0.03030 -0.00024 0.11937
Sb5 -0.00149 -0.00181 0.00036
Sb6 0.00770 -0.00022 -0.00751
La1 0.00008 0.00057 -0.00401
La2 0.00242 -0.00032 -0.00162

Sb4 moved by -0.00122 0.00000 0.01495
Si1 0.00457 -0.00006 0.00740
Si2 -0.00578 -0.00038 0.01079
Si3 0.00391 0.00014 0.00661
Si4 0.00016 0.00029 -0.00079
Si5 -0.00154 0.00058 0.00102
Cu1 0.00105 -0.00068 -0.00038
Cu2 -0.00008 -0.00071 -0.00157
Cu3 -0.00125 0.00079 -0.00034
Cu4 0.00451 -0.00025 0.03916
Cu5 -0.00168 0.00003 -0.00136
Cu6 -0.00036 0.00073 -0.00015
Cu7 -0.00037 -0.00016 0.00362
Cu8 -0.00368 -0.00034 0.01940
Cu9 0.00182 0.00017 -0.00057
Cu10 -0.01738 -0.00010 0.02280
Ga1 0.00269 0.00052 0.00356
Sb1 -0.01036 -0.00007 -0.00238
Sb2 -0.00035 0.00150 -0.00406
Sb3 -0.00320 0.00031 0.00267
Sb4 0.02775 -0.00043 -0.11666
Sb5 -0.00170 -0.00168 0.00159
Sb6 -0.00350 0.00001 0.00693
La1 0.00346 0.00045 0.00197
La2 0.00131 -0.00065 0.00072

Sb5 moved by 0.00000 -0.01500 0.00000
Si1 0.00082 -0.00438 -0.00095
Si2 -0.00050 -0.00377 0.00022
Si3 0.00020 -0.00041 -0.00134
Si4 -0.00088 0.00105 0.00052
Si5 0.00068 0.00041 0.00023
Cu1 0.00031 -0.03115 -0.00030
Cu2 -0.00056 -0.03736 -0.00011
Cu3 -0.00071 0.00075 -0.00067
Cu4 -0.00126 0.00008 -0.00062
Cu5 -0.00110 0.00083 0.00000
Cu6 -0.00038 0.00152 -0.00079
Cu7 -0.00106 0.00018 0.00216
Cu8 -0.00026 0.00027 0.00159
Cu9 0.00055 0.00249 -0.00112
Cu10 -0.00069 0.00006 0.00065
Ga1 0.00242 -0.00199 0.00315
Sb1 0.00248 0.00224 -0.00143
Sb2 0.00046 0.01001 -0.00290
Sb3 -0.00303 0.00634 0.00281
Sb4 -0.00189 -0.00141 0.00062
Sb5 -0.00126 0.05313 0.00005
Sb6 0.00199 -0.00015 -0.00032
La1 0.00172 0.00118 -0.00089
La2 0.00194 0.00009 -0.00055

Sb5 moved by 0.00000 0.01500 0.00000
Si1 0.00080 0.00393 -0.00098
Si2 -0.00052 0.00290 0.00019
Si3 0.00028 0.00076 -0.00172
Si4 -0.00096 -0.00045 0.00103
Si5 0.00070 0.00078 0.00047
Cu1 -0.00027 0.02977 -0.00052
Cu2 -0.00014 0.03597 -0.00005
Cu3 -0.00095 0.00068 -0.00042
Cu4 -0.00131 -0.00052 -0.00044
Cu5 -0.00112 -0.00075 0.00007
Cu6 -0.00067 -0.00032 -0.00075
Cu7 -0.00118 -0.00029 0.00198
Cu8 -0.00016 -0.00075 0.00144
Cu9 0.00090 -0.00222 -0.00120
Cu10 -0.00052 -0.00045 0.00072
Ga1 0.00279 0.00299 0.00299
Sb1 0.00278 -0.00228 -0.00153
Sb2 -0.00004 -0.00705 -0.00252
Sb3 -0.00364 -0.00551 0.00226
Sb4 -0.00238 0.00073 0.00071
Sb5 -0.00011 -0.05663 -0.00022
Sb6 0.00214 -0.00006 -0.00025
La1 0.00177 -0.00017 -0.00101
La2 0.00180 -0.00105 -0.00026

Sb5 moved by -0.01412 0.00506 0.00001
Si1 0.00072 0.00114 -0.00454
Si2 -0.00125 0.00061 0.00343
Si3 -0.00091 0.00036 -0.00196
Si4 0.00174 0.00008 0.00332
Si5 -0.00120 0.00087 -0.00601
Cu1 -0.02426 0.01044 0.00199
Cu2 -0.00072 0.01165 0.00273
Cu3 -0.02173 0.00075 0.01400
Cu4 -0.00127 -0.00038 -0.00078
Cu5 -0.00093 -0.00024 0.00004
Cu6 -0.00128 0.00028 -0.00070
Cu7 -0.00049 -0.00016 0.00151
Cu8 -0.00024 -0.00037 0.00301
Cu9 -0.01967 -0.00070 -0.01151
Cu10 -0.00137 -0.00032 0.00076
Ga1 -0.00339 0.00120 0.00697
Sb1 0.00076 -0.00067 -0.00209
Sb2 -0.03295 -0.00112 0.00142
Sb3 0.00033 -0.00142 -0.00265
Sb4 -0.00147 -0.00019 0.00082
Sb5 0.10247 -0.02142 -0.01280
Sb6 0.00299 -0.00007 -0.00093
La1 0.00124 0.00031 0.00019
La2 0.00287 -0.00065 0.00379

Sb5 moved by 0.01412 -0.00506 -0.00001
Si1 0.00089 -0.00154 0.00252
Si2 0.00025 -0.00153 -0.00306
Si3 0.00136 -0.00002 -0.00106
Si4 -0.00358 0.00055 -0.00194
Si5 0.00258 0.00031 0.00641
Cu1 0.02501 -0.01055 -0.00276
Cu2 -0.00018 -0.01315 -0.00484
Cu3 0.02117 0.00079 -0.01644
Cu4 -0.00129 -0.00006 -0.00030
Cu5 -0.00128 0.00032 0.00005
Cu6 0.00024 0.00090 -0.00090
Cu7 -0.00171 0.00008 0.00273
Cu8 -0.00023 -0.00013 0.00008
Cu9 0.02028 0.00088 0.00837
Cu10 0.00017 -0.00007 0.00065
Ga1 0.00877 -0.00029 -0.00058
Sb1 0.00453 0.00062 -0.00093
Sb2 0.03290 0.00405 -0.00635
Sb3 -0.00707 0.00235 0.00788
Sb4 -0.00281 -0.00049 0.00046
Sb5 -0.10424 0.01675 0.01631
Sb6 0.00118 -0.00014 0.00038
La1 0.00221 0.00070 -0.00214
La2 0.00085 -0.00029 -0.00455

Sb5 moved by 0.00122 0.00000 -0.01495
Si1 -0.00080 -0.00021 -0.00563
Si2 0.00211 -0.00030 -0.00559
Si3 -0.00046 0.00031 -0.00132
Si4 0.00441 0.00021 -0.00436
Si5 -0.00494 0.00057 -0.00420
Cu1 0.00491 -0.00073 0.00217
Cu2 0.00136 -0.00069 -0.02655
Cu3 0.01896 0.00053 -0.01867
Cu4 -0.00139 -0.00014 -0.00062
Cu5 -0.00026 0.00001 -0.00193
Cu6 0.00088 0.00062 -0.00135
Cu7 -0.00159 -0.00007 0.00074
Cu8 0.00045 -0.00031 -0.00081
Cu9 -0.00188 0.00015 -0.00630
Cu10 -0.00081 -0.00027 0.00179
Ga1 0.00733 0.00059 -0.00080
Sb1 0.00349 -0.00014 0.00119
Sb2 -0.00551 0.00152 0.00147
Sb3 -0.00440 0.00034 -0.00936
Sb4 -0.00239 -0.00014 -0.00001
Sb5 -0.02645 -0.00155 0.08219
Sb6 0.00375 -0.00017 0.00186
La1 0.00140 0.00044 -0.00290
La2 0.00182 -0.00058 -0.00105

Sb5 moved by -0.00122 0.00000 0.01495
Si1 0.00230 -0.00025 0.00355
Si2 -0.00302 -0.00056 0.00580
Si3 0.00096 0.00003 -0.00173
Si4 -0.00608 0.00039 0.00561
Si5 0.00627 0.00062 0.00473
Cu1 -0.00297 -0.00066 -0.00294
Cu2 -0.00198 -0.00072 0.02543
Cu3 -0.01919 0.00088 0.01664
Cu4 -0.00119 -0.00030 -0.00042
Cu5 -0.00196 0.00006 0.00207
Cu6 -0.00199 0.00059 -0.00008
Cu7 -0.00059 -0.00003 0.00350
Cu8 -0.00092 -0.00018 0.00383
Cu9 0.00316 0.00013 0.00383
Cu10 -0.00038 -0.00012 -0.00039
Ga1 -0.00206 0.00042 0.00700
Sb1 0.00185 0.00009 -0.00413
Sb2 0.00549 0.00140 -0.00674
Sb3 -0.00217 0.00051 0.01479
Sb4 -0.00194 -0.00052 0.00128
Sb5 0.02205 -0.00190 -0.08036
Sb6 0.00036 -0.00006 -0.00244
La1 0.00208 0.00057 0.00092
La2 0.00191 -0.00038 0.00024

Sb6 moved by 0.00000 -0.01500 0.00000
Si1 0.00085 0.00036 -0.00102
Si2 -0.00042 -0.00063 0.00017
Si3 0.00012 -0.00248 -0.00148
Si4 -0.00091 0.00057 0.00072
Si5 0.00068 0.00031 0.00035
Cu1 0.00094 -0.00094 -0.00044
Cu2 -0.00034 -0.00066 -0.00109
Cu3 -0.00085 0.00081 -0.00053
Cu4 -0.00320 -0.08214 -0.00005
Cu5 -0.00104 0.00352 0.00010
Cu6 -0.00052 -0.00014 -0.00079
Cu7 -0.00109 0.00010 0.00210
Cu8 -0.00032 -0.00073 0.00151
Cu9 0.00087 0.00012 -0.00107
Cu10 -0.00058 -0.00091 0.00071
Ga1 0.00266 0.00056 0.00309
Sb1 0.00266 -0.00053 -0.00137
Sb2 -0.00001 0.00078 -0.00253
Sb3 -0.00326 -0.00192 0.00258
Sb4 -0.00206 -0.00380 0.00058
Sb5 -0.00157 -0.00178 0.00092
Sb6 0.00357 0.13463 -0.00080
La1 0.00208 -0.02457 -0.00101
La2 0.00171 -0.02054 -0.00065

Sb6 moved by 0.00000 0.01500 0.00000
Si1 0.00072 -0.00081 -0.00100
Si2 -0.00050 -0.00024 0.00023
Si3 0.00007 0.00282 -0.00150
Si4 -0.00080 0.00003 0.00063
Si5 0.00064 0.00089 0.00021
Cu1 0.00098 -0.00045 -0.00027
Cu2 -0.00033 -0.00073 -0.00118
Cu3 -0.00079 0.00061 -0.00057
Cu4 -0.00291 0.08170 0.00006
Cu5 -0.00087 -0.00345 0.00017
Cu6 -0.00055 0.00134 -0.00072
Cu7 -0.00110 -0.00021 0.00209
Cu8 -0.00017 0.00023 0.00154
Cu9 0.00080 0.00015 -0.00115
Cu10 -0.00061 0.00052 0.00069
Ga1 0.00263 0.00043 0.00309
Sb1 0.00265 0.00048 -0.00157
Sb2 -0.00010 0.00217 -0.00274
Sb3 -0.00342 0.00276 0.00255
Sb4 -0.00225 0.00313 0.00079
Sb5 -0.00162 -0.00170 0.00103
Sb6 0.00316 -0.13484 -0.00096
La1 0.00219 0.02559 -0.00043
La2 0.00218 0.01957 -0.00099

Sb6 moved by -0.01412 0.00506 0.00001
Si1 0.00110 -0.00044 -0.00132
Si2 -0.00072 -0.00032 0.00095
Si3 -0.05880 0.00112 0.01638
Si4 -0.00123 0.00015 -0.00012
Si5 0.00076 0.00067 -0.00021
Cu1 0.00123 -0.00063 -0.00046
Cu2 -0.00037 -0.00072 -0.00192
Cu3 -0.00051 0.00070 -0.00029
Cu4 -0.03062 0.02857 0.01432
Cu5 -0.02071 -0.00125 -0.01581
Cu6 -0.00261 0.00082 -0.00008
Cu7 -0.00112 -0.00010 0.00181
Cu8 -0.00065 -0.00004 0.00229
Cu9 0.00080 0.00016 -0.00095
Cu10 -0.00148 0.00006 0.00019
Ga1 0.00276 0.00051 0.00244
Sb1 0.00281 0.00007 -0.00243
Sb2 -0.00115 0.00168 -0.00166
Sb3 -0.00546 0.00122 0.00062
Sb4 -0.00475 0.00088 0.00577
Sb5 -0.00073 -0.00180 0.00267
Sb6 0.13937 -0.04625 -0.00955
La1 -0.01590 0.00874 -0.01606
La2 -0.00203 0.00621 0.00339

Sb6 moved by 0.01412 -0.00506 -0.00001
Si1 0.00048 -0.00001 -0.00069
Si2 -0.00022 -0.00054 -0.00054
Si3 0.06252 -0.00062 -0.02086
Si4 -0.00048 0.00046 0.00146
Si5 0.00055 0.00052 0.00075
Cu1 0.00070 -0.00076 -0.00024
Cu2 -0.00032 -0.00068 -0.00037
Cu3 -0.00111 0.00072 -0.00081
Cu4 0.02706 -0.02672 -0.01467
Cu5 0.01742 0.00117 0.01476
Cu6 0.00153 0.00037 -0.00148
Cu7 -0.00108 -0.00001 0.00239
Cu8 0.00017 -0.00045 0.00075
Cu9 0.00087 0.00011 -0.00128
Cu10 0.00028 -0.00044 0.00120
Ga1 0.00256 0.00049 0.00372
Sb1 0.00250 -0.00012 -0.00055
Sb2 0.00105 0.00127 -0.00358
Sb3 -0.00122 -0.00039 0.00450
Sb4 0.00045 -0.00153 -0.00447
Sb5 -0.00247 -0.00169 -0.00071
Sb6 -0.13685 0.04440 0.01019
La1 0.01998 -0.00827 0.01457
La2 0.00563 -0.00729 -0.00403

Sb6 moved by 0.00122 0.00000 -0.01495
Si1 0.00110 -0.00021 0.00001
Si2 -0.00079 -0.00054 0.00059
Si3 0.02770 0.00000 -0.00885
Si4 -0.00116 0.00034 0.00054
Si5 0.00093 0.00065 -0.00033
Cu1 0.00087 -0.00071 -0.00050
Cu2 -0.00060 -0.00078 -0.00160
Cu3 -0.00048 0.00069 -0.00063
Cu4 0.01150 -0.00034 0.00284
Cu5 -0.01508 0.00004 -0.01099
Cu6 0.00214 0.00065 -0.00256
Cu7 -0.00109 -0.00004 0.00239
Cu8 0.00063 -0.00029 0.00110
Cu9 0.00109 0.00012 -0.00130
Cu10 -0.00036 -0.00023 -0.00125
Ga1 0.00285 0.00054 0.00338
Sb1 0.00118 0.00013 -0.00537
Sb2 0.00087 0.00146 -0.00342
Sb3 -0.00389 0.00063 -0.00519
Sb4 0.00090 -0.00044 -0.00678
Sb5 -0.00237 -0.00177 0.00293
Sb6 -0.02069 -0.00003 0.07694
La1 -0.01179 0.00064 -0.00943
La2 0.00654 -0.00052 -0.03250

Sb6 moved by -0.00122 0.00000 0.01495
Si1 0.00049 -0.00024 -0.00205
Si2 -0.00015 -0.00033 -0.00020
Si3 -0.02648 0.00034 0.00581
Si4 -0.00058 0.00026 0.00083
Si5 0.00039 0.00054 0.00087
Cu1 0.00103 -0.00068 -0.00020
Cu2 -0.00008 -0.00062 -0.00070
Cu3 -0.00114 0.00073 -0.00047
Cu4 -0.01392 -0.00010 -0.00426
Cu5 0.01224 0.00004 0.01090
Cu6 -0.00314 0.00055 0.00096
Cu7 -0.00110 -0.00008 0.00182
Cu8 -0.00112 -0.00020 0.00198
Cu9 0.00057 0.00015 -0.00093
Cu10 -0.00086 -0.00016 0.00269
Ga1 0.00247 0.00045 0.00279
Sb1 0.00417 -0.00017 0.00247
Sb2 -0.00096 0.00149 -0.00185
Sb3 -0.00284 0.00022 0.01030
Sb4 -0.00519 -0.00023 0.00807
Sb5 -0.00081 -0.00171 -0.00098
Sb6 0.02396 -0.00019 -0.07572
La1 0.01553 0.00038 0.00732
La2 -0.00248 -0.00044 0.03052

La1 moved by 0.00000 -0.01500 0.00000
Si1 0.00078 -0.00204 -0.00087
Si2 -0.00058 -0.00219 0.00036
Si3 0.00021 -0.01427 -0.00196
Si4 -0.00080 0.00006 0.00061
Si5 0.00072 0.00078 0.00023
Cu1 0.00093 -0.00077 -0.00030
Cu2 -0.00025 0.00001 -0.00118
Cu3 -0.00084 0.00074 -0.00053
Cu4 -0.00105 -0.01154 -0.00059
Cu5 -0.00101 0.00074 0.00001
Cu6 -0.00055 0.00015 -0.00069
Cu7 -0.00112 -0.00052 0.00200
Cu8 -0.00019 -0.00098 0.00148
Cu9 0.00085 -0.00014 -0.00117
Cu10 -0.00055 -0.00017 0.00075
Ga1 0.00259 0.00060 0.00303
Sb1 0.00271 -0.02099 -0.00104
Sb2 -0.00016 0.00105 -0.00262
Sb3 -0.00324 -0.00097 0.00233
Sb4 -0.00222 -0.00472 0.00078
Sb5 -0.00156 -0.00106 0.00091
Sb6 0.00172 -0.02519 -0.00041
La1 0.00182 0.08345 -0.00075
La2 0.00179 -0.00201 -0.00036

La1 moved by 0.00000 0.01500 0.00000
Si1 0.00078 0.00159 -0.00115
Si2 -0.00035 0.00131 0.00005
Si3 0.00043 0.01461 -0.00170
Si4 -0.00091 0.00054 0.00075
Si5 0.00062 0.00041 0.00036
Cu1 0.00099 -0.00061 -0.00040
Cu2 -0.00043 -0.00140 -0.00110
Cu3 -0.00079 0.00068 -0.00058
Cu4 -0.00123 0.01110 -0.00072
Cu5 -0.00114 -0.00066 0.00003
Cu6 -0.00052 0.00106 -0.00080
Cu7 -0.00107 0.00041 0.00219
Cu8 -0.00029 0.00049 0.00157
Cu9 0.00080 0.00042 -0.00107
Cu10 -0.00061 -0.00022 0.00070
Ga1 0.00270 0.00040 0.00317
Sb1 0.00257 0.02095 -0.00096
Sb2 0.00005 0.00190 -0.00261
Sb3 -0.00339 0.00181 0.00274
Sb4 -0.00195 0.00406 0.00068
Sb5 -0.00163 -0.00241 0.00104
Sb6 0.00166 0.02497 -0.00068
La1 0.00186 -0.08244 -0.00092
La2 0.00185 0.00104 -0.00059

La1 moved by -0.01412 0.00506 0.00001
Si1 0.00001 0.00036 -0.00109
Si2 -0.00024 0.00021 -0.00010
Si3 0.00044 0.00494 0.00150
Si4 -0.00103 0.00033 0.00042
Si5 0.00061 0.00059 0.00052
Cu1 0.00085 -0.00063 -0.00054
Cu2 -0.00022 -0.00097 -0.00071
Cu3 -0.00104 0.00065 -0.00051
Cu4 -0.01581 0.00349 0.00303
Cu5 -0.00201 -0.00016 0.00650
Cu6 -0.00057 0.00074 -0.00086
Cu7 -0.00125 0.00013 0.00171
Cu8 -0.00003 0.00004 -0.00004
Cu9 0.00087 0.00021 -0.00123
Cu10 -0.00336 -0.00019 -0.00641
Ga1 0.00221 0.00040 0.00345
Sb1 -0.00221 0.00704 0.00324
Sb2 0.00021 0.00173 -0.00266
Sb3 -0.00309 0.00096 0.00275
Sb4 -0.01958 0.00105 -0.00202
Sb5 -0.00209 -0.00199 0.00064
Sb6 -0.01621 0.00861 -0.01501
La1 0.06259 -0.02759 0.00893
La2 0.00095 0.00005 -0.00149

La1 moved by 0.01412 -0.00506 -0.00001
Si1 0.00157 -0.00082 -0.00094
Si2 -0.00072 -0.00106 0.00051
Si3 0.00004 -0.00470 -0.00449
Si4 -0.00068 0.00027 0.00095
Si5 0.00071 0.00061 0.00004
Cu1 0.00108 -0.00075 -0.00015
Cu2 -0.00046 -0.00043 -0.00157
Cu3 -0.00058 0.00077 -0.00060
Cu4 0.01336 -0.00417 -0.00438
Cu5 -0.00022 0.00025 -0.00651
Cu6 -0.00053 0.00046 -0.00068
Cu7 -0.00097 -0.00023 0.00256
Cu8 -0.00045 -0.00054 0.00312
Cu9 0.00080 0.00006 -0.00101
Cu10 0.00221 -0.00021 0.00792
Ga1 0.00310 0.00060 0.00274
Sb1 0.00759 -0.00696 -0.00625
Sb2 -0.00032 0.00122 -0.00259
Sb3 -0.00356 -0.00014 0.00238
Sb4 0.01512 -0.00196 0.00404
Sb5 -0.00108 -0.00149 0.00132
Sb6 0.01972 -0.00825 0.01380
La1 -0.05842 0.02848 -0.01079
La2 0.00270 -0.00100 0.00059

La1 moved by 0.00122 0.00000 -0.01495
Si1 -0.00027 -0.00024 -0.00222
Si2 -0.00195 -0.00032 -0.00316
Si3 0.00490 0.00030 -0.02720
Si4 0.00100 0.00026 0.00094
Si5 -0.00068 0.00054 0.00161
Cu1 0.00084 -0.00073 -0.00031
Cu2 0.00013 -0.00068 -0.00020
Cu3 -0.00085 0.00071 0.00011
Cu4 0.00582 -0.00027 -0.00122
Cu5 0.00088 0.00007 -0.01179
Cu6 -0.00062 0.00060 -0.00066
Cu7 -0.00198 -0.00003 0.00108
Cu8 -0.00160 -0.00023 -0.00139
Cu9 0.00049 0.00008 -0.00160
Cu10 -0.00701 -0.00014 -0.01399
Ga1 0.00327 0.00043 0.00257
Sb1 0.01245 -0.00009 -0.03441
Sb2 -0.00051 0.00143 -0.00220
Sb3 -0.00495 0.00044 0.00361
Sb4 -0.00460 -0.00021 -0.00239
Sb5 -0.00030 -0.00168 -0.00081
Sb6 -0.01287 -0.00040 -0.00878
La1 0.00696 0.00059 0.10955
La2 0.00144 -0.00043 -0.00716

La1 moved by -0.00122 0.00000 0.01495
Si1 0.00188 -0.00020 0.00018
Si2 0.00098 -0.00055 0.00368
Si3 -0.00426 0.00005 0.02325
Si4 -0.00272 0.00035 0.00046
Si5 0.00201 0.00063 -0.00101
Cu1 0.00109 -0.00066 -0.00044
Cu2 -0.00080 -0.00072 -0.00206
Cu3 -0.00080 0.00071 -0.00123
Cu4 -0.00822 -0.00017 0.00014
Cu5 -0.00285 0.00001 0.01143
Cu6 -0.00045 0.00060 -0.00095
Cu7 -0.00021 -0.00008 0.00318
Cu8 0.00113 -0.00026 0.00447
Cu9 0.00118 0.00019 -0.00066
Cu10 0.00614 -0.00025 0.01599
Ga1 0.00205 0.00058 0.00363
Sb1 -0.00741 0.00005 0.03296
Sb2 0.00042 0.00151 -0.00298
Sb3 -0.00171 0.00040 0.00143
Sb4 0.00017 -0.00045 0.00371
Sb5 -0.00290 -0.00181 0.00274
Sb6 0.01666 0.00017 0.00815
La1 -0.00357 0.00043 -0.11217
La2 0.00220 -0.00054 0.00609

La2 moved by 0.00000 -0.01500 0.00000
Si1 0.00073 -0.00055 -0.00101
Si2 -0.00040 -0.00037 0.00016
Si3 0.00058 -0.01262 -0.00117
Si4 -0.00090 -0.00064 0.00067
Si5 0.00067 0.00193 0.00031
Cu1 0.00101 -0.00013 -0.00035
Cu2 -0.00030 0.00154 -0.00113
Cu3 -0.00084 0.00035 -0.00059
Cu4 -0.00125 -0.00064 -0.00057
Cu5 -0.00105 -0.00275 0.00015
Cu6 -0.00039 -0.01153 -0.00083
Cu7 -0.00112 -0.00034 0.00207
Cu8 -0.00019 -0.00005 0.00149
Cu9 0.00085 0.00026 -0.00110
Cu10 -0.00056 -0.00016 0.00067
Ga1 0.00266 -0.01804 0.00285
Sb1 0.00260 0.00019 -0.00155
Sb2 -0.00004 0.00073 -0.00264
Sb3 -0.00342 -0.02172 0.00252
Sb4 -0.00219 -0.00225 0.00081
Sb5 -0.00159 -0.00117 0.00088
Sb6 0.00199 -0.02017 0.00012
La1 0.00174 -0.00102 -0.00089
La2 0.00143 0.08915 -0.00088

La2 moved by 0.00000 0.01500 0.00000
Si1 0.00085 0.00010 -0.00096
Si2 -0.00053 -0.00049 0.00022
Si3 0.00030 0.01296 -0.00148
Si4 -0.00084 0.00125 0.00066
Si5 0.00067 -0.00073 0.00022
Cu1 0.00089 -0.00126 -0.00033
Cu2 -0.00035 -0.00293 -0.00116
Cu3 -0.00078 0.00107 -0.00051
Cu4 -0.00133 0.00021 -0.00047
Cu5 -0.00115 0.00283 0.00002
Cu6 -0.00040 0.01272 -0.00079
Cu7 -0.00108 0.00023 0.00213
Cu8 -0.00028 -0.00044 0.00154
Cu9 0.00081 0.00001 -0.00109
Cu10 -0.00063 -0.00023 0.00073
Ga1 0.00270 0.01904 0.00264
Sb1 0.00275 -0.00023 -0.00148
Sb2 0.00002 0.00221 -0.00276
Sb3 -0.00365 0.02256 0.00203
Sb4 -0.00216 0.00158 0.00048
Sb5 -0.00163 -0.00231 0.00107
Sb6 0.00204 0.01995 0.00021
La1 0.00171 0.00203 -0.00100
La2 0.00208 -0.09011 0.00008

La2 moved by -0.01412 0.00506 0.00001
Si1 0.00076 -0.00012 -0.00103
Si2 -0.00042 -0.00051 -0.00001
Si3 -0.00485 0.00459 -0.01288
Si4 -0.00073 0.00064 0.00066
Si5 0.00029 0.00019 0.00097
Cu1 0.00053 -0.00093 -0.00026
Cu2 0.00050 -0.00161 0.00105
Cu3 -0.00105 0.00081 -0.00041
Cu4 -0.00237 -0.00004 0.00120
Cu5 -0.01940 0.00104 -0.00521
Cu6 -0.01962 0.00457 0.00332
Cu7 -0.00100 0.00005 0.00195
Cu8 -0.00013 -0.00034 0.00114
Cu9 0.00024 0.00007 -0.00143
Cu10 -0.00097 -0.00024 0.00061
Ga1 0.00405 0.00673 0.01286
Sb1 0.00297 -0.00019 -0.00105
Sb2 -0.00285 0.00175 -0.00417
Sb3 -0.02466 0.00845 -0.01006
Sb4 -0.00294 0.00048 0.00104
Sb5 -0.00059 -0.00188 0.00104
Sb6 -0.00180 0.00651 0.00375
La1 0.00083 0.00098 -0.00141
La2 0.07321 -0.03100 0.00832

La2 moved by 0.01412 -0.00506 -0.00001
Si1 0.00081 -0.00035 -0.00094
Si2 -0.00048 -0.00037 0.00041
Si3 0.00563 -0.00457 0.01026
Si4 -0.00103 -0.00003 0.00069
Si5 0.00104 0.00102 -0.00048
Cu1 0.00137 -0.00045 -0.00042
Cu2 -0.00116 0.00019 -0.00331
Cu3 -0.00056 0.00061 -0.00071
Cu4 -0.00019 -0.00042 -0.00215
Cu5 0.01763 -0.00085 0.00571
Cu6 0.01854 -0.00370 -0.00510
Cu7 -0.00119 -0.00016 0.00225
Cu8 -0.00036 -0.00015 0.00189
Cu9 0.00144 0.00020 -0.00077
Cu10 -0.00020 -0.00015 0.00080
Ga1 0.00117 -0.00593 -0.00684
Sb1 0.00235 0.00015 -0.00200
Sb2 0.00280 0.00122 -0.00117
Sb3 0.01747 -0.00709 0.01453
Sb4 -0.00137 -0.00115 0.00024
Sb5 -0.00265 -0.00162 0.00090
Sb6 0.00600 -0.00659 -0.00419
La1 0.00261 0.00002 -0.00052
La2 -0.06968 0.03017 -0.00910

La2 moved by 0.00122 0.00000 -0.01495
Si1 0.00096 -0.00022 -0.00280
Si2 -0.00042 -0.00037 0.00039
Si3 -0.01300 0.00014 -0.00682
Si4 -0.00011 0.00027 0.00181
Si5 -0.00009 0.00059 0.00165
Cu1 0.00162 -0.00067 -0.00033
Cu2 0.00482 -0.00067 -0.00236
Cu3 -0.00141 0.00069 -0.00221
Cu4 0.00122 -0.00017 -0.00516
Cu5 -0.00037 0.00005 -0.00044
Cu6 0.00377 0.00073 -0.00402
Cu7 -0.00136 -0.00007 0.00255
Cu8 -0.00030 -0.00010 0.00182
Cu9 0.00114 0.00015 -0.00229
Cu10 -0.00029 -0.00018 0.00177
Ga1 0.01274 0.00061 -0.02566
Sb1 0.00275 -0.00012 -0.00162
Sb2 -0.00233 0.00154 -0.00013
Sb3 -0.02131 0.00033 -0.00417
Sb4 -0.00243 -0.00038 -0.00060
Sb5 0.00268 -0.00190 0.00066
Sb6 0.00626 0.00008 -0.03119
La1 0.00079 0.00063 -0.00759
La2 0.00465 -0.00093 0.08673

La2 moved by -0.00122 0.00000 0.01495
Si1 0.00065 -0.00023 0.00079
Si2 -0.00054 -0.00050 0.00000
Si3 0.01383 0.00020 0.00380
Si4 -0.00164 0.00033 -0.00046
Si5 0.00142 0.00061 -0.00112
Cu1 0.00033 -0.00072 -0.00046
Cu2 -0.00548 -0.00073 0.00012
Cu3 -0.00023 0.00073 0.00108
Cu4 -0.00386 -0.00027 0.00433
Cu5 -0.00192 0.00002 0.00051
Cu6 -0.00469 0.00047 0.00258
Cu7 -0.00084 -0.00003 0.00167
Cu8 -0.00018 -0.00038 0.00121
Cu9 0.00053 0.00012 0.00011
Cu10 -0.00090 -0.00021 -0.00037
Ga1 -0.00719 0.00039 0.03097
Sb1 0.00257 0.00008 -0.00136
Sb2 0.00230 0.00142 -0.00528
Sb3 0.01446 0.00052 0.00922
Sb4 -0.00194 -0.00029 0.00188
Sb5 -0.00586 -0.00159 0.00125
Sb6 -0.00238 -0.00031 0.03185
La1 0.00276 0.00039 0.00576
La2 -0.00116 -0.00003 -0.08810
```

### The stretched cell

Its vectors, as rows in Å, are:

```
 -0.0010   -4.1487   -0.0014
 -5.7935    2.0730    0.0034
  1.4990   -0.0059  -18.3168
```

It returned this stress in GPa, positive in tension:

```
1.0796  0.0011  0.0033
0.0011  1.0745  0.0046
0.0033  0.0046  1.0801
```

So its pressure is -1.0764 GPa from the relaxed cell's -0.0017, at a volume +1.20% from it. The largest force left on an atom is 3.0 meV/Å. Its displaced cells returned these forces in eV/Å, with the shifts in Å:

```
at rest
Si1 -0.00167 -0.00105 0.00178
Si2 0.00135 0.00014 0.00114
Si3 -0.00053 0.00035 -0.00195
Si4 0.00147 0.00029 -0.00080
Si5 -0.00146 0.00027 -0.00122
Cu1 0.00123 -0.00046 -0.00051
Cu2 -0.00056 -0.00060 0.00000
Cu3 -0.00002 0.00053 -0.00051
Cu4 -0.00135 0.00007 -0.00044
Cu5 0.00000 -0.00056 0.00029
Cu6 -0.00063 0.00050 -0.00010
Cu7 -0.00064 0.00059 0.00217
Cu8 -0.00038 0.00013 0.00188
Cu9 0.00100 0.00014 -0.00111
Cu10 -0.00085 0.00005 0.00040
Ga1 0.00036 0.00075 0.00208
Sb1 0.00199 -0.00005 -0.00146
Sb2 0.00153 0.00001 -0.00183
Sb3 -0.00097 -0.00016 0.00040
Sb4 -0.00161 0.00012 0.00020
Sb5 -0.00280 -0.00080 -0.00077
Sb6 0.00162 -0.00032 0.00071
La1 0.00066 -0.00009 -0.00024
La2 0.00231 0.00017 -0.00012

Si1 moved by 0.00000 -0.01500 -0.00001
Si1 -0.00092 0.11465 0.00147
Si2 0.00100 -0.00415 0.00120
Si3 -0.00051 0.00068 -0.00196
Si4 0.00167 -0.00549 -0.00085
Si5 -0.00147 -0.03691 0.00045
Cu1 0.00123 -0.00063 -0.00049
Cu2 -0.00051 0.00060 0.00005
Cu3 0.00001 -0.00014 -0.00044
Cu4 -0.00140 0.00005 -0.00039
Cu5 -0.00007 -0.00066 0.00032
Cu6 -0.00062 0.00075 -0.00012
Cu7 -0.00156 -0.06864 0.00105
Cu8 -0.00028 -0.00112 0.00193
Cu9 0.00107 0.00719 -0.00134
Cu10 -0.00082 -0.00133 0.00042
Ga1 0.00030 0.00000 0.00201
Sb1 0.00205 -0.00013 -0.00148
Sb2 0.00161 0.00120 -0.00174
Sb3 -0.00096 0.00098 0.00030
Sb4 -0.00151 -0.00034 0.00007
Sb5 -0.00290 -0.00487 -0.00079
Sb6 0.00162 0.00023 0.00073
La1 0.00064 -0.00184 -0.00026
La2 0.00232 -0.00010 -0.00013

Si1 moved by 0.00000 0.01500 0.00001
Si1 -0.00027 -0.11674 0.00195
Si2 0.00124 0.00442 0.00097
Si3 -0.00055 0.00001 -0.00193
Si4 0.00142 0.00607 -0.00068
Si5 -0.00139 0.03741 -0.00001
Cu1 0.00122 -0.00029 -0.00053
Cu2 -0.00061 -0.00181 -0.00006
Cu3 0.00001 0.00119 -0.00058
Cu4 -0.00132 0.00008 -0.00049
Cu5 0.00006 -0.00046 0.00026
Cu6 -0.00065 0.00026 -0.00007
Cu7 -0.00205 0.06984 0.00083
Cu8 -0.00031 0.00137 0.00193
Cu9 0.00107 -0.00692 -0.00125
Cu10 -0.00092 0.00142 0.00040
Ga1 0.00039 0.00151 0.00214
Sb1 0.00193 0.00003 -0.00145
Sb2 0.00148 -0.00118 -0.00189
Sb3 -0.00097 -0.00130 0.00051
Sb4 -0.00162 0.00059 0.00031
Sb5 -0.00273 0.00326 -0.00075
Sb6 0.00163 -0.00087 0.00071
La1 0.00065 0.00166 -0.00021
La2 0.00230 0.00043 -0.00011

Si1 moved by -0.01412 0.00505 0.00001
Si1 0.12100 -0.04103 0.01535
Si2 -0.07573 0.00176 0.00616
Si3 -0.00031 0.00018 -0.00153
Si4 -0.00545 0.00213 -0.00679
Si5 -0.00355 0.01278 -0.00279
Cu1 0.00061 -0.00037 -0.00061
Cu2 -0.00088 -0.00096 0.00025
Cu3 -0.00588 0.00066 0.00397
Cu4 -0.00165 0.00004 -0.00032
Cu5 0.00013 -0.00052 -0.00005
Cu6 -0.00082 0.00043 -0.00001
Cu7 -0.01399 0.02486 -0.01110
Cu8 -0.01043 0.00060 -0.00282
Cu9 -0.00395 -0.00225 0.00296
Cu10 -0.00329 0.00049 -0.00004
Ga1 0.00013 0.00101 0.00217
Sb1 0.00234 0.00005 0.00213
Sb2 0.00160 -0.00046 -0.00210
Sb3 -0.00055 -0.00054 0.00091
Sb4 -0.00047 0.00029 -0.00303
Sb5 -0.00298 0.00060 -0.00227
Sb6 0.00199 -0.00044 0.00103
La1 -0.00008 0.00050 -0.00138
La2 0.00223 0.00018 -0.00009

Si1 moved by 0.01412 -0.00505 -0.00001
Si1 -0.12863 0.03756 -0.01050
Si2 0.08354 -0.00121 -0.00400
Si3 -0.00074 0.00051 -0.00235
Si4 0.00858 -0.00162 0.00510
Si5 0.00059 -0.01243 0.00015
Cu1 0.00187 -0.00053 -0.00041
Cu2 -0.00026 -0.00025 -0.00026
Cu3 0.00602 0.00035 -0.00499
Cu4 -0.00106 0.00009 -0.00059
Cu5 -0.00013 -0.00061 0.00061
Cu6 -0.00043 0.00058 -0.00019
Cu7 0.01270 -0.02221 0.01499
Cu8 0.00854 -0.00039 0.00604
Cu9 0.00593 0.00245 -0.00502
Cu10 0.00159 -0.00038 0.00085
Ga1 0.00059 0.00050 0.00197
Sb1 0.00158 -0.00014 -0.00501
Sb2 0.00151 0.00049 -0.00155
Sb3 -0.00139 0.00022 -0.00005
Sb4 -0.00271 -0.00005 0.00345
Sb5 -0.00272 -0.00221 0.00061
Sb6 0.00126 -0.00020 0.00042
La1 0.00138 -0.00069 0.00086
La2 0.00239 0.00016 -0.00017

Si1 moved by 0.00122 0.00000 -0.01495
Si1 0.00174 -0.00125 0.08172
Si2 0.00805 0.00023 -0.00398
Si3 -0.00047 0.00027 -0.00188
Si4 -0.00635 0.00007 -0.00130
Si5 -0.00111 0.00056 -0.02392
Cu1 0.00103 -0.00038 -0.00109
Cu2 -0.00049 -0.00058 -0.00010
Cu3 0.00278 0.00059 -0.00295
Cu4 -0.00174 0.00003 -0.00011
Cu5 -0.00003 -0.00053 0.00023
Cu6 -0.00049 0.00055 -0.00023
Cu7 -0.00669 0.00070 -0.00398
Cu8 -0.00684 0.00013 -0.00421
Cu9 0.00704 0.00005 -0.02261
Cu10 0.00106 0.00001 -0.00213
Ga1 -0.00033 0.00061 0.00234
Sb1 0.00454 -0.00023 -0.00335
Sb2 0.00178 0.00004 0.00007
Sb3 -0.00089 -0.00018 0.00174
Sb4 -0.00056 0.00026 -0.00730
Sb5 -0.00625 -0.00079 -0.00536
Sb6 0.00128 -0.00035 0.00163
La1 0.00071 0.00003 -0.00142
La2 0.00220 0.00014 -0.00181

Si1 moved by -0.00122 0.00000 0.01495
Si1 -0.00389 -0.00084 -0.08175
Si2 -0.00561 0.00004 0.00624
Si3 -0.00060 0.00041 -0.00201
Si4 0.00934 0.00051 -0.00014
Si5 -0.00182 -0.00003 0.02252
Cu1 0.00144 -0.00054 0.00016
Cu2 -0.00061 -0.00062 0.00012
Cu3 -0.00270 0.00047 0.00194
Cu4 -0.00099 0.00011 -0.00078
Cu5 0.00002 -0.00059 0.00035
Cu6 -0.00078 0.00046 0.00005
Cu7 0.00522 0.00048 0.00876
Cu8 0.00595 0.00013 0.00806
Cu9 -0.00579 0.00023 0.02225
Cu10 -0.00273 0.00008 0.00295
Ga1 0.00106 0.00090 0.00182
Sb1 -0.00063 0.00013 0.00040
Sb2 0.00126 -0.00002 -0.00366
Sb3 -0.00106 -0.00014 -0.00093
Sb4 -0.00263 -0.00001 0.00760
Sb5 0.00058 -0.00082 0.00382
Sb6 0.00196 -0.00030 -0.00018
La1 0.00061 -0.00021 0.00086
La2 0.00241 0.00019 0.00154

Si2 moved by 0.00000 -0.01500 -0.00001
Si1 -0.00144 -0.00534 0.00182
Si2 0.00039 0.09170 0.00072
Si3 -0.00053 0.00045 -0.00197
Si4 0.00165 -0.03981 0.00047
Si5 -0.00158 -0.00502 -0.00121
Cu1 0.00124 -0.00108 -0.00046
Cu2 -0.00059 0.00001 -0.00007
Cu3 -0.00004 0.00926 -0.00074
Cu4 -0.00132 -0.00019 -0.00042
Cu5 -0.00002 -0.00050 0.00026
Cu6 -0.00066 0.00052 -0.00005
Cu7 -0.00075 -0.00021 0.00227
Cu8 0.00041 -0.04563 0.00105
Cu9 0.00098 0.00005 -0.00109
Cu10 -0.00086 0.00202 0.00053
Ga1 0.00032 0.00090 0.00202
Sb1 0.00209 -0.00132 -0.00149
Sb2 0.00150 0.00065 -0.00190
Sb3 -0.00088 0.00013 0.00036
Sb4 -0.00172 -0.00033 0.00008
Sb5 -0.00285 -0.00406 -0.00059
Sb6 0.00164 -0.00050 0.00063
La1 0.00074 -0.00191 -0.00017
La2 0.00227 0.00022 -0.00007

Si2 moved by 0.00000 0.01500 0.00001
Si1 -0.00151 0.00323 0.00162
Si2 0.00029 -0.09144 0.00058
Si3 -0.00052 0.00025 -0.00191
Si4 0.00163 0.04039 0.00075
Si5 -0.00142 0.00556 -0.00109
Cu1 0.00118 0.00016 -0.00056
Cu2 -0.00057 -0.00121 0.00006
Cu3 -0.00019 -0.00821 -0.00083
Cu4 -0.00142 0.00032 -0.00045
Cu5 0.00001 -0.00063 0.00031
Cu6 -0.00060 0.00049 -0.00014
Cu7 -0.00081 0.00139 0.00220
Cu8 0.00062 0.04589 0.00098
Cu9 0.00097 0.00023 -0.00115
Cu10 -0.00084 -0.00193 0.00046
Ga1 0.00039 0.00061 0.00214
Sb1 0.00193 0.00122 -0.00130
Sb2 0.00159 -0.00063 -0.00175
Sb3 -0.00108 -0.00045 0.00042
Sb4 -0.00147 0.00058 0.00028
Sb5 -0.00273 0.00246 -0.00091
Sb6 0.00160 -0.00015 0.00080
La1 0.00060 0.00174 -0.00034
La2 0.00235 0.00012 -0.00017

Si2 moved by -0.01412 0.00505 0.00001
Si1 -0.08394 0.00013 0.00189
Si2 0.12717 -0.03003 -0.02004
Si3 -0.00038 0.00034 -0.00216
Si4 -0.00202 0.01377 -0.00259
Si5 -0.00504 0.00204 0.00319
Cu1 0.00127 -0.00024 -0.00047
Cu2 -0.00044 -0.00072 -0.00017
Cu3 -0.00478 -0.00225 -0.00763
Cu4 -0.00139 0.00022 -0.00045
Cu5 -0.00033 -0.00061 0.00063
Cu6 -0.00059 0.00045 -0.00019
Cu7 -0.01205 0.00091 0.00663
Cu8 -0.01004 0.01491 0.01190
Cu9 -0.00217 0.00020 -0.00607
Cu10 -0.00326 -0.00058 0.01345
Ga1 0.00024 0.00071 0.00184
Sb1 0.00208 0.00033 -0.00398
Sb2 0.00082 -0.00028 -0.00056
Sb3 -0.00142 -0.00035 -0.00018
Sb4 -0.00482 0.00029 0.00481
Sb5 -0.00341 0.00031 0.00152
Sb6 0.00133 -0.00022 0.00043
La1 0.00082 0.00042 -0.00176
La2 0.00237 0.00023 -0.00004

Si2 moved by 0.01412 -0.00505 -0.00001
Si1 0.07544 -0.00255 0.00207
Si2 -0.11999 0.03158 0.02258
Si3 -0.00068 0.00035 -0.00172
Si4 0.00483 -0.01329 0.00077
Si5 0.00206 -0.00147 -0.00568
Cu1 0.00120 -0.00068 -0.00054
Cu2 -0.00071 -0.00049 0.00014
Cu3 0.00469 0.00340 0.00683
Cu4 -0.00133 -0.00008 -0.00045
Cu5 0.00034 -0.00051 -0.00006
Cu6 -0.00066 0.00056 0.00000
Cu7 0.01185 0.00031 -0.00263
Cu8 0.00940 -0.01572 -0.00853
Cu9 0.00408 0.00009 0.00389
Cu10 0.00132 0.00069 -0.01252
Ga1 0.00048 0.00079 0.00229
Sb1 0.00192 -0.00043 0.00106
Sb2 0.00225 0.00030 -0.00311
Sb3 -0.00051 0.00003 0.00103
Sb4 0.00160 -0.00005 -0.00435
Sb5 -0.00220 -0.00192 -0.00314
Sb6 0.00190 -0.00042 0.00100
La1 0.00047 -0.00059 0.00126
La2 0.00225 0.00011 -0.00020

Si2 moved by 0.00122 0.00000 -0.01495
Si1 0.01082 -0.00093 -0.00309
Si2 -0.03312 0.00020 0.12871
Si3 -0.00084 0.00028 -0.00210
Si4 -0.00024 0.00021 -0.02717
Si5 0.00372 0.00043 -0.00315
Cu1 0.00191 -0.00038 -0.00049
Cu2 -0.00090 -0.00065 0.00041
Cu3 -0.00742 0.00048 -0.02509
Cu4 -0.00170 0.00007 0.00016
Cu5 -0.00004 -0.00056 0.00025
Cu6 -0.00057 0.00052 0.00012
Cu7 0.00581 0.00052 -0.00127
Cu8 0.00987 0.00020 -0.00213
Cu9 -0.00022 0.00010 -0.00256
Cu10 0.00753 0.00006 -0.04020
Ga1 0.00085 0.00077 0.00173
Sb1 -0.00604 -0.00023 -0.00404
Sb2 0.00138 -0.00004 -0.00231
Sb3 -0.00108 -0.00021 0.00053
Sb4 0.00497 0.00014 -0.01003
Sb5 0.00046 -0.00081 -0.00592
Sb6 0.00242 -0.00036 0.00113
La1 0.00043 0.00006 -0.00358
La2 0.00202 0.00013 0.00008

Si2 moved by -0.00122 0.00000 0.01495
Si1 -0.01379 -0.00117 0.00625
Si2 0.03319 0.00007 -0.12617
Si3 -0.00022 0.00041 -0.00177
Si4 0.00349 0.00037 0.02655
Si5 -0.00657 0.00011 0.00108
Cu1 0.00059 -0.00053 -0.00055
Cu2 -0.00023 -0.00055 -0.00038
Cu3 0.00827 0.00057 0.02586
Cu4 -0.00102 0.00007 -0.00106
Cu5 0.00003 -0.00056 0.00033
Cu6 -0.00069 0.00048 -0.00031
Cu7 -0.00713 0.00066 0.00576
Cu8 -0.01032 0.00005 0.00624
Cu9 0.00211 0.00018 0.00029
Cu10 -0.00852 0.00003 0.03771
Ga1 -0.00011 0.00074 0.00244
Sb1 0.00994 0.00013 0.00109
Sb2 0.00162 0.00006 -0.00134
Sb3 -0.00087 -0.00011 0.00025
Sb4 -0.00800 0.00011 0.01018
Sb5 -0.00605 -0.00079 0.00457
Sb6 0.00081 -0.00029 0.00031
La1 0.00089 -0.00024 0.00295
La2 0.00259 0.00021 -0.00029

Si3 moved by 0.00000 -0.01500 -0.00001
Si1 -0.00173 -0.00072 0.00171
Si2 0.00137 0.00024 0.00108
Si3 -0.00187 0.10439 -0.00112
Si4 0.00153 0.00007 -0.00077
Si5 -0.00153 -0.00017 -0.00121
Cu1 0.00117 -0.00057 -0.00047
Cu2 -0.00062 -0.00172 0.00000
Cu3 0.00000 0.00061 -0.00049
Cu4 -0.00163 0.00786 -0.00060
Cu5 0.00171 -0.08338 -0.00057
Cu6 -0.00062 0.00527 0.00007
Cu7 -0.00062 0.00042 0.00217
Cu8 -0.00035 0.00011 0.00188
Cu9 0.00099 0.00014 -0.00115
Cu10 -0.00084 -0.00036 0.00041
Ga1 0.00035 0.00025 0.00217
Sb1 0.00207 -0.00156 -0.00152
Sb2 0.00163 0.00022 -0.00193
Sb3 -0.00109 -0.00292 0.00048
Sb4 -0.00175 0.00087 0.00021
Sb5 -0.00280 -0.00127 -0.00064
Sb6 0.00170 -0.00354 0.00048
La1 0.00054 -0.01285 0.00007
La2 0.00238 -0.01141 -0.00025

Si3 moved by 0.00000 0.01500 0.00001
Si1 -0.00162 -0.00140 0.00186
Si2 0.00131 0.00004 0.00121
Si3 -0.00148 -0.10368 -0.00156
Si4 0.00140 0.00050 -0.00084
Si5 -0.00137 0.00072 -0.00121
Cu1 0.00128 -0.00035 -0.00056
Cu2 -0.00053 0.00052 -0.00001
Cu3 -0.00005 0.00044 -0.00054
Cu4 -0.00151 -0.00772 -0.00057
Cu5 0.00143 0.08224 -0.00035
Cu6 -0.00074 -0.00426 0.00028
Cu7 -0.00066 0.00076 0.00217
Cu8 -0.00041 0.00014 0.00186
Cu9 0.00100 0.00014 -0.00107
Cu10 -0.00084 0.00045 0.00044
Ga1 0.00038 0.00126 0.00201
Sb1 0.00192 0.00146 -0.00140
Sb2 0.00142 -0.00021 -0.00177
Sb3 -0.00085 0.00260 0.00034
Sb4 -0.00152 -0.00063 0.00016
Sb5 -0.00280 -0.00033 -0.00092
Sb6 0.00174 0.00289 0.00084
La1 0.00066 0.01268 -0.00014
La2 0.00186 0.01175 -0.00024

Si3 moved by -0.01412 0.00505 0.00001
Si1 -0.00143 -0.00115 0.00189
Si2 0.00148 0.00010 0.00087
Si3 0.12934 -0.03418 -0.00686
Si4 0.00091 0.00040 -0.00052
Si5 -0.00112 0.00038 -0.00145
Cu1 0.00072 -0.00041 -0.00052
Cu2 -0.00155 -0.00022 -0.00068
Cu3 0.00005 0.00052 -0.00078
Cu4 -0.04012 -0.00249 -0.03178
Cu5 -0.01887 0.02660 0.01176
Cu6 -0.00465 -0.00114 0.01247
Cu7 -0.00078 0.00066 0.00198
Cu8 -0.00071 0.00008 0.00192
Cu9 0.00098 0.00011 -0.00099
Cu10 -0.00104 0.00018 0.00069
Ga1 0.00038 0.00099 0.00086
Sb1 0.00213 0.00054 -0.00085
Sb2 0.00195 -0.00006 -0.00295
Sb3 -0.00435 0.00075 0.00838
Sb4 -0.00232 -0.00020 -0.00335
Sb5 -0.00389 -0.00067 -0.00159
Sb6 -0.05565 0.00071 0.02003
La1 0.00065 0.00416 0.00393
La2 -0.00210 0.00436 -0.01246

Si3 moved by 0.01412 -0.00505 -0.00001
Si1 -0.00191 -0.00095 0.00167
Si2 0.00120 0.00018 0.00139
Si3 -0.12910 0.03632 0.00039
Si4 0.00200 0.00017 -0.00108
Si5 -0.00178 0.00016 -0.00100
Cu1 0.00174 -0.00051 -0.00051
Cu2 0.00042 -0.00099 0.00064
Cu3 -0.00009 0.00053 -0.00024
Cu4 0.03920 0.00288 0.03279
Cu5 0.01930 -0.02967 -0.01173
Cu6 0.00322 0.00218 -0.01238
Cu7 -0.00049 0.00052 0.00237
Cu8 -0.00007 0.00017 0.00184
Cu9 0.00102 0.00017 -0.00123
Cu10 -0.00067 -0.00009 0.00012
Ga1 0.00039 0.00052 0.00332
Sb1 0.00185 -0.00064 -0.00204
Sb2 0.00111 0.00010 -0.00070
Sb3 0.00230 -0.00109 -0.00754
Sb4 -0.00092 0.00045 0.00372
Sb5 -0.00170 -0.00093 0.00004
Sb6 0.05580 -0.00150 -0.01737
La1 0.00074 -0.00425 -0.00451
La2 0.00646 -0.00373 0.01205

Si3 moved by 0.00122 0.00000 -0.01495
Si1 -0.00126 -0.00107 0.00186
Si2 0.00108 0.00011 0.00097
Si3 -0.01609 0.00057 0.15618
Si4 0.00114 0.00029 -0.00064
Si5 -0.00112 0.00018 -0.00139
Cu1 0.00138 -0.00047 -0.00109
Cu2 -0.00105 -0.00058 0.00027
Cu3 0.00011 0.00053 -0.00059
Cu4 -0.02950 0.00004 -0.02503
Cu5 0.01787 -0.00071 0.00233
Cu6 0.01134 0.00030 -0.07626
Cu7 -0.00061 0.00065 0.00240
Cu8 -0.00045 0.00011 0.00269
Cu9 0.00114 0.00011 -0.00167
Cu10 -0.00150 0.00005 0.00031
Ga1 -0.00183 0.00076 -0.00465
Sb1 0.00259 -0.00014 -0.00296
Sb2 0.00082 -0.00010 -0.00123
Sb3 0.00437 -0.00008 -0.00996
Sb4 -0.00358 0.00028 -0.00776
Sb5 -0.00314 -0.00063 -0.00047
Sb6 0.02336 -0.00032 -0.00611
La1 0.00319 -0.00019 -0.02257
La2 -0.00826 0.00031 -0.00464

Si3 moved by -0.00122 0.00000 0.01495
Si1 -0.00208 -0.00103 0.00167
Si2 0.00160 0.00017 0.00130
Si3 0.01367 0.00013 -0.15600
Si4 0.00179 0.00028 -0.00095
Si5 -0.00181 0.00036 -0.00105
Cu1 0.00107 -0.00045 0.00004
Cu2 -0.00006 -0.00063 -0.00036
Cu3 -0.00016 0.00052 -0.00042
Cu4 0.02809 0.00010 0.02458
Cu5 -0.01787 -0.00042 -0.00121
Cu6 -0.01149 0.00070 0.07067
Cu7 -0.00066 0.00053 0.00192
Cu8 -0.00032 0.00014 0.00106
Cu9 0.00086 0.00016 -0.00054
Cu10 -0.00020 0.00005 0.00053
Ga1 0.00251 0.00075 0.00868
Sb1 0.00138 0.00004 0.00008
Sb2 0.00223 0.00013 -0.00242
Sb3 -0.00628 -0.00023 0.01069
Sb4 0.00042 -0.00003 0.00814
Sb5 -0.00244 -0.00098 -0.00113
Sb6 -0.02086 -0.00033 0.00742
La1 -0.00199 0.00002 0.02283
La2 0.01262 0.00003 0.00447

Si4 moved by 0.00000 -0.01500 -0.00001
Si1 -0.00181 -0.00683 0.00150
Si2 0.00133 -0.03997 -0.00039
Si3 -0.00049 0.00013 -0.00193
Si4 0.00023 0.11944 -0.00064
Si5 -0.00105 -0.00422 -0.00105
Cu1 0.00122 -0.00155 -0.00054
Cu2 -0.00049 -0.00189 -0.00001
Cu3 0.00121 -0.06682 0.00078
Cu4 -0.00141 0.00021 -0.00044
Cu5 0.00004 -0.00055 0.00028
Cu6 -0.00056 0.00051 -0.00013
Cu7 -0.00071 -0.00025 0.00209
Cu8 -0.00041 0.00800 0.00210
Cu9 0.00084 -0.00139 -0.00116
Cu10 -0.00090 -0.00069 0.00038
Ga1 0.00040 0.00043 0.00207
Sb1 0.00194 -0.00317 -0.00136
Sb2 0.00149 -0.00059 -0.00178
Sb3 -0.00110 -0.00068 0.00047
Sb4 -0.00144 0.00072 0.00026
Sb5 -0.00278 0.00016 -0.00085
Sb6 0.00157 -0.00006 0.00077
La1 0.00058 -0.00022 -0.00029
La2 0.00232 -0.00073 -0.00016

Si4 moved by 0.00000 0.01500 0.00001
Si1 -0.00164 0.00473 0.00195
Si2 0.00126 0.04023 -0.00023
Si3 -0.00058 0.00056 -0.00196
Si4 0.00063 -0.11883 -0.00068
Si5 -0.00143 0.00475 -0.00124
Cu1 0.00125 0.00064 -0.00051
Cu2 -0.00062 0.00068 -0.00002
Cu3 0.00101 0.06786 0.00056
Cu4 -0.00130 -0.00007 -0.00043
Cu5 -0.00003 -0.00058 0.00029
Cu6 -0.00070 0.00050 -0.00008
Cu7 -0.00062 0.00143 0.00224
Cu8 -0.00049 -0.00775 0.00206
Cu9 0.00096 0.00166 -0.00119
Cu10 -0.00081 0.00078 0.00041
Ga1 0.00033 0.00107 0.00207
Sb1 0.00202 0.00307 -0.00166
Sb2 0.00152 0.00061 -0.00186
Sb3 -0.00085 0.00036 0.00041
Sb4 -0.00174 -0.00047 0.00015
Sb5 -0.00285 -0.00176 -0.00067
Sb6 0.00167 -0.00059 0.00070
La1 0.00071 0.00005 -0.00020
La2 0.00231 0.00107 -0.00011

Si4 moved by -0.01412 0.00505 0.00001
Si1 -0.00873 0.00105 -0.00607
Si2 -0.00206 0.01373 -0.00070
Si3 -0.00107 0.00048 -0.00230
Si4 0.12434 -0.03938 0.00906
Si5 -0.07948 0.00161 0.00354
Cu1 -0.00137 -0.00012 -0.00041
Cu2 -0.00061 -0.00024 -0.00036
Cu3 -0.01359 0.02266 -0.01176
Cu4 -0.00124 0.00002 -0.00022
Cu5 0.00022 -0.00055 0.00037
Cu6 -0.00088 0.00048 -0.00012
Cu7 -0.00625 0.00093 0.00608
Cu8 -0.00467 -0.00253 0.00609
Cu9 -0.00739 0.00062 -0.00503
Cu10 -0.00174 0.00029 0.00107
Ga1 0.00039 0.00088 0.00273
Sb1 0.00098 0.00101 -0.00208
Sb2 0.00021 0.00018 -0.00602
Sb3 -0.00073 0.00008 0.00007
Sb4 -0.00055 -0.00007 -0.00069
Sb5 -0.00005 -0.00111 0.00419
Sb6 0.00128 -0.00047 0.00044
La1 0.00053 0.00000 0.00156
La2 0.00248 0.00046 0.00056

Si4 moved by 0.01412 -0.00505 -0.00001
Si1 0.00516 -0.00309 0.00974
Si2 0.00480 -0.01330 0.00330
Si3 0.00000 0.00021 -0.00159
Si4 -0.11710 0.04128 -0.01207
Si5 0.07150 -0.00134 -0.00582
Cu1 0.00380 -0.00082 -0.00059
Cu2 -0.00053 -0.00096 0.00038
Cu3 0.01356 -0.02300 0.01114
Cu4 -0.00146 0.00012 -0.00067
Cu5 -0.00021 -0.00057 0.00019
Cu6 -0.00038 0.00053 -0.00007
Cu7 0.00481 0.00028 -0.00175
Cu8 0.00391 0.00284 -0.00248
Cu9 0.01043 -0.00031 0.00334
Cu10 0.00000 -0.00021 -0.00025
Ga1 0.00035 0.00063 0.00139
Sb1 0.00300 -0.00108 -0.00078
Sb2 0.00282 -0.00012 0.00235
Sb3 -0.00122 -0.00039 0.00076
Sb4 -0.00268 0.00030 0.00113
Sb5 -0.00544 -0.00052 -0.00585
Sb6 0.00197 -0.00018 0.00100
La1 0.00076 -0.00017 -0.00206
La2 0.00215 -0.00012 -0.00076

Si4 moved by 0.00122 0.00000 -0.01495
Si1 -0.00744 -0.00114 0.00130
Si2 -0.00021 -0.00001 -0.02616
Si3 -0.00018 0.00038 -0.00173
Si4 0.00168 0.00033 0.09658
Si5 0.00607 0.00029 -0.00625
Cu1 0.00416 -0.00048 -0.00282
Cu2 -0.00118 -0.00059 -0.00121
Cu3 -0.00567 0.00068 -0.00743
Cu4 -0.00129 0.00005 -0.00132
Cu5 0.00008 -0.00054 0.00039
Cu6 -0.00072 0.00048 -0.00012
Cu7 0.00180 0.00064 -0.00011
Cu8 0.00752 0.00015 -0.02339
Cu9 -0.00489 0.00017 -0.00785
Cu10 -0.00124 0.00005 -0.00136
Ga1 0.00085 0.00079 0.00186
Sb1 0.00070 -0.00001 -0.00713
Sb2 0.00018 0.00006 -0.01069
Sb3 -0.00089 -0.00005 -0.00015
Sb4 -0.00228 0.00005 0.00172
Sb5 -0.00051 -0.00105 -0.00545
Sb6 0.00084 -0.00029 0.00056
La1 0.00034 -0.00015 -0.00018
La2 0.00228 0.00019 0.00093

Si4 moved by -0.00122 0.00000 0.01495
Si1 0.00399 -0.00096 0.00212
Si2 0.00288 0.00028 0.02753
Si3 -0.00089 0.00031 -0.00215
Si4 0.00014 0.00025 -0.09473
Si5 -0.00878 0.00025 0.00379
Cu1 -0.00174 -0.00045 0.00180
Cu2 0.00006 -0.00061 0.00126
Cu3 0.00580 0.00037 0.00597
Cu4 -0.00142 0.00008 0.00044
Cu5 -0.00008 -0.00058 0.00017
Cu6 -0.00052 0.00053 -0.00007
Cu7 -0.00318 0.00054 0.00443
Cu8 -0.00748 0.00010 0.02523
Cu9 0.00699 0.00011 0.00553
Cu10 -0.00048 0.00004 0.00209
Ga1 -0.00017 0.00072 0.00225
Sb1 0.00327 -0.00009 0.00416
Sb2 0.00292 -0.00004 0.00722
Sb3 -0.00104 -0.00027 0.00103
Sb4 -0.00094 0.00019 -0.00137
Sb5 -0.00507 -0.00055 0.00396
Sb6 0.00242 -0.00035 0.00089
La1 0.00097 -0.00003 -0.00035
La2 0.00232 0.00015 -0.00119

Si5 moved by 0.00000 -0.01500 -0.00001
Si1 -0.00175 -0.03819 0.00078
Si2 0.00135 -0.00516 0.00122
Si3 -0.00058 -0.00010 -0.00203
Si4 0.00121 -0.00419 -0.00072
Si5 -0.00044 0.09050 -0.00113
Cu1 0.00113 0.00167 -0.00059
Cu2 -0.00055 -0.00277 -0.00008
Cu3 0.00005 -0.00011 -0.00052
Cu4 -0.00136 0.00000 -0.00046
Cu5 0.00011 -0.00032 0.00032
Cu6 -0.00067 -0.00004 -0.00009
Cu7 -0.00064 0.00877 0.00242
Cu8 -0.00042 0.00051 0.00181
Cu9 0.00023 -0.04635 -0.00041
Cu10 -0.00086 -0.00024 0.00045
Ga1 0.00032 0.00089 0.00216
Sb1 0.00215 -0.00235 -0.00154
Sb2 0.00141 -0.00137 -0.00172
Sb3 -0.00098 -0.00151 0.00044
Sb4 -0.00177 0.00021 0.00017
Sb5 -0.00260 -0.00075 -0.00082
Sb6 0.00158 -0.00059 0.00077
La1 0.00070 0.00008 -0.00029
La2 0.00235 0.00140 -0.00013

Si5 moved by 0.00000 0.01500 0.00001
Si1 -0.00196 0.03613 0.00016
Si2 0.00141 0.00543 0.00090
Si3 -0.00049 0.00079 -0.00184
Si4 0.00132 0.00477 -0.00075
Si5 -0.00049 -0.09000 -0.00060
Cu1 0.00128 -0.00260 -0.00054
Cu2 -0.00061 0.00157 0.00007
Cu3 0.00022 0.00117 -0.00061
Cu4 -0.00134 0.00013 -0.00044
Cu5 -0.00010 -0.00080 0.00026
Cu6 -0.00058 0.00104 -0.00010
Cu7 -0.00048 -0.00758 0.00247
Cu8 -0.00030 -0.00026 0.00195
Cu9 -0.00004 0.04663 -0.00010
Cu10 -0.00084 0.00033 0.00033
Ga1 0.00037 0.00062 0.00201
Sb1 0.00186 0.00226 -0.00147
Sb2 0.00170 0.00138 -0.00186
Sb3 -0.00092 0.00119 0.00040
Sb4 -0.00152 0.00003 0.00026
Sb5 -0.00306 -0.00085 -0.00086
Sb6 0.00168 -0.00006 0.00066
La1 0.00061 -0.00025 -0.00019
La2 0.00228 -0.00106 -0.00009

Si5 moved by -0.01412 0.00505 0.00001
Si1 -0.00374 0.01146 0.00198
Si2 -0.00220 0.00184 0.00565
Si3 -0.00022 0.00042 -0.00157
Si4 -0.07141 0.00213 -0.00014
Si5 0.11625 -0.03075 -0.01967
Cu1 -0.00078 -0.00119 0.00887
Cu2 -0.00025 0.00009 0.00002
Cu3 -0.01272 0.00073 0.00381
Cu4 -0.00135 0.00007 -0.00070
Cu5 -0.00015 -0.00066 -0.00006
Cu6 -0.00045 0.00073 -0.00032
Cu7 -0.00637 -0.00225 -0.00525
Cu8 -0.00296 -0.00008 -0.00219
Cu9 -0.00963 0.01643 0.00982
Cu10 -0.00116 0.00012 -0.00037
Ga1 -0.00087 0.00070 0.00139
Sb1 0.00141 0.00070 -0.00095
Sb2 0.00043 0.00053 0.00382
Sb3 -0.00116 0.00031 0.00103
Sb4 -0.00214 0.00008 0.00224
Sb5 -0.00481 -0.00085 -0.00612
Sb6 0.00174 -0.00022 0.00097
La1 0.00061 -0.00010 -0.00148
La2 0.00194 -0.00025 -0.00079

Si5 moved by 0.01412 -0.00505 -0.00001
Si1 0.00049 -0.01349 0.00183
Si2 0.00493 -0.00157 -0.00338
Si3 -0.00085 0.00027 -0.00234
Si4 0.07941 -0.00127 -0.00184
Si5 -0.12335 0.03002 0.01690
Cu1 0.00344 0.00025 -0.00997
Cu2 -0.00088 -0.00131 0.00000
Cu3 0.01153 0.00028 -0.00446
Cu4 -0.00136 0.00007 -0.00018
Cu5 0.00015 -0.00047 0.00065
Cu6 -0.00080 0.00027 0.00014
Cu7 0.00513 0.00334 0.00939
Cu8 0.00227 0.00032 0.00590
Cu9 0.01147 -0.01506 -0.01166
Cu10 -0.00056 -0.00003 0.00117
Ga1 0.00161 0.00081 0.00275
Sb1 0.00260 -0.00081 -0.00195
Sb2 0.00267 -0.00050 -0.00751
Sb3 -0.00073 -0.00064 -0.00021
Sb4 -0.00111 0.00017 -0.00181
Sb5 -0.00095 -0.00074 0.00451
Sb6 0.00153 -0.00042 0.00046
La1 0.00069 -0.00008 0.00101
La2 0.00267 0.00060 0.00058

Si5 moved by 0.00122 0.00000 -0.01495
Si1 -0.00311 -0.00081 -0.02204
Si2 0.00630 0.00008 -0.00118
Si3 -0.00080 0.00035 -0.00217
Si4 0.01279 0.00036 -0.00531
Si5 -0.03001 -0.00001 0.11394
Cu1 0.00642 -0.00049 -0.02944
Cu2 -0.00145 -0.00058 -0.00196
Cu3 0.00637 0.00059 -0.00301
Cu4 -0.00120 0.00012 -0.00065
Cu5 0.00005 -0.00060 0.00066
Cu6 -0.00121 0.00047 -0.00010
Cu7 -0.00903 0.00056 -0.02228
Cu8 -0.00194 0.00010 0.00069
Cu9 0.01141 0.00009 -0.00568
Cu10 -0.00053 0.00012 0.00036
Ga1 0.00048 0.00077 0.00067
Sb1 0.00398 0.00012 -0.00864
Sb2 0.00756 0.00007 -0.00927
Sb3 -0.00102 -0.00021 -0.00161
Sb4 -0.00120 -0.00003 -0.00057
Sb5 -0.00902 -0.00089 -0.00494
Sb6 0.00117 -0.00024 0.00007
La1 0.00086 -0.00015 0.00117
La2 0.00313 0.00022 0.00125

Si5 moved by -0.00122 0.00000 0.01495
Si1 -0.00050 -0.00127 0.02466
Si2 -0.00367 0.00019 0.00308
Si3 -0.00027 0.00034 -0.00173
Si4 -0.01023 0.00021 0.00407
Si5 0.02949 0.00053 -0.11614
Cu1 -0.00455 -0.00043 0.03111
Cu2 0.00036 -0.00062 0.00204
Cu3 -0.00639 0.00047 0.00185
Cu4 -0.00151 0.00002 -0.00025
Cu5 -0.00005 -0.00052 -0.00007
Cu6 -0.00005 0.00054 -0.00010
Cu7 0.00684 0.00061 0.02482
Cu8 0.00126 0.00015 0.00311
Cu9 -0.00975 0.00019 0.00311
Cu10 -0.00123 -0.00002 0.00049
Ga1 0.00020 0.00074 0.00355
Sb1 0.00011 -0.00022 0.00552
Sb2 -0.00461 -0.00005 0.00583
Sb3 -0.00091 -0.00012 0.00248
Sb4 -0.00199 0.00028 0.00095
Sb5 0.00344 -0.00070 0.00341
Sb6 0.00208 -0.00040 0.00136
La1 0.00044 -0.00003 -0.00165
La2 0.00148 0.00012 -0.00150

Cu1 moved by 0.00000 -0.01500 -0.00001
Si1 -0.00164 -0.00122 0.00183
Si2 0.00135 -0.00048 0.00121
Si3 -0.00052 0.00024 -0.00196
Si4 0.00143 -0.00081 -0.00081
Si5 -0.00149 0.00241 -0.00115
Cu1 0.00120 0.07219 -0.00074
Cu2 -0.00056 0.00390 -0.00004
Cu3 0.00001 0.00256 -0.00049
Cu4 -0.00136 0.00009 -0.00042
Cu5 0.00000 -0.00032 0.00030
Cu6 -0.00060 0.00041 -0.00010
Cu7 -0.00064 0.00026 0.00216
Cu8 -0.00038 -0.00009 0.00186
Cu9 0.00083 -0.02546 -0.00165
Cu10 -0.00086 -0.00020 0.00040
Ga1 0.00033 0.00683 0.00184
Sb1 0.00195 -0.00039 -0.00147
Sb2 0.00074 -0.03132 -0.00094
Sb3 -0.00102 -0.00032 0.00038
Sb4 -0.00160 0.00002 0.00019
Sb5 -0.00174 -0.02834 -0.00072
Sb6 0.00160 -0.00057 0.00070
La1 0.00068 -0.00014 -0.00027
La2 0.00228 0.00077 -0.00011

Cu1 moved by 0.00000 0.01500 0.00001
Si1 -0.00169 -0.00088 0.00166
Si2 0.00132 0.00076 0.00106
Si3 -0.00054 0.00045 -0.00195
Si4 0.00147 0.00138 -0.00078
Si5 -0.00150 -0.00186 -0.00108
Cu1 0.00137 -0.07310 0.00010
Cu2 -0.00067 -0.00511 -0.00010
Cu3 0.00005 -0.00150 -0.00050
Cu4 -0.00136 0.00005 -0.00046
Cu5 0.00000 -0.00080 0.00028
Cu6 -0.00065 0.00060 -0.00009
Cu7 -0.00063 0.00092 0.00217
Cu8 -0.00039 0.00034 0.00189
Cu9 0.00068 0.02574 -0.00204
Cu10 -0.00085 0.00029 0.00041
Ga1 0.00033 -0.00532 0.00206
Sb1 0.00201 0.00029 -0.00144
Sb2 0.00117 0.03134 -0.00153
Sb3 -0.00096 0.00000 0.00045
Sb4 -0.00162 0.00023 0.00020
Sb5 -0.00218 0.02673 -0.00071
Sb6 0.00164 -0.00008 0.00073
La1 0.00063 -0.00004 -0.00021
La2 0.00236 -0.00043 -0.00013

Cu1 moved by -0.01412 0.00505 0.00001
Si1 -0.00232 -0.00098 0.00150
Si2 0.00137 0.00038 0.00174
Si3 -0.00106 0.00033 -0.00184
Si4 -0.00110 0.00066 0.00177
Si5 -0.00370 -0.00052 0.00382
Cu1 0.05958 -0.02506 0.00634
Cu2 -0.01013 -0.00207 -0.01427
Cu3 -0.00869 -0.00018 -0.00788
Cu4 -0.00127 0.00010 -0.00048
Cu5 -0.00015 -0.00063 0.00041
Cu6 -0.00024 0.00052 -0.00102
Cu7 -0.00079 0.00073 0.00276
Cu8 -0.00047 0.00020 0.00143
Cu9 0.00345 0.00896 -0.00663
Cu10 -0.00092 0.00011 0.00077
Ga1 0.00384 -0.00134 0.00774
Sb1 0.00163 0.00009 -0.00204
Sb2 -0.01422 0.01070 0.00374
Sb3 -0.00308 -0.00009 0.00014
Sb4 -0.00133 0.00022 0.00016
Sb5 -0.02479 0.00820 0.00103
Sb6 0.00189 -0.00025 0.00064
La1 0.00051 -0.00010 -0.00030
La2 0.00199 0.00002 0.00046

Cu1 moved by 0.01412 -0.00505 -0.00001
Si1 -0.00104 -0.00111 0.00205
Si2 0.00129 -0.00010 0.00054
Si3 0.00000 0.00036 -0.00206
Si4 0.00407 -0.00005 -0.00339
Si5 0.00058 0.00107 -0.00623
Cu1 -0.05782 0.02408 -0.00797
Cu2 0.00955 0.00098 0.01501
Cu3 0.00815 0.00119 0.00632
Cu4 -0.00144 0.00003 -0.00041
Cu5 0.00016 -0.00049 0.00017
Cu6 -0.00102 0.00048 0.00084
Cu7 -0.00050 0.00045 0.00158
Cu8 -0.00028 0.00006 0.00231
Cu9 -0.00138 -0.00838 0.00430
Cu10 -0.00079 -0.00002 0.00004
Ga1 -0.00313 0.00282 -0.00368
Sb1 0.00234 -0.00019 -0.00086
Sb2 0.01696 -0.00989 -0.00678
Sb3 0.00113 -0.00022 0.00071
Sb4 -0.00188 0.00003 0.00023
Sb5 0.02027 -0.01093 -0.00257
Sb6 0.00135 -0.00040 0.00080
La1 0.00080 -0.00007 -0.00019
La2 0.00263 0.00032 -0.00074

Cu1 moved by 0.00122 0.00000 -0.01495
Si1 -0.00169 -0.00103 0.00112
Si2 0.00137 0.00019 0.00112
Si3 -0.00047 0.00040 -0.00252
Si4 0.00179 0.00027 -0.00333
Si5 0.00895 0.00026 -0.03246
Cu1 0.00369 -0.00088 0.08296
Cu2 -0.01178 -0.00059 -0.00860
Cu3 -0.01126 0.00048 -0.00684
Cu4 -0.00142 0.00005 -0.00042
Cu5 -0.00003 -0.00055 0.00012
Cu6 -0.00053 0.00051 -0.00092
Cu7 -0.00109 0.00059 0.00298
Cu8 -0.00028 0.00010 0.00137
Cu9 -0.00569 0.00033 -0.01035
Cu10 -0.00048 0.00006 -0.00030
Ga1 -0.00168 0.00076 -0.02011
Sb1 0.00209 -0.00014 -0.00124
Sb2 0.01519 0.00019 -0.00498
Sb3 -0.00057 -0.00014 0.00025
Sb4 -0.00186 0.00018 0.00018
Sb5 0.00139 -0.00074 0.00153
Sb6 0.00142 -0.00040 0.00057
La1 0.00051 -0.00005 -0.00021
La2 0.00244 0.00016 0.00007

Cu1 moved by -0.00122 0.00000 0.01495
Si1 -0.00161 -0.00107 0.00235
Si2 0.00127 0.00009 0.00117
Si3 -0.00059 0.00030 -0.00137
Si4 0.00116 0.00030 0.00172
Si5 -0.01133 0.00028 0.02733
Cu1 -0.00105 -0.00005 -0.08301
Cu2 0.01133 -0.00061 0.00899
Cu3 0.01082 0.00057 0.00554
Cu4 -0.00129 0.00009 -0.00047
Cu5 0.00005 -0.00057 0.00047
Cu6 -0.00074 0.00049 0.00076
Cu7 -0.00018 0.00058 0.00138
Cu8 -0.00047 0.00015 0.00238
Cu9 0.00745 -0.00005 0.00787
Cu10 -0.00122 0.00004 0.00111
Ga1 0.00202 0.00076 0.02591
Sb1 0.00188 0.00004 -0.00168
Sb2 -0.01243 -0.00017 0.00139
Sb3 -0.00134 -0.00018 0.00065
Sb4 -0.00136 0.00007 0.00021
Sb5 -0.00716 -0.00085 -0.00299
Sb6 0.00181 -0.00025 0.00087
La1 0.00081 -0.00013 -0.00027
La2 0.00216 0.00018 -0.00029

Cu2 moved by 0.00000 -0.01500 -0.00001
Si1 -0.00161 0.00015 0.00182
Si2 0.00144 0.00075 0.00110
Si3 -0.00051 -0.00077 -0.00193
Si4 0.00137 -0.00100 -0.00079
Si5 -0.00149 -0.00190 -0.00123
Cu1 0.00133 0.00404 -0.00047
Cu2 -0.00088 0.04624 -0.00023
Cu3 -0.00003 0.00065 -0.00051
Cu4 -0.00135 0.00005 -0.00046
Cu5 0.00001 0.00092 0.00030
Cu6 -0.00049 0.00557 -0.00025
Cu7 -0.00068 0.00052 0.00214
Cu8 -0.00041 -0.00003 0.00186
Cu9 0.00100 -0.00004 -0.00108
Cu10 -0.00083 -0.00009 0.00037
Ga1 0.00050 0.00299 0.00202
Sb1 0.00197 -0.00070 -0.00147
Sb2 0.00122 0.00364 -0.00169
Sb3 -0.00053 -0.02951 0.00159
Sb4 -0.00159 0.00033 0.00021
Sb5 -0.00285 -0.03435 -0.00163
Sb6 0.00161 -0.00029 0.00064
La1 0.00063 0.00063 -0.00020
La2 0.00217 0.00219 -0.00012

Cu2 moved by 0.00000 0.01500 0.00001
Si1 -0.00172 -0.00226 0.00176
Si2 0.00124 -0.00047 0.00117
Si3 -0.00053 0.00146 -0.00198
Si4 0.00152 0.00157 -0.00080
Si5 -0.00142 0.00245 -0.00126
Cu1 0.00135 -0.00497 -0.00047
Cu2 -0.00082 -0.04744 0.00046
Cu3 -0.00001 0.00041 -0.00053
Cu4 -0.00135 0.00009 -0.00042
Cu5 -0.00002 -0.00204 0.00029
Cu6 -0.00066 -0.00457 -0.00011
Cu7 -0.00059 0.00065 0.00222
Cu8 -0.00035 0.00029 0.00190
Cu9 0.00100 0.00031 -0.00113
Cu10 -0.00087 0.00019 0.00043
Ga1 0.00037 -0.00149 0.00212
Sb1 0.00198 0.00061 -0.00151
Sb2 0.00153 -0.00363 -0.00189
Sb3 -0.00087 0.02919 0.00087
Sb4 -0.00164 -0.00009 0.00019
Sb5 -0.00290 0.03275 -0.00172
Sb6 0.00162 -0.00036 0.00078
La1 0.00069 -0.00081 -0.00022
La2 0.00245 -0.00185 -0.00015

Cu2 moved by -0.01412 0.00505 0.00001
Si1 -0.00198 -0.00141 0.00182
Si2 0.00144 -0.00008 0.00084
Si3 -0.00155 0.00068 -0.00251
Si4 0.00147 0.00078 -0.00137
Si5 -0.00112 0.00103 -0.00206
Cu1 -0.00884 -0.00196 -0.01260
Cu2 0.09714 -0.01623 -0.00758
Cu3 0.00145 0.00051 -0.00064
Cu4 -0.00141 0.00006 -0.00058
Cu5 0.00028 -0.00105 0.00008
Cu6 -0.00014 -0.00122 0.00358
Cu7 -0.00059 0.00058 0.00237
Cu8 -0.00046 0.00017 0.00238
Cu9 0.00187 0.00020 -0.00162
Cu10 -0.00097 0.00010 0.00038
Ga1 -0.03402 -0.00011 0.01044
Sb1 0.00176 0.00022 -0.00134
Sb2 -0.05449 -0.00118 0.00820
Sb3 -0.00013 0.00962 -0.00561
Sb4 -0.00159 0.00000 -0.00005
Sb5 -0.00369 0.01036 0.00068
Sb6 0.00160 -0.00033 0.00049
La1 0.00082 -0.00025 0.00018
La2 0.00314 -0.00050 0.00451

Cu2 moved by 0.01412 -0.00505 -0.00001
Si1 -0.00136 -0.00069 0.00176
Si2 0.00125 0.00035 0.00142
Si3 0.00047 0.00002 -0.00139
Si4 0.00145 -0.00021 -0.00020
Si5 -0.00179 -0.00049 -0.00039
Cu1 0.01080 0.00096 0.01083
Cu2 -0.09921 0.01538 0.00858
Cu3 -0.00150 0.00055 -0.00044
Cu4 -0.00129 0.00007 -0.00030
Cu5 -0.00026 -0.00008 0.00052
Cu6 -0.00100 0.00222 -0.00375
Cu7 -0.00070 0.00060 0.00198
Cu8 -0.00031 0.00008 0.00137
Cu9 0.00013 0.00008 -0.00064
Cu10 -0.00074 -0.00001 0.00043
Ga1 0.03269 0.00146 -0.00539
Sb1 0.00222 -0.00031 -0.00161
Sb2 0.06075 0.00139 -0.01311
Sb3 -0.00179 -0.01033 0.00658
Sb4 -0.00165 0.00024 0.00044
Sb5 -0.00183 -0.01187 -0.00233
Sb6 0.00165 -0.00032 0.00095
La1 0.00049 0.00007 -0.00063
La2 0.00151 0.00083 -0.00470

Cu2 moved by 0.00122 0.00000 -0.01495
Si1 -0.00137 -0.00100 0.00169
Si2 0.00115 0.00007 0.00153
Si3 -0.00116 0.00035 -0.00164
Si4 0.00107 0.00029 -0.00201
Si5 -0.00151 0.00019 -0.00317
Cu1 -0.01371 -0.00042 -0.00975
Cu2 -0.01729 -0.00094 0.07007
Cu3 0.00000 0.00056 -0.00063
Cu4 -0.00128 0.00006 -0.00019
Cu5 0.00001 -0.00055 0.00084
Cu6 0.00622 0.00048 -0.01474
Cu7 -0.00034 0.00063 0.00223
Cu8 -0.00053 0.00013 0.00172
Cu9 0.00051 0.00014 -0.00078
Cu10 -0.00076 0.00004 0.00060
Ga1 0.01370 0.00063 0.00053
Sb1 0.00212 0.00000 -0.00277
Sb2 0.01954 0.00009 -0.00465
Sb3 -0.01205 0.00016 -0.01394
Sb4 -0.00182 0.00011 0.00060
Sb5 0.00124 -0.00079 -0.02509
Sb6 0.00086 -0.00028 0.00028
La1 0.00105 -0.00014 0.00073
La2 0.00436 0.00019 -0.00149

Cu2 moved by -0.00122 0.00000 0.01495
Si1 -0.00199 -0.00110 0.00186
Si2 0.00155 0.00020 0.00071
Si3 0.00006 0.00034 -0.00225
Si4 0.00184 0.00028 0.00041
Si5 -0.00141 0.00035 0.00069
Cu1 0.01557 -0.00050 0.00834
Cu2 0.01696 -0.00025 -0.07078
Cu3 -0.00005 0.00049 -0.00046
Cu4 -0.00142 0.00008 -0.00071
Cu5 0.00005 -0.00057 -0.00021
Cu6 -0.00787 0.00052 0.01585
Cu7 -0.00094 0.00055 0.00213
Cu8 -0.00024 0.00012 0.00203
Cu9 0.00151 0.00013 -0.00149
Cu10 -0.00095 0.00005 0.00022
Ga1 -0.01339 0.00087 0.00358
Sb1 0.00189 -0.00010 -0.00016
Sb2 -0.01619 -0.00007 0.00107
Sb3 0.01050 -0.00048 0.01552
Sb4 -0.00143 0.00013 -0.00021
Sb5 -0.00694 -0.00081 0.02258
Sb6 0.00239 -0.00037 0.00120
La1 0.00025 -0.00004 -0.00119
La2 0.00026 0.00016 0.00129

Cu3 moved by 0.00000 -0.01500 -0.00001
Si1 -0.00179 -0.00172 0.00182
Si2 0.00147 0.00888 0.00123
Si3 -0.00051 0.00043 -0.00194
Si4 0.00047 -0.06705 -0.00174
Si5 -0.00143 -0.00037 -0.00116
Cu1 0.00121 0.00157 -0.00060
Cu2 -0.00055 -0.00048 0.00005
Cu3 -0.00024 0.09632 0.00035
Cu4 -0.00137 0.00000 -0.00041
Cu5 -0.00001 -0.00060 0.00029
Cu6 -0.00063 0.00041 -0.00013
Cu7 -0.00065 0.00136 0.00220
Cu8 -0.00036 -0.00072 0.00187
Cu9 0.00221 -0.03557 -0.00097
Cu10 -0.00087 -0.00043 0.00040
Ga1 0.00036 -0.00045 0.00210
Sb1 0.00201 0.00032 -0.00154
Sb2 0.00148 -0.00054 -0.00180
Sb3 -0.00097 0.00064 0.00052
Sb4 -0.00162 -0.00016 0.00014
Sb5 -0.00275 -0.00139 -0.00101
Sb6 0.00165 -0.00022 0.00069
La1 0.00061 -0.00004 -0.00022
La2 0.00228 -0.00017 -0.00014

Cu3 moved by 0.00000 0.01500 0.00001
Si1 -0.00164 -0.00039 0.00171
Si2 0.00122 -0.00860 0.00132
Si3 -0.00056 0.00026 -0.00196
Si4 0.00017 0.06763 -0.00212
Si5 -0.00145 0.00091 -0.00128
Cu1 0.00123 -0.00249 -0.00050
Cu2 -0.00059 -0.00072 -0.00002
Cu3 0.00053 -0.09526 0.00062
Cu4 -0.00134 0.00014 -0.00047
Cu5 0.00001 -0.00052 0.00029
Cu6 -0.00063 0.00059 -0.00008
Cu7 -0.00064 -0.00018 0.00217
Cu8 -0.00036 0.00097 0.00182
Cu9 0.00171 0.03584 -0.00098
Cu10 -0.00086 0.00052 0.00039
Ga1 0.00037 0.00196 0.00206
Sb1 0.00193 -0.00041 -0.00137
Sb2 0.00156 0.00056 -0.00190
Sb3 -0.00097 -0.00095 0.00029
Sb4 -0.00158 0.00041 0.00025
Sb5 -0.00273 -0.00022 -0.00065
Sb6 0.00159 -0.00042 0.00073
La1 0.00070 -0.00014 -0.00022
La2 0.00233 0.00052 -0.00009

Cu3 moved by -0.01412 0.00505 0.00001
Si1 -0.00765 -0.00082 0.00382
Si2 -0.00343 -0.00277 -0.00676
Si3 -0.00046 0.00034 -0.00182
Si4 -0.01228 0.02375 -0.00764
Si5 -0.01298 0.00046 0.00358
Cu1 -0.00694 -0.00113 -0.01131
Cu2 0.00089 -0.00065 0.00013
Cu3 0.07638 -0.03223 0.00723
Cu4 -0.00134 0.00011 -0.00044
Cu5 0.00013 -0.00053 0.00011
Cu6 -0.00032 0.00050 -0.00035
Cu7 -0.00048 0.00033 0.00127
Cu8 -0.00029 0.00046 0.00316
Cu9 -0.01289 0.01179 -0.00318
Cu10 -0.00087 0.00021 0.00002
Ga1 0.00041 0.00120 0.00159
Sb1 0.00179 -0.00017 -0.00201
Sb2 -0.00047 0.00011 -0.00303
Sb3 -0.00063 -0.00040 0.00174
Sb4 -0.00161 0.00021 0.00065
Sb5 -0.02133 -0.00053 0.01315
Sb6 0.00190 -0.00038 0.00106
La1 0.00041 -0.00013 -0.00022
La2 0.00206 0.00026 -0.00072

Cu3 moved by 0.01412 -0.00505 -0.00001
Si1 0.00419 -0.00127 -0.00035
Si2 0.00608 0.00297 0.00877
Si3 -0.00061 0.00035 -0.00208
Si4 0.01490 -0.02181 0.00553
Si5 0.01134 0.00019 -0.00646
Cu1 0.00991 0.00027 0.01090
Cu2 -0.00203 -0.00055 -0.00013
Cu3 -0.07734 0.03308 -0.00871
Cu4 -0.00137 0.00002 -0.00044
Cu5 -0.00013 -0.00059 0.00048
Cu6 -0.00094 0.00051 0.00015
Cu7 -0.00080 0.00085 0.00307
Cu8 -0.00046 -0.00019 0.00058
Cu9 0.01539 -0.01274 0.00108
Cu10 -0.00086 -0.00011 0.00079
Ga1 0.00032 0.00031 0.00256
Sb1 0.00219 0.00007 -0.00090
Sb2 0.00351 -0.00008 -0.00066
Sb3 -0.00130 0.00008 -0.00092
Sb4 -0.00160 0.00003 -0.00027
Sb5 0.01480 -0.00114 -0.01360
Sb6 0.00135 -0.00027 0.00037
La1 0.00089 -0.00005 -0.00023
La2 0.00255 0.00008 0.00047

Cu3 moved by 0.00122 0.00000 -0.01495
Si1 0.00363 -0.00098 -0.00050
Si2 -0.00637 0.00019 -0.02520
Si3 -0.00082 0.00037 -0.00207
Si4 -0.00953 0.00037 -0.00786
Si5 0.00416 0.00032 -0.00370
Cu1 -0.00532 -0.00045 -0.00623
Cu2 -0.00082 -0.00059 -0.00007
Cu3 0.00266 0.00043 0.06112
Cu4 -0.00128 0.00004 -0.00011
Cu5 -0.00002 -0.00056 0.00015
Cu6 -0.00077 0.00049 0.00025
Cu7 -0.00164 0.00051 0.00317
Cu8 -0.00226 0.00011 -0.00175
Cu9 0.00055 0.00015 0.00133
Cu10 -0.00056 0.00005 0.00174
Ga1 -0.00038 0.00069 0.00023
Sb1 0.00137 -0.00006 -0.00329
Sb2 0.00565 0.00011 -0.00231
Sb3 -0.00194 -0.00012 0.00114
Sb4 -0.00229 0.00009 -0.00015
Sb5 0.01096 -0.00093 -0.01552
Sb6 0.00183 -0.00030 0.00057
La1 0.00071 -0.00006 0.00058
La2 0.00246 0.00013 -0.00153

Cu3 moved by -0.00122 0.00000 0.01495
Si1 -0.00694 -0.00112 0.00398
Si2 0.00813 0.00009 0.02566
Si3 -0.00025 0.00033 -0.00184
Si4 0.01228 0.00020 0.00638
Si5 -0.00671 0.00022 0.00131
Cu1 0.00825 -0.00047 0.00545
Cu2 -0.00036 -0.00061 0.00014
Cu3 -0.00089 0.00062 -0.06144
Cu4 -0.00144 0.00009 -0.00077
Cu5 0.00001 -0.00056 0.00044
Cu6 -0.00050 0.00051 -0.00045
Cu7 0.00031 0.00066 0.00129
Cu8 0.00152 0.00015 0.00541
Cu9 0.00128 0.00012 -0.00364
Cu10 -0.00119 0.00005 -0.00091
Ga1 0.00115 0.00082 0.00397
Sb1 0.00257 -0.00004 0.00041
Sb2 -0.00267 -0.00009 -0.00144
Sb3 -0.00002 -0.00020 -0.00038
Sb4 -0.00093 0.00015 0.00048
Sb5 -0.01778 -0.00067 0.01483
Sb6 0.00141 -0.00035 0.00083
La1 0.00060 -0.00012 -0.00102
La2 0.00215 0.00021 0.00132

Cu4 moved by 0.00000 -0.01500 -0.00001
Si1 -0.00171 -0.00107 0.00174
Si2 0.00142 -0.00012 0.00114
Si3 -0.00051 0.00814 -0.00189
Si4 0.00146 0.00043 -0.00082
Si5 -0.00148 0.00021 -0.00117
Cu1 0.00127 -0.00044 -0.00053
Cu2 -0.00057 -0.00062 -0.00002
Cu3 0.00000 0.00045 -0.00054
Cu4 -0.00272 0.07720 0.00015
Cu5 -0.00006 0.00007 0.00023
Cu6 -0.00063 0.00026 -0.00010
Cu7 -0.00063 0.00067 0.00215
Cu8 -0.00040 -0.00019 0.00186
Cu9 0.00098 0.00009 -0.00107
Cu10 -0.00081 -0.00005 0.00044
Ga1 0.00044 0.00064 0.00208
Sb1 0.00193 0.00051 -0.00148
Sb2 0.00150 -0.00043 -0.00186
Sb3 -0.00105 0.00066 0.00044
Sb4 -0.00166 -0.00192 0.00012
Sb5 -0.00286 -0.00049 -0.00070
Sb6 0.00321 -0.07383 0.00009
La1 0.00052 -0.01009 -0.00024
La2 0.00235 -0.00008 -0.00005

Cu4 moved by 0.00000 0.01500 0.00001
Si1 -0.00164 -0.00103 0.00182
Si2 0.00128 0.00039 0.00113
Si3 -0.00034 -0.00745 -0.00178
Si4 0.00147 0.00014 -0.00079
Si5 -0.00144 0.00034 -0.00127
Cu1 0.00118 -0.00048 -0.00050
Cu2 -0.00055 -0.00058 0.00001
Cu3 -0.00005 0.00060 -0.00049
Cu4 -0.00305 -0.07707 -0.00006
Cu5 -0.00004 -0.00119 0.00019
Cu6 -0.00063 0.00075 -0.00005
Cu7 -0.00066 0.00051 0.00218
Cu8 -0.00038 0.00045 0.00188
Cu9 0.00102 0.00019 -0.00114
Cu10 -0.00091 0.00014 0.00041
Ga1 0.00029 0.00087 0.00209
Sb1 0.00205 -0.00060 -0.00141
Sb2 0.00156 0.00045 -0.00179
Sb3 -0.00089 -0.00098 0.00037
Sb4 -0.00157 0.00216 0.00007
Sb5 -0.00275 -0.00112 -0.00084
Sb6 0.00327 0.07319 0.00028
La1 0.00051 0.00992 -0.00016
La2 0.00226 0.00042 -0.00017

Cu4 moved by -0.01412 0.00505 0.00001
Si1 -0.00197 -0.00108 0.00141
Si2 0.00130 0.00027 0.00081
Si3 -0.04116 -0.00245 -0.03330
Si4 0.00155 0.00019 -0.00073
Si5 -0.00145 0.00028 -0.00109
Cu1 0.00129 -0.00047 -0.00056
Cu2 -0.00062 -0.00059 0.00006
Cu3 -0.00002 0.00054 -0.00043
Cu4 0.07453 -0.02483 0.01857
Cu5 0.00496 -0.00075 0.00026
Cu6 -0.00086 0.00061 0.00018
Cu7 -0.00021 0.00057 0.00189
Cu8 -0.00076 0.00026 0.00146
Cu9 0.00084 0.00016 -0.00120
Cu10 -0.00132 0.00006 0.00073
Ga1 0.00016 0.00080 0.00224
Sb1 0.00294 -0.00028 0.00142
Sb2 0.00144 0.00017 -0.00159
Sb3 -0.00101 -0.00050 -0.00026
Sb4 -0.00243 0.00085 -0.00457
Sb5 -0.00277 -0.00087 -0.00085
Sb6 -0.02337 0.02334 0.00887
La1 -0.01249 0.00344 0.00460
La2 0.00140 0.00029 0.00208

Cu4 moved by 0.01412 -0.00505 -0.00001
Si1 -0.00138 -0.00102 0.00214
Si2 0.00138 0.00001 0.00146
Si3 0.03815 0.00288 0.02757
Si4 0.00137 0.00039 -0.00088
Si5 -0.00146 0.00026 -0.00135
Cu1 0.00116 -0.00046 -0.00046
Cu2 -0.00051 -0.00061 -0.00007
Cu3 -0.00002 0.00052 -0.00060
Cu4 -0.07616 0.02690 -0.01705
Cu5 -0.00494 -0.00030 0.00029
Cu6 -0.00039 0.00038 -0.00038
Cu7 -0.00106 0.00061 0.00245
Cu8 -0.00001 -0.00001 0.00228
Cu9 0.00114 0.00011 -0.00102
Cu10 -0.00037 0.00004 0.00010
Ga1 0.00055 0.00071 0.00193
Sb1 0.00104 0.00019 -0.00427
Sb2 0.00163 -0.00015 -0.00206
Sb3 -0.00094 0.00017 0.00105
Sb4 -0.00083 -0.00059 0.00485
Sb5 -0.00284 -0.00073 -0.00068
Sb6 0.02755 -0.02594 -0.00810
La1 0.01371 -0.00345 -0.00491
La2 0.00324 0.00007 -0.00230

Cu4 moved by 0.00122 0.00000 -0.01495
Si1 -0.00149 -0.00100 0.00216
Si2 0.00135 0.00015 0.00179
Si3 -0.03192 0.00035 -0.02715
Si4 0.00169 0.00029 -0.00167
Si5 -0.00174 0.00026 -0.00145
Cu1 0.00119 -0.00044 -0.00048
Cu2 -0.00071 -0.00062 0.00025
Cu3 -0.00001 0.00056 -0.00019
Cu4 0.01147 0.00016 0.06800
Cu5 -0.00004 -0.00050 -0.00022
Cu6 -0.00119 0.00049 -0.00186
Cu7 -0.00128 0.00056 0.00151
Cu8 -0.00014 0.00011 0.00078
Cu9 0.00119 0.00016 -0.00084
Cu10 -0.00043 0.00002 -0.00041
Ga1 0.00032 0.00073 0.00185
Sb1 0.00366 -0.00003 -0.00298
Sb2 0.00158 0.00009 -0.00281
Sb3 -0.00038 -0.00015 0.00075
Sb4 -0.00716 0.00002 -0.03495
Sb5 -0.00311 -0.00089 -0.00091
Sb6 0.01783 -0.00040 0.00380
La1 0.00542 -0.00003 -0.00059
La2 0.00390 0.00013 -0.00438

Cu4 moved by -0.00122 0.00000 0.01495
Si1 -0.00186 -0.00110 0.00140
Si2 0.00134 0.00013 0.00051
Si3 0.02956 0.00034 0.02278
Si4 0.00124 0.00029 0.00006
Si5 -0.00118 0.00028 -0.00098
Cu1 0.00126 -0.00048 -0.00054
Cu2 -0.00041 -0.00058 -0.00024
Cu3 -0.00003 0.00050 -0.00084
Cu4 -0.01332 -0.00002 -0.07151
Cu5 0.00000 -0.00061 0.00068
Cu6 -0.00007 0.00051 0.00166
Cu7 0.00002 0.00062 0.00281
Cu8 -0.00062 0.00014 0.00289
Cu9 0.00080 0.00011 -0.00137
Cu10 -0.00129 0.00007 0.00131
Ga1 0.00040 0.00078 0.00232
Sb1 0.00028 -0.00006 0.00014
Sb2 0.00147 -0.00007 -0.00085
Sb3 -0.00154 -0.00017 -0.00004
Sb4 0.00432 0.00023 0.03845
Sb5 -0.00250 -0.00071 -0.00063
Sb6 -0.01455 -0.00024 -0.00212
La1 -0.00416 -0.00014 0.00014
La2 0.00082 0.00021 0.00397

Cu5 moved by 0.00000 -0.01500 -0.00001
Si1 -0.00166 -0.00115 0.00182
Si2 0.00131 0.00020 0.00114
Si3 -0.00178 -0.08245 -0.00129
Si4 0.00148 0.00030 -0.00077
Si5 -0.00147 0.00051 -0.00126
Cu1 0.00124 -0.00022 -0.00051
Cu2 -0.00054 0.00088 -0.00001
Cu3 -0.00001 0.00048 -0.00051
Cu4 -0.00131 0.00070 -0.00031
Cu5 0.00132 0.08277 -0.00026
Cu6 -0.00069 -0.00516 -0.00025
Cu7 -0.00064 0.00074 0.00220
Cu8 -0.00040 0.00012 0.00186
Cu9 0.00100 0.00023 -0.00111
Cu10 -0.00087 0.00011 0.00042
Ga1 0.00032 0.00077 0.00206
Sb1 0.00204 0.00016 -0.00149
Sb2 0.00153 -0.00020 -0.00178
Sb3 -0.00099 0.00000 0.00038
Sb4 -0.00159 -0.00019 0.00018
Sb5 -0.00278 -0.00005 -0.00081
Sb6 0.00146 0.00266 0.00067
La1 0.00072 0.00071 -0.00023
La2 0.00233 -0.00194 -0.00014

Cu5 moved by 0.00000 0.01500 0.00001
Si1 -0.00168 -0.00095 0.00175
Si2 0.00137 0.00008 0.00114
Si3 -0.00229 0.08316 -0.00110
Si4 0.00145 0.00027 -0.00082
Si5 -0.00145 0.00003 -0.00117
Cu1 0.00121 -0.00070 -0.00053
Cu2 -0.00058 -0.00209 -0.00004
Cu3 -0.00004 0.00057 -0.00051
Cu4 -0.00128 -0.00056 -0.00042
Cu5 0.00192 -0.08393 -0.00011
Cu6 -0.00071 0.00617 -0.00060
Cu7 -0.00064 0.00044 0.00214
Cu8 -0.00037 0.00013 0.00189
Cu9 0.00100 0.00005 -0.00111
Cu10 -0.00083 -0.00002 0.00039
Ga1 0.00041 0.00074 0.00209
Sb1 0.00192 -0.00026 -0.00146
Sb2 0.00152 0.00021 -0.00187
Sb3 -0.00108 -0.00032 0.00060
Sb4 -0.00162 0.00043 0.00019
Sb5 -0.00280 -0.00155 -0.00073
Sb6 0.00156 -0.00331 0.00068
La1 0.00063 -0.00088 -0.00026
La2 0.00235 0.00228 -0.00016

Cu5 moved by -0.01412 0.00505 0.00001
Si1 -0.00157 -0.00108 0.00176
Si2 0.00101 0.00011 0.00108
Si3 -0.01990 0.02932 0.01375
Si4 0.00168 0.00031 -0.00071
Si5 -0.00157 0.00028 -0.00116
Cu1 0.00106 -0.00054 -0.00057
Cu2 -0.00029 -0.00108 0.00000
Cu3 0.00010 0.00053 -0.00052
Cu4 0.00359 -0.00019 -0.00006
Cu5 0.04989 -0.02996 -0.00623
Cu6 -0.00071 0.00253 -0.00365
Cu7 -0.00050 0.00053 0.00225
Cu8 -0.00032 0.00013 0.00172
Cu9 0.00071 0.00010 -0.00128
Cu10 -0.00057 0.00002 0.00060
Ga1 0.00165 0.00066 0.00195
Sb1 0.00204 -0.00004 -0.00043
Sb2 0.00140 0.00014 -0.00172
Sb3 -0.00346 -0.00013 0.00410
Sb4 -0.00233 0.00016 0.00083
Sb5 -0.00256 -0.00104 0.00004
Sb6 -0.01454 -0.00132 -0.01152
La1 -0.00017 -0.00032 0.00083
La2 -0.01463 0.00088 -0.00103

Cu5 moved by 0.01412 -0.00505 -0.00001
Si1 -0.00177 -0.00102 0.00181
Si2 0.00167 0.00017 0.00120
Si3 0.01835 -0.02674 -0.01698
Si4 0.00124 0.00026 -0.00088
Si5 -0.00135 0.00026 -0.00127
Cu1 0.00138 -0.00038 -0.00046
Cu2 -0.00083 -0.00011 -0.00001
Cu3 -0.00014 0.00052 -0.00051
Cu4 -0.00632 0.00026 -0.00079
Cu5 -0.04995 0.02678 0.00561
Cu6 -0.00053 -0.00138 0.00338
Cu7 -0.00078 0.00064 0.00209
Cu8 -0.00045 0.00012 0.00203
Cu9 0.00129 0.00018 -0.00094
Cu10 -0.00113 0.00008 0.00023
Ga1 -0.00092 0.00086 0.00217
Sb1 0.00193 -0.00006 -0.00247
Sb2 0.00167 -0.00013 -0.00194
Sb3 0.00137 -0.00018 -0.00327
Sb4 -0.00091 0.00008 -0.00043
Sb5 -0.00303 -0.00055 -0.00158
Sb6 0.01876 0.00081 0.01382
La1 0.00151 0.00013 -0.00139
La2 0.01895 -0.00061 0.00059

Cu5 moved by 0.00122 0.00000 -0.01495
Si1 -0.00202 -0.00102 0.00170
Si2 0.00173 0.00012 0.00114
Si3 0.01352 0.00019 -0.00076
Si4 0.00154 0.00028 -0.00069
Si5 -0.00180 0.00029 -0.00088
Cu1 0.00136 -0.00045 -0.00068
Cu2 -0.00082 -0.00060 0.00049
Cu3 -0.00023 0.00053 -0.00067
Cu4 -0.00177 0.00009 -0.00088
Cu5 -0.01095 -0.00061 0.05102
Cu6 -0.00329 0.00070 -0.00130
Cu7 -0.00065 0.00056 0.00205
Cu8 -0.00033 0.00012 0.00131
Cu9 0.00105 0.00015 -0.00043
Cu10 -0.00066 0.00003 0.00036
Ga1 0.00015 0.00076 0.00200
Sb1 0.00132 -0.00010 -0.00141
Sb2 0.00157 0.00003 -0.00158
Sb3 0.00997 -0.00021 -0.02939
Sb4 -0.00131 0.00022 0.00153
Sb5 -0.00287 -0.00085 -0.00287
Sb6 -0.01046 -0.00035 -0.00910
La1 0.00696 -0.00011 -0.01018
La2 -0.00200 0.00023 -0.00078

Cu5 moved by -0.00122 0.00000 0.01495
Si1 -0.00132 -0.00108 0.00188
Si2 0.00095 0.00016 0.00114
Si3 -0.01455 0.00050 -0.00367
Si4 0.00139 0.00029 -0.00091
Si5 -0.00110 0.00025 -0.00155
Cu1 0.00108 -0.00047 -0.00036
Cu2 -0.00030 -0.00061 -0.00053
Cu3 0.00019 0.00052 -0.00036
Cu4 -0.00090 0.00005 0.00010
Cu5 0.01023 -0.00052 -0.04793
Cu6 0.00181 0.00032 0.00081
Cu7 -0.00062 0.00062 0.00230
Cu8 -0.00044 0.00013 0.00243
Cu9 0.00094 0.00013 -0.00179
Cu10 -0.00103 0.00007 0.00046
Ga1 0.00055 0.00075 0.00213
Sb1 0.00264 0.00000 -0.00151
Sb2 0.00151 -0.00002 -0.00209
Sb3 -0.01131 -0.00011 0.02787
Sb4 -0.00191 0.00003 -0.00111
Sb5 -0.00275 -0.00075 0.00134
Sb6 0.01411 -0.00030 0.01066
La1 -0.00583 -0.00007 0.01011
La2 0.00667 0.00011 0.00057

Cu6 moved by 0.00000 -0.01500 -0.00001
Si1 -0.00166 -0.00081 0.00184
Si2 0.00129 0.00016 0.00116
Si3 -0.00056 0.00511 -0.00238
Si4 0.00144 0.00029 -0.00083
Si5 -0.00140 -0.00027 -0.00126
Cu1 0.00121 -0.00056 -0.00050
Cu2 -0.00057 0.00447 0.00002
Cu3 -0.00005 0.00044 -0.00053
Cu4 -0.00133 -0.00018 -0.00047
Cu5 0.00014 -0.00623 0.00083
Cu6 -0.00227 0.08072 0.00064
Cu7 -0.00063 0.00040 0.00221
Cu8 -0.00036 0.00008 0.00193
Cu9 0.00099 -0.00009 -0.00109
Cu10 -0.00086 0.00004 0.00042
Ga1 0.00051 0.00159 0.00216
Sb1 0.00199 -0.00033 -0.00148
Sb2 0.00154 -0.00235 -0.00185
Sb3 0.00063 -0.07060 -0.00077
Sb4 -0.00168 0.00043 0.00007
Sb5 -0.00281 0.00006 -0.00072
Sb6 0.00162 -0.00103 0.00077
La1 0.00063 -0.00043 -0.00022
La2 0.00219 -0.01091 0.00006

Cu6 moved by 0.00000 0.01500 0.00001
Si1 -0.00168 -0.00130 0.00174
Si2 0.00139 0.00012 0.00112
Si3 -0.00046 -0.00442 -0.00193
Si4 0.00149 0.00028 -0.00077
Si5 -0.00151 0.00081 -0.00119
Cu1 0.00123 -0.00036 -0.00051
Cu2 -0.00056 -0.00567 0.00007
Cu3 0.00002 0.00062 -0.00050
Cu4 -0.00140 0.00031 -0.00045
Cu5 0.00005 0.00510 0.00044
Cu6 -0.00191 -0.07970 0.00042
Cu7 -0.00065 0.00077 0.00214
Cu8 -0.00041 0.00017 0.00183
Cu9 0.00100 0.00037 -0.00113
Cu10 -0.00085 0.00005 0.00039
Ga1 0.00050 -0.00008 0.00225
Sb1 0.00201 0.00024 -0.00145
Sb2 0.00152 0.00236 -0.00185
Sb3 0.00012 0.07028 -0.00043
Sb4 -0.00156 -0.00018 0.00030
Sb5 -0.00279 -0.00166 -0.00077
Sb6 0.00165 0.00038 0.00070
La1 0.00066 0.00025 -0.00024
La2 0.00213 0.01126 -0.00018

Cu6 moved by -0.01412 0.00505 0.00001
Si1 -0.00187 -0.00112 0.00190
Si2 0.00139 0.00010 0.00119
Si3 -0.00437 -0.00125 0.00858
Si4 0.00124 0.00035 -0.00091
Si5 -0.00131 0.00042 -0.00175
Cu1 0.00163 -0.00040 -0.00039
Cu2 -0.00013 -0.00221 0.00669
Cu3 0.00030 0.00055 -0.00061
Cu4 -0.00161 0.00016 -0.00099
Cu5 -0.00009 0.00129 -0.00213
Cu6 0.07497 -0.02578 -0.00036
Cu7 -0.00050 0.00066 0.00239
Cu8 -0.00046 0.00014 0.00216
Cu9 0.00096 0.00021 -0.00110
Cu10 -0.00083 0.00008 0.00038
Ga1 -0.02549 0.00047 -0.03026
Sb1 0.00200 0.00004 -0.00159
Sb2 0.00011 0.00063 -0.00043
Sb3 -0.02570 0.02265 0.01164
Sb4 -0.00225 0.00003 0.00000
Sb5 -0.00354 -0.00097 0.00049
Sb6 -0.00036 -0.00007 0.00306
La1 0.00061 0.00001 -0.00027
La2 -0.01471 0.00402 0.00230

Cu6 moved by 0.01412 -0.00505 -0.00001
Si1 -0.00148 -0.00099 0.00168
Si2 0.00131 0.00017 0.00108
Si3 0.00343 0.00185 -0.01254
Si4 0.00168 0.00023 -0.00069
Si5 -0.00159 0.00014 -0.00070
Cu1 0.00082 -0.00052 -0.00064
Cu2 -0.00105 0.00105 -0.00672
Cu3 -0.00034 0.00050 -0.00042
Cu4 -0.00111 -0.00001 0.00010
Cu5 0.00012 -0.00254 0.00282
Cu6 -0.07581 0.02864 0.00231
Cu7 -0.00078 0.00051 0.00195
Cu8 -0.00031 0.00011 0.00160
Cu9 0.00104 0.00007 -0.00111
Cu10 -0.00088 0.00001 0.00043
Ga1 0.02523 0.00087 0.03285
Sb1 0.00199 -0.00014 -0.00135
Sb2 0.00298 -0.00059 -0.00329
Sb3 0.02422 -0.02471 -0.01164
Sb4 -0.00099 0.00022 0.00038
Sb5 -0.00209 -0.00064 -0.00202
Sb6 0.00359 -0.00058 -0.00151
La1 0.00070 -0.00018 -0.00018
La2 0.01933 -0.00346 -0.00241

Cu6 moved by 0.00122 0.00000 -0.01495
Si1 -0.00157 -0.00108 0.00164
Si2 0.00126 0.00019 0.00134
Si3 0.01236 0.00026 -0.07265
Si4 0.00144 0.00026 -0.00081
Si5 -0.00171 0.00028 -0.00120
Cu1 0.00020 -0.00047 -0.00148
Cu2 0.00345 -0.00067 -0.01622
Cu3 -0.00033 0.00050 -0.00019
Cu4 -0.00105 0.00004 -0.00213
Cu5 -0.00357 -0.00039 -0.00071
Cu6 -0.00755 0.00061 0.13576
Cu7 -0.00074 0.00062 0.00205
Cu8 -0.00037 0.00013 0.00207
Cu9 0.00062 0.00013 -0.00099
Cu10 -0.00102 0.00003 -0.00005
Ga1 -0.03142 0.00074 -0.02908
Sb1 0.00157 0.00004 -0.00240
Sb2 0.00297 0.00008 -0.00434
Sb3 0.01736 -0.00028 -0.00441
Sb4 -0.00044 0.00003 -0.00027
Sb5 -0.00254 -0.00081 -0.00170
Sb6 0.00241 -0.00036 -0.00112
La1 0.00061 -0.00003 0.00000
La2 0.00803 0.00014 -0.00314

Cu6 moved by -0.00122 0.00000 0.01495
Si1 -0.00178 -0.00103 0.00192
Si2 0.00143 0.00009 0.00093
Si3 -0.01451 0.00044 0.07395
Si4 0.00147 0.00032 -0.00078
Si5 -0.00120 0.00026 -0.00125
Cu1 0.00223 -0.00045 0.00039
Cu2 -0.00417 -0.00053 0.01490
Cu3 0.00027 0.00055 -0.00085
Cu4 -0.00166 0.00009 0.00125
Cu5 0.00374 -0.00073 0.00157
Cu6 0.00814 0.00040 -0.13881
Cu7 -0.00055 0.00056 0.00228
Cu8 -0.00040 0.00012 0.00167
Cu9 0.00137 0.00014 -0.00123
Cu10 -0.00069 0.00006 0.00086
Ga1 0.03055 0.00077 0.03205
Sb1 0.00242 -0.00014 -0.00052
Sb2 0.00010 -0.00006 0.00057
Sb3 -0.01902 -0.00004 0.00542
Sb4 -0.00278 0.00021 0.00066
Sb5 -0.00306 -0.00079 0.00001
Sb6 0.00082 -0.00029 0.00264
La1 0.00070 -0.00014 -0.00044
La2 -0.00343 0.00020 0.00279

Cu7 moved by 0.00000 -0.01500 -0.00001
Si1 -0.00026 -0.07030 0.00310
Si2 0.00136 -0.00066 0.00108
Si3 -0.00052 0.00018 -0.00189
Si4 0.00155 -0.00055 -0.00074
Si5 -0.00152 0.00845 -0.00137
Cu1 0.00127 -0.00079 -0.00050
Cu2 -0.00060 -0.00067 0.00004
Cu3 -0.00002 0.00130 -0.00060
Cu4 -0.00135 0.00015 -0.00048
Cu5 -0.00001 -0.00041 0.00026
Cu6 -0.00061 0.00032 -0.00007
Cu7 -0.00111 0.09845 0.00096
Cu8 -0.00129 -0.03403 0.00176
Cu9 0.00096 -0.00023 -0.00104
Cu10 -0.00085 0.00100 0.00043
Ga1 0.00037 0.00097 0.00206
Sb1 0.00177 -0.00046 -0.00148
Sb2 0.00159 -0.00070 -0.00186
Sb3 -0.00096 -0.00019 0.00040
Sb4 -0.00155 -0.00048 0.00035
Sb5 -0.00286 -0.00057 -0.00081
Sb6 0.00165 -0.00019 0.00072
La1 0.00065 -0.00048 -0.00017
La2 0.00231 -0.00010 -0.00013

Cu7 moved by 0.00000 0.01500 0.00001
Si1 -0.00070 0.06818 0.00280
Si2 0.00129 0.00094 0.00121
Si3 -0.00054 0.00051 -0.00201
Si4 0.00147 0.00113 -0.00085
Si5 -0.00142 -0.00791 -0.00128
Cu1 0.00120 -0.00013 -0.00052
Cu2 -0.00053 -0.00054 -0.00005
Cu3 -0.00001 -0.00024 -0.00044
Cu4 -0.00136 -0.00001 -0.00042
Cu5 0.00000 -0.00071 0.00032
Cu6 -0.00064 0.00069 -0.00013
Cu7 -0.00070 -0.09724 0.00127
Cu8 -0.00135 0.03428 0.00173
Cu9 0.00099 0.00050 -0.00111
Cu10 -0.00082 -0.00090 0.00045
Ga1 0.00034 0.00054 0.00211
Sb1 0.00214 0.00036 -0.00136
Sb2 0.00146 0.00072 -0.00178
Sb3 -0.00097 -0.00013 0.00043
Sb4 -0.00166 0.00072 0.00008
Sb5 -0.00276 -0.00103 -0.00075
Sb6 0.00159 -0.00046 0.00070
La1 0.00067 0.00030 -0.00030
La2 0.00230 0.00044 -0.00011

Cu7 moved by -0.01412 0.00505 0.00001
Si1 -0.01485 0.02180 -0.00471
Si2 -0.01121 0.00038 0.00652
Si3 -0.00067 0.00042 -0.00196
Si4 -0.00404 0.00052 0.00112
Si5 -0.00722 -0.00252 -0.00902
Cu1 0.00108 -0.00036 -0.00097
Cu2 -0.00051 -0.00062 0.00027
Cu3 0.00014 0.00026 -0.00139
Cu4 -0.00093 0.00005 -0.00100
Cu5 0.00013 -0.00061 0.00030
Cu6 -0.00049 0.00057 -0.00019
Cu7 0.07271 -0.03241 0.01297
Cu8 -0.01460 0.01223 -0.00052
Cu9 0.00142 0.00027 0.00010
Cu10 -0.01106 -0.00028 -0.01009
Ga1 0.00043 0.00073 0.00210
Sb1 -0.00776 0.00018 0.00982
Sb2 0.00112 0.00024 -0.00162
Sb3 -0.00119 -0.00017 0.00082
Sb4 -0.00501 0.00024 -0.00067
Sb5 -0.00217 -0.00082 -0.00124
Sb6 0.00162 -0.00037 0.00067
La1 0.00064 0.00002 -0.00101
La2 0.00242 0.00025 -0.00032

Cu7 moved by 0.01412 -0.00505 -0.00001
Si1 0.01181 -0.02533 0.00882
Si2 0.01269 -0.00022 -0.00382
Si3 -0.00038 0.00027 -0.00194
Si4 0.00708 0.00004 -0.00264
Si5 0.00430 0.00313 0.00687
Cu1 0.00139 -0.00057 -0.00007
Cu2 -0.00062 -0.00058 -0.00028
Cu3 -0.00018 0.00079 0.00038
Cu4 -0.00179 0.00008 0.00014
Cu5 -0.00014 -0.00051 0.00029
Cu6 -0.00077 0.00043 -0.00002
Cu7 -0.07273 0.03393 -0.00831
Cu8 0.01331 -0.01080 0.00417
Cu9 0.00056 -0.00001 -0.00229
Cu10 0.00878 0.00031 0.01025
Ga1 0.00028 0.00078 0.00207
Sb1 0.01239 -0.00021 -0.01370
Sb2 0.00193 -0.00022 -0.00203
Sb3 -0.00074 -0.00015 -0.00002
Sb4 0.00174 0.00000 0.00110
Sb5 -0.00344 -0.00079 -0.00032
Sb6 0.00162 -0.00028 0.00075
La1 0.00069 -0.00020 0.00052
La2 0.00220 0.00009 0.00008

Cu7 moved by 0.00122 0.00000 -0.01495
Si1 -0.01422 -0.00098 -0.00518
Si2 0.00712 0.00017 -0.00244
Si3 -0.00072 0.00034 -0.00172
Si4 0.00606 0.00022 -0.00286
Si5 -0.00827 0.00026 -0.02378
Cu1 0.00188 -0.00047 0.00036
Cu2 -0.00037 -0.00064 0.00004
Cu3 -0.00096 0.00054 0.00037
Cu4 -0.00169 0.00005 -0.00107
Cu5 0.00008 -0.00053 0.00017
Cu6 -0.00040 0.00053 -0.00018
Cu7 0.00348 0.00046 0.06388
Cu8 0.00001 0.00011 0.00343
Cu9 -0.00085 0.00017 -0.00482
Cu10 -0.00849 0.00003 -0.00535
Ga1 0.00026 0.00077 0.00178
Sb1 0.01295 -0.00008 -0.01854
Sb2 0.00115 -0.00002 -0.00230
Sb3 -0.00051 -0.00010 0.00099
Sb4 0.00344 0.00021 -0.00082
Sb5 -0.00354 -0.00072 -0.00211
Sb6 0.00131 -0.00031 0.00098
La1 0.00018 -0.00018 -0.00114
La2 0.00211 0.00014 0.00029

Cu7 moved by -0.00122 0.00000 0.01495
Si1 0.01102 -0.00112 0.00864
Si2 -0.00476 0.00010 0.00468
Si3 -0.00034 0.00035 -0.00216
Si4 -0.00314 0.00036 0.00134
Si5 0.00628 0.00028 0.02321
Cu1 0.00061 -0.00046 -0.00142
Cu2 -0.00075 -0.00057 -0.00005
Cu3 0.00096 0.00051 -0.00151
Cu4 -0.00102 0.00008 0.00017
Cu5 -0.00009 -0.00059 0.00041
Cu6 -0.00086 0.00047 -0.00001
Cu7 -0.00641 0.00072 -0.06037
Cu8 -0.00064 0.00014 0.00044
Cu9 0.00282 0.00011 0.00270
Cu10 0.00632 0.00006 0.00596
Ga1 0.00046 0.00074 0.00239
Sb1 -0.00780 -0.00002 0.01477
Sb2 0.00191 0.00003 -0.00130
Sb3 -0.00142 -0.00022 -0.00019
Sb4 -0.00664 0.00004 0.00128
Sb5 -0.00210 -0.00089 0.00050
Sb6 0.00194 -0.00034 0.00044
La1 0.00114 0.00000 0.00061
La2 0.00251 0.00020 -0.00055

Cu8 moved by 0.00000 -0.01500 -0.00001
Si1 -0.00156 -0.00230 0.00178
Si2 0.00031 -0.04563 0.00206
Si3 -0.00059 0.00033 -0.00198
Si4 0.00140 0.00816 -0.00091
Si5 -0.00152 0.00066 -0.00120
Cu1 0.00122 -0.00068 -0.00054
Cu2 -0.00057 -0.00076 0.00000
Cu3 0.00004 -0.00032 -0.00050
Cu4 -0.00132 -0.00025 -0.00044
Cu5 0.00001 -0.00057 0.00029
Cu6 -0.00063 0.00045 -0.00010
Cu7 0.00028 -0.03357 0.00226
Cu8 -0.00004 0.09943 0.00173
Cu9 0.00101 0.00028 -0.00109
Cu10 -0.00107 -0.02962 -0.00043
Ga1 0.00034 0.00075 0.00205
Sb1 0.00192 0.00301 -0.00141
Sb2 0.00151 0.00006 -0.00181
Sb3 -0.00097 -0.00028 0.00035
Sb4 -0.00164 0.00230 0.00024
Sb5 -0.00277 -0.00038 -0.00084
Sb6 0.00166 -0.00082 0.00067
La1 0.00068 -0.00062 -0.00021
La2 0.00228 0.00035 0.00001

Cu8 moved by 0.00000 0.01500 0.00001
Si1 -0.00171 0.00020 0.00177
Si2 0.00052 0.04590 0.00189
Si3 -0.00048 0.00036 -0.00193
Si4 0.00147 -0.00759 -0.00093
Si5 -0.00137 -0.00012 -0.00114
Cu1 0.00123 -0.00024 -0.00048
Cu2 -0.00055 -0.00044 -0.00001
Cu3 -0.00004 0.00137 -0.00046
Cu4 -0.00138 0.00039 -0.00042
Cu5 0.00000 -0.00055 0.00030
Cu6 -0.00062 0.00055 -0.00011
Cu7 0.00029 0.03475 0.00227
Cu8 -0.00030 -0.09917 0.00184
Cu9 0.00098 -0.00001 -0.00112
Cu10 -0.00115 0.02971 -0.00030
Ga1 0.00037 0.00076 0.00212
Sb1 0.00215 -0.00311 -0.00155
Sb2 0.00154 -0.00004 -0.00184
Sb3 -0.00097 -0.00004 0.00046
Sb4 -0.00167 -0.00205 0.00015
Sb5 -0.00286 -0.00123 -0.00073
Sb6 0.00159 0.00017 0.00075
La1 0.00061 0.00044 -0.00027
La2 0.00234 -0.00001 -0.00025

Cu8 moved by -0.01412 0.00505 0.00001
Si1 -0.01058 -0.00057 -0.00473
Si2 -0.00856 0.01598 0.01010
Si3 -0.00082 0.00038 -0.00203
Si4 -0.00286 -0.00236 0.00600
Si5 -0.00408 0.00009 -0.00287
Cu1 0.00113 -0.00038 -0.00041
Cu2 -0.00065 -0.00058 -0.00016
Cu3 0.00007 0.00082 -0.00230
Cu4 -0.00173 0.00016 -0.00022
Cu5 0.00006 -0.00057 0.00035
Cu6 -0.00069 0.00054 -0.00009
Cu7 -0.01433 0.01155 0.00138
Cu8 0.04951 -0.03335 0.00239
Cu9 0.00073 0.00009 -0.00129
Cu10 0.00069 0.01021 -0.00675
Ga1 0.00051 0.00072 0.00172
Sb1 -0.00790 -0.00113 -0.00134
Sb2 0.00157 0.00009 -0.00198
Sb3 -0.00151 -0.00012 0.00046
Sb4 -0.00228 -0.00066 0.00213
Sb5 -0.00289 -0.00101 -0.00016
Sb6 0.00119 -0.00023 0.00147
La1 0.00095 0.00015 -0.00148
La2 0.00246 0.00015 -0.00019

Cu8 moved by 0.01412 -0.00505 -0.00001
Si1 0.00843 -0.00144 0.00891
Si2 0.01088 -0.01465 -0.00733
Si3 -0.00025 0.00031 -0.00187
Si4 0.00567 0.00287 -0.00746
Si5 0.00113 0.00046 0.00055
Cu1 0.00131 -0.00054 -0.00060
Cu2 -0.00048 -0.00062 0.00014
Cu3 -0.00007 0.00025 0.00125
Cu4 -0.00097 -0.00003 -0.00063
Cu5 -0.00006 -0.00055 0.00024
Cu6 -0.00057 0.00046 -0.00011
Cu7 0.01356 -0.01154 0.00304
Cu8 -0.05096 0.03333 0.00052
Cu9 0.00125 0.00019 -0.00093
Cu10 -0.00235 -0.00976 0.00747
Ga1 0.00020 0.00079 0.00243
Sb1 0.01145 0.00099 -0.00203
Sb2 0.00149 -0.00007 -0.00165
Sb3 -0.00044 -0.00020 0.00034
Sb4 -0.00107 0.00090 -0.00173
Sb5 -0.00273 -0.00060 -0.00140
Sb6 0.00205 -0.00042 -0.00005
La1 0.00037 -0.00032 0.00096
La2 0.00216 0.00018 -0.00006

Cu8 moved by 0.00122 0.00000 -0.01495
Si1 -0.00539 -0.00105 -0.00415
Si2 0.01284 0.00017 -0.00295
Si3 -0.00047 0.00035 -0.00113
Si4 0.00589 0.00032 -0.02433
Si5 -0.00549 0.00021 -0.00257
Cu1 0.00075 -0.00047 -0.00106
Cu2 -0.00003 -0.00062 -0.00011
Cu3 0.00136 0.00056 -0.00378
Cu4 -0.00176 0.00006 -0.00150
Cu5 -0.00017 -0.00057 -0.00028
Cu6 -0.00031 0.00055 0.00012
Cu7 -0.00200 0.00059 0.00352
Cu8 -0.00310 0.00007 0.07157
Cu9 0.00069 0.00017 -0.00309
Cu10 -0.00629 -0.00001 -0.00923
Ga1 -0.00020 0.00076 0.00173
Sb1 -0.00317 -0.00007 -0.00244
Sb2 0.00042 0.00000 -0.00154
Sb3 -0.00068 -0.00013 0.00086
Sb4 0.00503 0.00018 -0.01409
Sb5 -0.00127 -0.00074 -0.00298
Sb6 0.00236 -0.00032 0.00041
La1 -0.00090 -0.00014 -0.00310
La2 0.00188 0.00014 0.00011

Cu8 moved by -0.00122 0.00000 0.01495
Si1 0.00235 -0.00105 0.00771
Si2 -0.01049 0.00011 0.00517
Si3 -0.00061 0.00034 -0.00278
Si4 -0.00394 0.00026 0.02471
Si5 0.00268 0.00034 0.00025
Cu1 0.00167 -0.00045 0.00004
Cu2 -0.00110 -0.00058 0.00009
Cu3 -0.00138 0.00050 0.00285
Cu4 -0.00095 0.00008 0.00071
Cu5 0.00017 -0.00055 0.00088
Cu6 -0.00095 0.00046 -0.00033
Cu7 0.00053 0.00059 0.00079
Cu8 0.00365 0.00018 -0.06812
Cu9 0.00128 0.00011 0.00087
Cu10 0.00427 0.00010 0.00979
Ga1 0.00092 0.00075 0.00243
Sb1 0.00692 -0.00002 -0.00069
Sb2 0.00264 0.00001 -0.00208
Sb3 -0.00128 -0.00019 -0.00006
Sb4 -0.00793 0.00007 0.01310
Sb5 -0.00432 -0.00087 0.00140
Sb6 0.00091 -0.00033 0.00097
La1 0.00219 -0.00004 0.00261
La2 0.00275 0.00020 -0.00035

Cu9 moved by 0.00000 -0.01500 -0.00001
Si1 -0.00163 0.00600 0.00178
Si2 0.00137 0.00005 0.00107
Si3 -0.00056 0.00035 -0.00197
Si4 0.00139 -0.00124 -0.00076
Si5 -0.00047 -0.04622 -0.00208
Cu1 0.00150 -0.02607 0.00041
Cu2 -0.00056 -0.00078 0.00002
Cu3 -0.00074 -0.03518 -0.00058
Cu4 -0.00134 0.00001 -0.00042
Cu5 -0.00001 -0.00047 0.00030
Cu6 -0.00063 0.00027 -0.00010
Cu7 -0.00064 0.00022 0.00217
Cu8 -0.00039 0.00027 0.00191
Cu9 0.00053 0.10004 -0.00102
Cu10 -0.00087 -0.00009 0.00039
Ga1 0.00041 0.00149 0.00213
Sb1 0.00203 0.00000 -0.00139
Sb2 0.00152 0.00105 -0.00196
Sb3 -0.00100 -0.00074 0.00042
Sb4 -0.00163 0.00017 0.00017
Sb5 -0.00286 0.00127 -0.00080
Sb6 0.00163 -0.00035 0.00071
La1 0.00064 -0.00035 -0.00030
La2 0.00230 0.00027 -0.00012

Cu9 moved by 0.00000 0.01500 0.00001
Si1 -0.00169 -0.00811 0.00197
Si2 0.00132 0.00022 0.00115
Si3 -0.00050 0.00034 -0.00192
Si4 0.00150 0.00181 -0.00081
Si5 -0.00065 0.04676 -0.00202
Cu1 0.00139 0.02514 0.00001
Cu2 -0.00056 -0.00043 0.00001
Cu3 -0.00121 0.03624 -0.00067
Cu4 -0.00136 0.00012 -0.00047
Cu5 0.00000 -0.00065 0.00028
Cu6 -0.00063 0.00073 -0.00009
Cu7 -0.00068 0.00096 0.00210
Cu8 -0.00039 -0.00002 0.00186
Cu9 0.00119 -0.09976 -0.00084
Cu10 -0.00084 0.00018 0.00039
Ga1 0.00030 0.00002 0.00208
Sb1 0.00198 -0.00010 -0.00148
Sb2 0.00162 -0.00104 -0.00174
Sb3 -0.00094 0.00042 0.00038
Sb4 -0.00159 0.00008 0.00022
Sb5 -0.00285 -0.00287 -0.00080
Sb6 0.00159 -0.00030 0.00072
La1 0.00067 0.00017 -0.00018
La2 0.00231 0.00007 -0.00016

Cu9 moved by -0.01412 0.00505 0.00001
Si1 -0.00657 -0.00340 0.00741
Si2 -0.00178 0.00016 -0.00026
Si3 -0.00054 0.00034 -0.00181
Si4 -0.00801 0.00070 -0.00744
Si5 -0.01182 0.01552 0.00769
Cu1 0.00363 0.00808 -0.00654
Cu2 0.00029 -0.00054 -0.00039
Cu3 -0.01441 0.01341 -0.00206
Cu4 -0.00151 0.00007 -0.00027
Cu5 -0.00029 -0.00059 0.00032
Cu6 -0.00067 0.00057 -0.00045
Cu7 -0.00024 0.00069 0.00046
Cu8 -0.00064 0.00009 0.00157
Cu9 0.06242 -0.03376 -0.00082
Cu10 -0.00088 0.00011 0.00059
Ga1 0.00089 0.00048 0.00165
Sb1 0.00131 -0.00010 -0.00018
Sb2 -0.00235 -0.00031 0.00402
Sb3 -0.00167 0.00008 -0.00010
Sb4 -0.00125 0.00012 -0.00071
Sb5 -0.01998 -0.00161 -0.00316
Sb6 0.00161 -0.00028 0.00094
La1 0.00070 0.00002 -0.00055
La2 0.00176 0.00015 0.00011

Cu9 moved by 0.01412 -0.00505 -0.00001
Si1 0.00333 0.00136 -0.00398
Si2 0.00449 0.00010 0.00242
Si3 -0.00052 0.00035 -0.00209
Si4 0.00982 -0.00023 0.00527
Si5 0.00925 -0.01606 -0.01061
Cu1 -0.00122 -0.00931 0.00560
Cu2 -0.00145 -0.00066 0.00042
Cu3 0.01385 -0.01114 0.00096
Cu4 -0.00120 0.00007 -0.00060
Cu5 0.00029 -0.00053 0.00027
Cu6 -0.00059 0.00043 0.00026
Cu7 -0.00108 0.00048 0.00388
Cu8 -0.00013 0.00016 0.00219
Cu9 -0.06013 0.03420 -0.00094
Cu10 -0.00082 -0.00001 0.00021
Ga1 -0.00018 0.00103 0.00255
Sb1 0.00270 0.00000 -0.00270
Sb2 0.00545 0.00032 -0.00758
Sb3 -0.00027 -0.00039 0.00090
Sb4 -0.00197 0.00012 0.00109
Sb5 0.01527 0.00007 0.00230
Sb6 0.00163 -0.00037 0.00049
La1 0.00062 -0.00020 0.00006
La2 0.00286 0.00019 -0.00038

Cu9 moved by 0.00122 0.00000 -0.01495
Si1 0.00341 -0.00109 -0.02172
Si2 -0.00371 0.00017 -0.00065
Si3 -0.00042 0.00031 -0.00251
Si4 -0.00233 0.00031 -0.00730
Si5 0.01094 0.00009 -0.00542
Cu1 -0.00456 -0.00028 -0.00942
Cu2 -0.00113 -0.00058 0.00036
Cu3 -0.00095 0.00050 0.00193
Cu4 -0.00142 0.00010 -0.00020
Cu5 -0.00017 -0.00056 0.00096
Cu6 -0.00061 0.00052 0.00006
Cu7 0.00059 0.00063 -0.00139
Cu8 -0.00054 0.00014 -0.00008
Cu9 -0.00478 0.00009 0.07392
Cu10 -0.00120 0.00000 0.00013
Ga1 -0.00109 0.00082 0.00262
Sb1 0.00514 -0.00006 -0.00224
Sb2 0.01196 -0.00008 -0.02069
Sb3 -0.00040 -0.00022 -0.00089
Sb4 -0.00295 0.00018 -0.00045
Sb5 -0.01009 -0.00074 -0.00546
Sb6 0.00181 -0.00029 0.00051
La1 0.00050 -0.00014 -0.00066
La2 0.00202 0.00017 -0.00140

Cu9 moved by -0.00122 0.00000 0.01495
Si1 -0.00586 -0.00102 0.02343
Si2 0.00627 0.00011 0.00283
Si3 -0.00064 0.00039 -0.00138
Si4 0.00496 0.00026 0.00572
Si5 -0.01350 0.00045 0.00311
Cu1 0.00730 -0.00065 0.00869
Cu2 0.00004 -0.00063 -0.00033
Cu3 0.00111 0.00055 -0.00292
Cu4 -0.00128 0.00003 -0.00069
Cu5 0.00015 -0.00056 -0.00036
Cu6 -0.00065 0.00048 -0.00025
Cu7 -0.00190 0.00055 0.00563
Cu8 -0.00021 0.00011 0.00386
Cu9 0.00573 0.00020 -0.07664
Cu10 -0.00049 0.00009 0.00067
Ga1 0.00180 0.00069 0.00161
Sb1 -0.00112 -0.00004 -0.00060
Sb2 -0.00958 0.00010 0.01876
Sb3 -0.00158 -0.00010 0.00172
Sb4 -0.00025 0.00007 0.00079
Sb5 0.00484 -0.00086 0.00415
Sb6 0.00142 -0.00036 0.00091
La1 0.00082 -0.00004 0.00019
La2 0.00260 0.00017 0.00110

Cu10 moved by 0.00000 -0.01500 -0.00001
Si1 -0.00168 -0.00242 0.00173
Si2 0.00140 0.00211 0.00105
Si3 -0.00053 -0.00006 -0.00194
Si4 0.00146 -0.00045 -0.00077
Si5 -0.00148 -0.00002 -0.00114
Cu1 0.00121 -0.00071 -0.00051
Cu2 -0.00055 -0.00074 -0.00001
Cu3 -0.00003 0.00005 -0.00050
Cu4 -0.00138 -0.00003 -0.00047
Cu5 -0.00001 -0.00049 0.00027
Cu6 -0.00059 0.00050 -0.00011
Cu7 -0.00066 0.00154 0.00213
Cu8 -0.00009 -0.02954 0.00264
Cu9 0.00101 0.00001 -0.00115
Cu10 -0.00126 0.09789 0.00081
Ga1 0.00036 0.00059 0.00208
Sb1 0.00139 -0.02533 -0.00156
Sb2 0.00152 -0.00013 -0.00179
Sb3 -0.00095 -0.00013 0.00046
Sb4 -0.00087 -0.04123 -0.00074
Sb5 -0.00284 -0.00055 -0.00086
Sb6 0.00165 -0.00104 0.00068
La1 0.00066 -0.00005 -0.00018
La2 0.00226 0.00023 -0.00010

Cu10 moved by 0.00000 0.01500 0.00001
Si1 -0.00163 0.00032 0.00180
Si2 0.00133 -0.00184 0.00103
Si3 -0.00053 0.00075 -0.00194
Si4 0.00145 0.00102 -0.00079
Si5 -0.00143 0.00056 -0.00128
Cu1 0.00124 -0.00022 -0.00052
Cu2 -0.00058 -0.00046 0.00000
Cu3 -0.00002 0.00100 -0.00051
Cu4 -0.00132 0.00016 -0.00041
Cu5 0.00001 -0.00063 0.00031
Cu6 -0.00067 0.00051 -0.00009
Cu7 -0.00071 -0.00036 0.00216
Cu8 -0.00008 0.02979 0.00274
Cu9 0.00098 0.00027 -0.00106
Cu10 -0.00087 -0.09780 0.00058
Ga1 0.00036 0.00092 0.00210
Sb1 0.00104 0.02524 -0.00162
Sb2 0.00154 0.00015 -0.00187
Sb3 -0.00099 -0.00019 0.00034
Sb4 -0.00096 0.04147 -0.00062
Sb5 -0.00277 -0.00105 -0.00070
Sb6 0.00161 0.00040 0.00075
La1 0.00062 -0.00013 -0.00028
La2 0.00236 0.00011 -0.00014

Cu10 moved by -0.01412 0.00505 0.00001
Si1 -0.00409 -0.00055 0.00340
Si2 -0.00089 -0.00055 0.00856
Si3 -0.00071 0.00048 -0.00258
Si4 0.00058 0.00049 -0.00124
Si5 -0.00174 0.00036 -0.00093
Cu1 0.00116 -0.00038 -0.00017
Cu2 -0.00067 -0.00053 0.00008
Cu3 -0.00003 0.00068 -0.00022
Cu4 -0.00180 0.00014 -0.00006
Cu5 0.00028 -0.00060 0.00049
Cu6 -0.00062 0.00050 -0.00025
Cu7 -0.01032 0.00028 -0.00534
Cu8 0.00113 0.00998 -0.00291
Cu9 0.00096 0.00017 -0.00143
Cu10 0.05043 -0.03298 -0.00126
Ga1 0.00026 0.00083 0.00203
Sb1 -0.01775 0.00923 -0.00348
Sb2 0.00163 0.00009 -0.00174
Sb3 -0.00064 -0.00029 0.00023
Sb4 -0.01467 0.01358 0.01247
Sb5 -0.00358 -0.00095 -0.00100
Sb6 0.00078 -0.00007 0.00087
La1 -0.00171 -0.00007 -0.00567
La2 0.00201 0.00017 0.00013

Cu10 moved by 0.01412 -0.00505 -0.00001
Si1 0.00074 -0.00157 0.00019
Si2 0.00372 0.00080 -0.00624
Si3 -0.00035 0.00021 -0.00132
Si4 0.00236 0.00009 -0.00037
Si5 -0.00115 0.00018 -0.00150
Cu1 0.00129 -0.00054 -0.00085
Cu2 -0.00045 -0.00067 -0.00009
Cu3 -0.00001 0.00037 -0.00082
Cu4 -0.00090 -0.00001 -0.00081
Cu5 -0.00028 -0.00052 0.00008
Cu6 -0.00064 0.00050 0.00005
Cu7 0.00954 0.00093 0.01027
Cu8 -0.00194 -0.01007 0.00677
Cu9 0.00103 0.00011 -0.00078
Cu10 -0.05168 0.03334 0.00217
Ga1 0.00045 0.00068 0.00214
Sb1 0.02056 -0.00836 0.00036
Sb2 0.00142 -0.00007 -0.00191
Sb3 -0.00130 -0.00003 0.00058
Sb4 0.01151 -0.01419 -0.01259
Sb5 -0.00202 -0.00065 -0.00055
Sb6 0.00248 -0.00058 0.00056
La1 0.00300 -0.00012 0.00501
La2 0.00262 0.00017 -0.00038

Cu10 moved by 0.00122 0.00000 -0.01495
Si1 -0.00194 -0.00104 -0.00093
Si2 0.01496 0.00018 -0.03563
Si3 -0.00022 0.00033 -0.00197
Si4 0.00221 0.00028 -0.00238
Si5 -0.00220 0.00033 -0.00138
Cu1 0.00162 -0.00046 -0.00122
Cu2 -0.00059 -0.00063 0.00018
Cu3 -0.00044 0.00053 0.00075
Cu4 -0.00097 0.00008 -0.00134
Cu5 0.00018 -0.00055 0.00024
Cu6 -0.00065 0.00051 -0.00055
Cu7 -0.01037 0.00059 -0.00355
Cu8 -0.00793 0.00005 -0.00768
Cu9 0.00119 0.00014 -0.00133
Cu10 -0.00728 0.00018 0.09167
Ga1 0.00030 0.00077 0.00220
Sb1 0.00189 -0.00011 -0.00033
Sb2 0.00123 0.00006 -0.00253
Sb3 -0.00091 -0.00016 0.00014
Sb4 0.01503 -0.00001 -0.02088
Sb5 -0.00273 -0.00083 0.00027
Sb6 0.00120 -0.00032 -0.00124
La1 -0.00583 -0.00007 -0.01344
La2 0.00224 0.00014 0.00094

Cu10 moved by -0.00122 0.00000 0.01495
Si1 -0.00141 -0.00106 0.00451
Si2 -0.01293 0.00009 0.04131
Si3 -0.00084 0.00036 -0.00192
Si4 0.00067 0.00030 0.00088
Si5 -0.00066 0.00021 -0.00106
Cu1 0.00084 -0.00046 0.00019
Cu2 -0.00054 -0.00057 -0.00019
Cu3 0.00038 0.00052 -0.00178
Cu4 -0.00172 0.00006 0.00039
Cu5 -0.00017 -0.00057 0.00034
Cu6 -0.00061 0.00049 0.00035
Cu7 0.00945 0.00059 0.00817
Cu8 0.00744 0.00020 0.01174
Cu9 0.00079 0.00014 -0.00089
Cu10 0.00504 -0.00008 -0.09385
Ga1 0.00041 0.00074 0.00197
Sb1 0.00224 0.00001 -0.00260
Sb2 0.00181 -0.00005 -0.00113
Sb3 -0.00102 -0.00016 0.00066
Sb4 -0.01761 0.00025 0.02072
Sb5 -0.00285 -0.00078 -0.00181
Sb6 0.00204 -0.00033 0.00266
La1 0.00688 -0.00011 0.01252
La2 0.00238 0.00020 -0.00119

Ga1 moved by 0.00000 -0.01500 -0.00001
Si1 -0.00167 -0.00180 0.00163
Si2 0.00135 0.00028 0.00114
Si3 -0.00047 -0.00016 -0.00197
Si4 0.00149 -0.00003 -0.00076
Si5 -0.00148 0.00041 -0.00117
Cu1 0.00112 0.00562 -0.00040
Cu2 -0.00076 0.00164 -0.00008
Cu3 0.00001 -0.00068 -0.00058
Cu4 -0.00135 -0.00005 -0.00046
Cu5 -0.00010 -0.00055 0.00030
Cu6 -0.00074 0.00134 -0.00029
Cu7 -0.00059 0.00080 0.00219
Cu8 -0.00042 0.00012 0.00189
Cu9 0.00097 0.00087 -0.00107
Cu10 -0.00083 -0.00012 0.00042
Ga1 0.00143 0.06539 0.00287
Sb1 0.00195 -0.00018 -0.00137
Sb2 0.00092 -0.05274 -0.00314
Sb3 -0.00089 0.00026 0.00058
Sb4 -0.00158 0.00009 0.00019
Sb5 -0.00290 -0.00339 -0.00074
Sb6 0.00168 -0.00024 0.00075
La1 0.00060 -0.00004 -0.00031
La2 0.00224 -0.01684 0.00036

Ga1 moved by 0.00000 0.01500 0.00001
Si1 -0.00168 -0.00029 0.00192
Si2 0.00134 -0.00001 0.00111
Si3 -0.00061 0.00086 -0.00198
Si4 0.00144 0.00061 -0.00083
Si5 -0.00145 0.00013 -0.00120
Cu1 0.00119 -0.00653 -0.00037
Cu2 -0.00069 -0.00284 0.00016
Cu3 -0.00007 0.00173 -0.00045
Cu4 -0.00136 0.00018 -0.00041
Cu5 0.00010 -0.00057 0.00030
Cu6 -0.00088 -0.00033 -0.00023
Cu7 -0.00069 0.00037 0.00217
Cu8 -0.00034 0.00013 0.00188
Cu9 0.00103 -0.00060 -0.00120
Cu10 -0.00088 0.00021 0.00039
Ga1 0.00167 -0.06390 0.00310
Sb1 0.00205 0.00008 -0.00154
Sb2 0.00072 0.05277 -0.00296
Sb3 -0.00095 -0.00058 0.00016
Sb4 -0.00165 0.00016 0.00017
Sb5 -0.00269 0.00178 -0.00086
Sb6 0.00158 -0.00041 0.00068
La1 0.00071 -0.00014 -0.00016
La2 0.00212 0.01719 0.00015

Ga1 moved by -0.01412 0.00505 0.00001
Si1 -0.00193 -0.00084 0.00114
Si2 0.00121 0.00006 0.00157
Si3 -0.00058 0.00051 -0.00399
Si4 0.00149 0.00043 -0.00033
Si5 -0.00269 0.00020 -0.00119
Cu1 0.00467 -0.00250 -0.00196
Cu2 -0.03293 -0.00122 0.00969
Cu3 0.00001 0.00093 -0.00121
Cu4 -0.00153 0.00017 -0.00049
Cu5 0.00132 -0.00061 0.00022
Cu6 -0.02562 0.00034 -0.03067
Cu7 -0.00058 0.00053 0.00209
Cu8 -0.00022 0.00011 0.00136
Cu9 0.00156 -0.00006 -0.00244
Cu10 -0.00095 0.00010 0.00034
Ga1 0.08982 -0.02192 0.03804
Sb1 0.00185 -0.00005 -0.00155
Sb2 -0.00907 0.01847 -0.02110
Sb3 -0.02121 -0.00019 -0.00243
Sb4 -0.00129 0.00015 0.00018
Sb5 -0.00873 -0.00010 0.00295
Sb6 0.00176 -0.00034 0.00089
La1 0.00025 -0.00015 0.00030
La2 0.00340 0.00597 0.00859

Ga1 moved by 0.01412 -0.00505 -0.00001
Si1 -0.00143 -0.00126 0.00241
Si2 0.00148 0.00022 0.00069
Si3 -0.00052 0.00019 0.00011
Si4 0.00143 0.00015 -0.00127
Si5 -0.00021 0.00033 -0.00124
Cu1 -0.00231 0.00159 0.00095
Cu2 0.03371 0.00016 -0.01055
Cu3 -0.00004 0.00012 0.00019
Cu4 -0.00118 -0.00004 -0.00040
Cu5 -0.00129 -0.00051 0.00039
Cu6 0.02514 0.00086 0.03197
Cu7 -0.00070 0.00065 0.00227
Cu8 -0.00055 0.00014 0.00240
Cu9 0.00043 0.00033 0.00024
Cu10 -0.00075 -0.00001 0.00047
Ga1 -0.09129 0.02192 -0.03425
Sb1 0.00213 -0.00004 -0.00136
Sb2 0.01237 -0.01738 0.01682
Sb3 0.01852 -0.00017 0.00355
Sb4 -0.00194 0.00009 0.00021
Sb5 0.00304 -0.00153 -0.00460
Sb6 0.00148 -0.00031 0.00054
La1 0.00106 -0.00002 -0.00078
La2 0.00141 -0.00546 -0.00876

Ga1 moved by 0.00122 0.00000 -0.01495
Si1 -0.00157 -0.00112 0.00211
Si2 0.00109 0.00008 0.00072
Si3 -0.00181 0.00043 -0.00852
Si4 0.00219 0.00029 -0.00097
Si5 -0.00205 0.00035 -0.00276
Cu1 0.00707 -0.00056 -0.02379
Cu2 0.01078 -0.00066 -0.00167
Cu3 -0.00054 0.00055 -0.00238
Cu4 -0.00118 0.00005 -0.00066
Cu5 -0.00023 -0.00058 0.00024
Cu6 -0.03104 0.00047 -0.03012
Cu7 -0.00063 0.00056 0.00188
Cu8 -0.00079 0.00009 0.00154
Cu9 0.00048 0.00016 -0.00057
Cu10 -0.00091 0.00004 0.00052
Ga1 0.03022 0.00062 0.12524
Sb1 0.00192 -0.00008 -0.00097
Sb2 -0.02750 0.00020 -0.03341
Sb3 0.00097 -0.00014 0.00389
Sb4 -0.00183 0.00015 -0.00033
Sb5 0.00157 -0.00074 -0.00452
Sb6 0.00085 -0.00032 0.00098
La1 0.00103 -0.00013 -0.00070
La2 0.01192 0.00028 -0.02576

Ga1 moved by -0.00122 0.00000 0.01495
Si1 -0.00177 -0.00099 0.00146
Si2 0.00159 0.00019 0.00155
Si3 0.00074 0.00026 0.00466
Si4 0.00077 0.00029 -0.00062
Si5 -0.00088 0.00020 0.00024
Cu1 -0.00432 -0.00036 0.02099
Cu2 -0.01169 -0.00055 0.00176
Cu3 0.00048 0.00051 0.00132
Cu4 -0.00153 0.00008 -0.00022
Cu5 0.00023 -0.00055 0.00037
Cu6 0.03142 0.00053 0.03105
Cu7 -0.00064 0.00061 0.00247
Cu8 0.00002 0.00016 0.00221
Cu9 0.00151 0.00012 -0.00172
Cu10 -0.00079 0.00006 0.00029
Ga1 -0.03067 0.00089 -0.12089
Sb1 0.00207 -0.00001 -0.00195
Sb2 0.02993 -0.00018 0.02950
Sb3 -0.00308 -0.00017 -0.00308
Sb4 -0.00140 0.00009 0.00070
Sb5 -0.00713 -0.00087 0.00294
Sb6 0.00237 -0.00032 0.00047
La1 0.00027 -0.00004 0.00023
La2 -0.00749 0.00006 0.02627

Sb1 moved by 0.00000 -0.01500 -0.00001
Si1 -0.00160 -0.00113 0.00159
Si2 0.00131 -0.00113 0.00089
Si3 -0.00045 -0.00116 -0.00203
Si4 0.00147 -0.00283 -0.00077
Si5 -0.00149 -0.00204 -0.00105
Cu1 0.00125 -0.00080 -0.00060
Cu2 -0.00052 -0.00125 0.00006
Cu3 -0.00001 0.00089 -0.00051
Cu4 -0.00139 0.00062 -0.00044
Cu5 0.00009 -0.00035 0.00024
Cu6 -0.00063 0.00022 -0.00001
Cu7 -0.00051 0.00018 0.00205
Cu8 -0.00039 0.00318 0.00186
Cu9 0.00095 0.00019 -0.00111
Cu10 0.00021 -0.02523 0.00048
Ga1 0.00030 0.00063 0.00205
Sb1 0.00055 0.04102 -0.00077
Sb2 0.00147 0.00012 -0.00171
Sb3 -0.00087 -0.00067 0.00043
Sb4 -0.00146 0.00746 0.00032
Sb5 -0.00273 0.00130 -0.00089
Sb6 0.00160 -0.00085 0.00083
La1 0.00062 -0.01872 -0.00070
La2 0.00222 0.00036 -0.00020

Sb1 moved by 0.00000 0.01500 0.00001
Si1 -0.00174 -0.00097 0.00194
Si2 0.00140 0.00140 0.00126
Si3 -0.00062 0.00185 -0.00187
Si4 0.00148 0.00341 -0.00084
Si5 -0.00144 0.00257 -0.00139
Cu1 0.00120 -0.00012 -0.00043
Cu2 -0.00061 0.00005 -0.00004
Cu3 -0.00002 0.00016 -0.00049
Cu4 -0.00129 -0.00049 -0.00046
Cu5 -0.00008 -0.00078 0.00033
Cu6 -0.00063 0.00079 -0.00019
Cu7 -0.00063 0.00100 0.00211
Cu8 -0.00033 -0.00293 0.00191
Cu9 0.00103 0.00009 -0.00109
Cu10 -0.00036 0.02533 0.00053
Ga1 0.00040 0.00089 0.00213
Sb1 0.00146 -0.04111 -0.00140
Sb2 0.00159 -0.00011 -0.00195
Sb3 -0.00105 0.00035 0.00036
Sb4 -0.00179 -0.00723 0.00023
Sb5 -0.00289 -0.00290 -0.00068
Sb6 0.00170 0.00021 0.00058
La1 0.00081 0.01855 -0.00055
La2 0.00238 -0.00002 -0.00002

Sb1 moved by -0.01412 0.00505 0.00001
Si1 -0.00127 -0.00096 0.00433
Si2 0.00143 0.00063 -0.00629
Si3 -0.00040 0.00092 -0.00131
Si4 0.00046 0.00129 -0.00210
Si5 -0.00200 0.00119 0.00052
Cu1 0.00085 -0.00038 -0.00042
Cu2 -0.00081 -0.00038 0.00007
Cu3 -0.00020 0.00043 -0.00109
Cu4 -0.00041 -0.00019 0.00121
Cu5 0.00004 -0.00058 -0.00032
Cu6 -0.00063 0.00059 -0.00054
Cu7 -0.01113 0.00052 0.01159
Cu8 -0.00982 -0.00097 -0.00341
Cu9 0.00032 0.00014 0.00179
Cu10 -0.01943 0.00822 -0.00115
Ga1 0.00022 0.00076 0.00203
Sb1 0.06642 -0.01370 -0.02176
Sb2 0.00333 0.00009 -0.00221
Sb3 -0.00128 0.00008 0.00009
Sb4 -0.02107 -0.00216 0.01168
Sb5 -0.00464 -0.00167 -0.00014
Sb6 0.00162 -0.00013 -0.00065
La1 -0.00415 0.00620 0.00803
La2 0.00254 0.00004 0.00005

Sb1 moved by 0.01412 -0.00505 -0.00001
Si1 -0.00202 -0.00113 -0.00075
Si2 0.00119 -0.00038 0.00865
Si3 -0.00067 -0.00023 -0.00253
Si4 0.00250 -0.00074 0.00052
Si5 -0.00092 -0.00064 -0.00294
Cu1 0.00160 -0.00054 -0.00061
Cu2 -0.00032 -0.00082 -0.00007
Cu3 0.00018 0.00061 0.00006
Cu4 -0.00230 0.00030 -0.00212
Cu5 -0.00005 -0.00055 0.00089
Cu6 -0.00063 0.00042 0.00033
Cu7 0.00918 0.00059 -0.00638
Cu8 0.00958 0.00130 0.00770
Cu9 0.00167 0.00013 -0.00402
Cu10 0.01895 -0.00916 0.00229
Ga1 0.00050 0.00076 0.00217
Sb1 -0.06482 0.01485 0.01760
Sb2 -0.00028 -0.00006 -0.00144
Sb3 -0.00067 -0.00041 0.00073
Sb4 0.01917 0.00233 -0.01185
Sb5 -0.00097 0.00006 -0.00143
Sb6 0.00171 -0.00053 0.00210
La1 0.00531 -0.00646 -0.00858
La2 0.00211 0.00030 -0.00030

Sb1 moved by 0.00122 0.00000 -0.01495
Si1 0.00211 -0.00106 0.00001
Si2 -0.00144 0.00004 -0.00100
Si3 0.00008 0.00028 -0.00347
Si4 0.00093 0.00044 -0.00631
Si5 -0.00089 0.00021 -0.00831
Cu1 0.00063 -0.00047 -0.00037
Cu2 -0.00039 -0.00058 -0.00130
Cu3 -0.00062 0.00044 -0.00235
Cu4 0.00156 0.00004 -0.00192
Cu5 0.00107 -0.00058 0.00047
Cu6 -0.00076 0.00049 -0.00102
Cu7 0.01207 0.00055 -0.01381
Cu8 0.00093 0.00020 0.00158
Cu9 0.00241 0.00019 -0.00206
Cu10 -0.00125 0.00005 0.00154
Ga1 0.00031 0.00085 0.00259
Sb1 -0.02400 0.00030 0.07193
Sb2 0.00238 -0.00020 -0.00318
Sb3 -0.00134 -0.00012 -0.00007
Sb4 0.00046 -0.00013 -0.00031
Sb5 -0.00312 -0.00073 0.00167
Sb6 0.00069 -0.00024 -0.00318
La1 0.00540 -0.00010 -0.03110
La2 0.00279 0.00015 -0.00004

Sb1 moved by -0.00122 0.00000 0.01495
Si1 -0.00536 -0.00102 0.00358
Si2 0.00398 0.00024 0.00326
Si3 -0.00111 0.00041 -0.00042
Si4 0.00203 0.00013 0.00486
Si5 -0.00202 0.00030 0.00607
Cu1 0.00183 -0.00045 -0.00069
Cu2 -0.00073 -0.00062 0.00130
Cu3 0.00059 0.00062 0.00134
Cu4 -0.00427 0.00009 0.00099
Cu5 -0.00107 -0.00054 0.00009
Cu6 -0.00049 0.00052 0.00081
Cu7 -0.01453 0.00064 0.01902
Cu8 -0.00154 0.00005 0.00231
Cu9 -0.00041 0.00009 -0.00014
Cu10 -0.00052 0.00004 -0.00069
Ga1 0.00042 0.00067 0.00161
Sb1 0.02872 -0.00039 -0.07463
Sb2 0.00064 0.00022 -0.00043
Sb3 -0.00058 -0.00022 0.00093
Sb4 -0.00352 0.00038 0.00058
Sb5 -0.00248 -0.00087 -0.00331
Sb6 0.00250 -0.00040 0.00460
La1 -0.00388 -0.00009 0.02925
La2 0.00179 0.00019 -0.00029

Sb2 moved by 0.00000 -0.01500 -0.00001
Si1 -0.00173 0.00014 0.00179
Si2 0.00123 0.00078 0.00106
Si3 -0.00056 0.00056 -0.00207
Si4 0.00142 -0.00032 -0.00074
Si5 -0.00140 -0.00111 -0.00117
Cu1 0.00161 -0.03178 -0.00091
Cu2 -0.00059 0.00303 0.00006
Cu3 -0.00008 -0.00002 -0.00040
Cu4 -0.00135 -0.00037 -0.00037
Cu5 0.00005 -0.00077 0.00033
Cu6 -0.00086 -0.00185 -0.00009
Cu7 -0.00064 -0.00012 0.00215
Cu8 -0.00027 0.00018 0.00189
Cu9 0.00101 0.00118 -0.00120
Cu10 -0.00083 -0.00010 0.00046
Ga1 0.00120 -0.05200 0.00345
Sb1 0.00210 0.00006 -0.00164
Sb2 0.00034 0.08563 -0.00284
Sb3 -0.00091 -0.00929 0.00023
Sb4 -0.00193 -0.00001 0.00012
Sb5 -0.00256 0.00836 -0.00058
Sb6 0.00158 -0.00092 0.00067
La1 0.00078 -0.00049 -0.00023
La2 0.00235 -0.00077 0.00003

Sb2 moved by 0.00000 0.01500 0.00001
Si1 -0.00158 -0.00224 0.00173
Si2 0.00140 -0.00050 0.00118
Si3 -0.00054 0.00013 -0.00183
Si4 0.00154 0.00089 -0.00082
Si5 -0.00152 0.00164 -0.00130
Cu1 0.00217 0.03087 -0.00125
Cu2 -0.00045 -0.00423 -0.00009
Cu3 0.00011 0.00107 -0.00058
Cu4 -0.00137 0.00050 -0.00052
Cu5 -0.00009 -0.00036 0.00027
Cu6 -0.00047 0.00286 -0.00020
Cu7 -0.00063 0.00130 0.00221
Cu8 -0.00048 0.00007 0.00188
Cu9 0.00093 -0.00091 -0.00101
Cu10 -0.00089 0.00019 0.00034
Ga1 0.00089 0.05350 0.00304
Sb1 0.00187 -0.00016 -0.00124
Sb2 -0.00004 -0.08560 -0.00229
Sb3 -0.00095 0.00898 0.00060
Sb4 -0.00127 0.00024 0.00025
Sb5 -0.00314 -0.00997 -0.00078
Sb6 0.00166 0.00028 0.00073
La1 0.00055 0.00033 -0.00021
La2 0.00229 0.00111 -0.00011

Sb2 moved by -0.01412 0.00505 0.00001
Si1 -0.00158 -0.00139 0.00201
Si2 0.00063 -0.00011 0.00098
Si3 -0.00008 0.00038 -0.00254
Si4 0.00017 0.00046 -0.00225
Si5 -0.00265 0.00059 0.00437
Cu1 -0.01416 0.00951 0.01089
Cu2 -0.05987 -0.00208 0.01271
Cu3 -0.00194 0.00067 0.00317
Cu4 -0.00147 0.00019 -0.00043
Cu5 -0.00015 -0.00049 0.00031
Cu6 -0.00200 0.00130 0.00115
Cu7 -0.00103 0.00088 0.00180
Cu8 -0.00038 0.00009 0.00084
Cu9 -0.00300 -0.00024 0.00865
Cu10 -0.00077 0.00008 0.00012
Ga1 -0.01051 0.01813 -0.02566
Sb1 0.00372 -0.00014 -0.00043
Sb2 0.13743 -0.02780 -0.01698
Sb3 -0.00781 0.00289 0.01088
Sb4 -0.00259 0.00029 0.00037
Sb5 -0.03298 -0.00353 -0.00827
Sb6 0.00063 -0.00010 0.00151
La1 0.00082 -0.00004 -0.00065
La2 -0.00046 0.00048 -0.00255

Sb2 moved by 0.01412 -0.00505 -0.00001
Si1 -0.00177 -0.00071 0.00154
Si2 0.00204 0.00040 0.00128
Si3 -0.00100 0.00032 -0.00137
Si4 0.00275 0.00008 0.00058
Si5 -0.00027 -0.00006 -0.00689
Cu1 0.01697 -0.01119 -0.01254
Cu2 0.05543 0.00065 -0.01158
Cu3 0.00200 0.00037 -0.00431
Cu4 -0.00125 -0.00005 -0.00046
Cu5 0.00016 -0.00064 0.00029
Cu6 0.00073 -0.00031 -0.00129
Cu7 -0.00026 0.00029 0.00256
Cu8 -0.00038 0.00016 0.00294
Cu9 0.00487 0.00055 -0.01113
Cu10 -0.00095 0.00001 0.00069
Ga1 0.01097 -0.01763 0.03045
Sb1 0.00023 0.00004 -0.00249
Sb2 -0.13114 0.02957 0.01251
Sb3 0.00596 -0.00317 -0.00984
Sb4 -0.00060 -0.00005 0.00003
Sb5 0.02730 0.00215 0.00649
Sb6 0.00261 -0.00056 -0.00008
La1 0.00049 -0.00012 0.00021
La2 0.00509 -0.00012 0.00242

Sb2 moved by 0.00122 0.00000 -0.01495
Si1 -0.00193 -0.00098 0.00359
Si2 0.00273 0.00007 0.00077
Si3 -0.00178 0.00026 -0.00142
Si4 -0.00288 0.00033 -0.01006
Si5 0.00471 0.00035 -0.00884
Cu1 0.00847 -0.00016 -0.00428
Cu2 0.01558 -0.00049 -0.00304
Cu3 -0.00109 0.00058 -0.00136
Cu4 -0.00111 0.00004 -0.00141
Cu5 0.00015 -0.00052 0.00058
Cu6 0.00099 0.00051 -0.00249
Cu7 -0.00040 0.00054 0.00171
Cu8 -0.00055 0.00015 0.00222
Cu9 0.00779 0.00004 -0.02206
Cu10 -0.00076 0.00008 -0.00026
Ga1 -0.01850 0.00066 -0.02845
Sb1 0.00148 0.00008 -0.00294
Sb2 -0.02651 -0.00027 0.07831
Sb3 0.00675 -0.00021 -0.00942
Sb4 -0.00160 0.00001 0.00166
Sb5 0.00398 -0.00097 0.00413
Sb6 0.00280 -0.00023 -0.00007
La1 0.00060 -0.00009 0.00021
La2 0.00109 0.00022 0.00289

Sb2 moved by -0.00122 0.00000 0.01495
Si1 -0.00138 -0.00112 -0.00006
Si2 -0.00004 0.00021 0.00149
Si3 0.00073 0.00043 -0.00251
Si4 0.00573 0.00024 0.00833
Si5 -0.00753 0.00018 0.00625
Cu1 -0.00558 -0.00076 0.00320
Cu2 -0.01700 -0.00071 0.00293
Cu3 0.00103 0.00047 0.00037
Cu4 -0.00161 0.00010 0.00053
Cu5 -0.00015 -0.00061 0.00004
Cu6 -0.00228 0.00050 0.00239
Cu7 -0.00087 0.00064 0.00261
Cu8 -0.00021 0.00011 0.00153
Cu9 -0.00508 0.00023 0.01810
Cu10 -0.00095 0.00001 0.00108
Ga1 0.01987 0.00085 0.03290
Sb1 0.00252 -0.00017 0.00003
Sb2 0.02809 0.00029 -0.08053
Sb3 -0.00878 -0.00012 0.01027
Sb4 -0.00163 0.00023 -0.00129
Sb5 -0.00956 -0.00064 -0.00561
Sb6 0.00046 -0.00041 0.00151
La1 0.00071 -0.00009 -0.00071
La2 0.00353 0.00012 -0.00287

Sb3 moved by 0.00000 -0.01500 -0.00001
Si1 -0.00166 0.00009 0.00176
Si2 0.00123 0.00043 0.00108
Si3 -0.00053 -0.00241 -0.00186
Si4 0.00152 -0.00023 -0.00068
Si5 -0.00143 -0.00108 -0.00126
Cu1 0.00125 -0.00062 -0.00053
Cu2 -0.00073 -0.02995 -0.00061
Cu3 0.00000 0.00132 -0.00048
Cu4 -0.00143 0.00089 -0.00043
Cu5 0.00009 -0.00041 0.00023
Cu6 -0.00204 -0.06993 0.00079
Cu7 -0.00066 0.00056 0.00223
Cu8 -0.00039 0.00000 0.00190
Cu9 0.00104 -0.00044 -0.00119
Cu10 -0.00099 0.00007 0.00040
Ga1 0.00043 0.00118 0.00209
Sb1 0.00207 -0.00056 -0.00141
Sb2 0.00146 -0.00913 -0.00179
Sb3 -0.00043 0.12930 -0.00052
Sb4 -0.00143 0.00043 0.00027
Sb5 -0.00262 0.00503 -0.00081
Sb6 0.00156 -0.00260 0.00093
La1 0.00073 -0.00148 -0.00018
La2 0.00296 -0.02044 0.00008

Sb3 moved by 0.00000 0.01500 0.00001
Si1 -0.00166 -0.00219 0.00180
Si2 0.00143 -0.00015 0.00119
Si3 -0.00051 0.00311 -0.00202
Si4 0.00139 0.00080 -0.00091
Si5 -0.00147 0.00162 -0.00117
Cu1 0.00123 -0.00030 -0.00057
Cu2 -0.00092 0.02875 -0.00127
Cu3 -0.00006 -0.00027 -0.00056
Cu4 -0.00130 -0.00075 -0.00043
Cu5 -0.00007 -0.00072 0.00033
Cu6 -0.00192 0.07095 0.00099
Cu7 -0.00062 0.00062 0.00211
Cu8 -0.00038 0.00025 0.00184
Cu9 0.00096 0.00072 -0.00107
Cu10 -0.00073 0.00002 0.00041
Ga1 0.00016 0.00034 0.00204
Sb1 0.00191 0.00046 -0.00152
Sb2 0.00156 0.00914 -0.00169
Sb3 0.00117 -0.12963 0.00069
Sb4 -0.00177 -0.00018 0.00009
Sb5 -0.00292 -0.00662 -0.00069
Sb6 0.00160 0.00194 0.00049
La1 0.00056 0.00131 -0.00028
La2 0.00235 0.02079 0.00020

Sb3 moved by -0.01412 0.00505 0.00001
Si1 -0.00126 -0.00143 0.00192
Si2 0.00096 0.00013 0.00101
Si3 -0.00389 0.00117 0.00280
Si4 0.00165 0.00035 -0.00072
Si5 -0.00169 0.00070 -0.00127
Cu1 -0.00089 -0.00044 -0.00035
Cu2 0.00032 0.00963 -0.01077
Cu3 0.00028 0.00026 -0.00139
Cu4 -0.00139 -0.00028 0.00010
Cu5 -0.00231 -0.00060 0.01026
Cu6 -0.02575 0.02538 0.01550
Cu7 -0.00086 0.00060 0.00256
Cu8 -0.00091 0.00017 0.00210
Cu9 0.00030 0.00030 -0.00059
Cu10 -0.00047 0.00005 0.00049
Ga1 -0.01917 0.00067 0.00218
Sb1 0.00169 0.00021 -0.00188
Sb2 -0.00534 0.00311 0.00488
Sb3 0.07547 -0.04540 -0.00684
Sb4 -0.00144 -0.00006 0.00004
Sb5 0.00104 -0.00250 -0.00161
Sb6 -0.00063 0.00050 -0.00002
La1 0.00084 0.00047 -0.00163
La2 -0.01657 0.00702 -0.01678

Sb3 moved by 0.01412 -0.00505 -0.00001
Si1 -0.00210 -0.00067 0.00167
Si2 0.00174 0.00014 0.00125
Si3 0.00285 -0.00047 -0.00667
Si4 0.00129 0.00023 -0.00082
Si5 -0.00122 -0.00015 -0.00116
Cu1 0.00335 -0.00050 -0.00071
Cu2 -0.00139 -0.01047 0.01059
Cu3 -0.00036 0.00079 0.00041
Cu4 -0.00131 0.00042 -0.00099
Cu5 0.00254 -0.00056 -0.00950
Cu6 0.02396 -0.02258 -0.01489
Cu7 -0.00044 0.00058 0.00177
Cu8 0.00016 0.00008 0.00164
Cu9 0.00174 -0.00003 -0.00163
Cu10 -0.00123 0.00004 0.00033
Ga1 0.02062 0.00089 0.00162
Sb1 0.00230 -0.00030 -0.00109
Sb2 0.00839 -0.00309 -0.00871
Sb3 -0.07874 0.04337 0.00677
Sb4 -0.00179 0.00031 0.00034
Sb5 -0.00655 0.00089 -0.00014
Sb6 0.00386 -0.00116 0.00154
La1 0.00044 -0.00064 0.00122
La2 0.02190 -0.00712 0.01714

Sb3 moved by 0.00122 0.00000 -0.01495
Si1 -0.00121 -0.00116 0.00315
Si2 0.00071 0.00010 0.00125
Si3 0.00817 0.00043 -0.01196
Si4 0.00106 0.00033 -0.00145
Si5 -0.00077 0.00029 -0.00324
Cu1 0.00110 -0.00050 -0.00078
Cu2 -0.00721 -0.00026 -0.01470
Cu3 0.00139 0.00064 0.00044
Cu4 -0.00202 0.00011 -0.00012
Cu5 0.00376 -0.00067 -0.02762
Cu6 0.01359 0.00029 -0.00547
Cu7 -0.00019 0.00058 0.00278
Cu8 -0.00029 0.00008 0.00232
Cu9 0.00052 0.00016 -0.00254
Cu10 -0.00104 0.00011 0.00013
Ga1 -0.00099 0.00096 0.00527
Sb1 0.00169 -0.00002 -0.00201
Sb2 0.01311 -0.00018 -0.01137
Sb3 -0.01440 -0.00069 0.08949
Sb4 -0.00182 0.00016 0.00012
Sb5 -0.00826 -0.00057 -0.01189
Sb6 -0.00017 -0.00032 -0.00698
La1 0.00074 -0.00027 0.00108
La2 -0.00749 0.00040 -0.00588

Sb3 moved by -0.00122 0.00000 0.01495
Si1 -0.00208 -0.00095 0.00042
Si2 0.00194 0.00018 0.00106
Si3 -0.00931 0.00026 0.00813
Si4 0.00181 0.00025 -0.00019
Si5 -0.00213 0.00024 0.00073
Cu1 0.00136 -0.00043 -0.00030
Cu2 0.00561 -0.00094 0.01397
Cu3 -0.00144 0.00041 -0.00147
Cu4 -0.00067 0.00002 -0.00071
Cu5 -0.00436 -0.00046 0.03072
Cu6 -0.01522 0.00073 0.00497
Cu7 -0.00110 0.00061 0.00160
Cu8 -0.00047 0.00018 0.00144
Cu9 0.00145 0.00012 0.00025
Cu10 -0.00066 -0.00002 0.00069
Ga1 0.00176 0.00055 -0.00115
Sb1 0.00229 -0.00007 -0.00102
Sb2 -0.00988 0.00020 0.00771
Sb3 0.01366 0.00036 -0.08988
Sb4 -0.00140 0.00009 0.00025
Sb5 0.00261 -0.00102 0.01002
Sb6 0.00345 -0.00034 0.00853
La1 0.00054 0.00010 -0.00147
La2 0.01225 -0.00006 0.00570

Sb4 moved by 0.00000 -0.01500 -0.00001
Si1 -0.00168 -0.00152 0.00189
Si2 0.00137 -0.00033 0.00114
Si3 -0.00058 0.00110 -0.00177
Si4 0.00148 0.00089 -0.00088
Si5 -0.00147 0.00036 -0.00138
Cu1 0.00129 -0.00056 -0.00045
Cu2 -0.00061 -0.00039 -0.00002
Cu3 -0.00003 0.00024 -0.00054
Cu4 -0.00133 -0.00197 -0.00048
Cu5 -0.00007 -0.00087 0.00036
Cu6 -0.00062 0.00081 -0.00018
Cu7 -0.00072 -0.00001 0.00222
Cu8 -0.00043 0.00230 0.00188
Cu9 0.00101 0.00018 -0.00104
Cu10 -0.00162 -0.04130 0.00112
Ga1 0.00038 0.00072 0.00211
Sb1 0.00223 0.00730 -0.00169
Sb2 0.00167 -0.00012 -0.00194
Sb3 -0.00105 0.00015 0.00042
Sb4 -0.00084 0.04411 -0.00055
Sb5 -0.00298 -0.00180 -0.00061
Sb6 0.00162 -0.00344 0.00062
La1 0.00051 -0.00424 -0.00011
La2 0.00246 -0.00162 -0.00014

Sb4 moved by 0.00000 0.01500 0.00001
Si1 -0.00171 -0.00059 0.00163
Si2 0.00133 0.00059 0.00111
Si3 -0.00042 -0.00040 -0.00205
Si4 0.00145 -0.00030 -0.00074
Si5 -0.00144 0.00018 -0.00107
Cu1 0.00116 -0.00035 -0.00057
Cu2 -0.00052 -0.00081 0.00002
Cu3 -0.00002 0.00081 -0.00047
Cu4 -0.00139 0.00211 -0.00025
Cu5 0.00007 -0.00025 0.00018
Cu6 -0.00063 0.00020 0.00000
Cu7 -0.00055 0.00119 0.00206
Cu8 -0.00034 -0.00205 0.00177
Cu9 0.00098 0.00010 -0.00115
Cu10 -0.00152 0.04140 0.00136
Ga1 0.00033 0.00079 0.00205
Sb1 0.00175 -0.00739 -0.00121
Sb2 0.00140 0.00013 -0.00173
Sb3 -0.00088 -0.00047 0.00035
Sb4 -0.00061 -0.04388 -0.00074
Sb5 -0.00263 0.00019 -0.00090
Sb6 0.00160 0.00279 0.00078
La1 0.00045 0.00406 -0.00035
La2 0.00214 0.00196 -0.00008

Sb4 moved by -0.01412 0.00505 0.00001
Si1 -0.00054 -0.00084 0.00284
Si2 -0.00190 0.00017 0.00699
Si3 -0.00122 -0.00001 -0.00390
Si4 0.00258 0.00023 -0.00133
Si5 -0.00200 0.00012 -0.00086
Cu1 0.00148 -0.00042 -0.00075
Cu2 -0.00050 -0.00065 -0.00018
Cu3 -0.00004 0.00061 -0.00115
Cu4 -0.00212 0.00071 -0.00582
Cu5 -0.00069 -0.00045 0.00047
Cu6 -0.00128 0.00034 0.00098
Cu7 -0.00397 0.00084 0.00660
Cu8 -0.00088 -0.00060 0.00794
Cu9 0.00134 0.00011 -0.00237
Cu10 -0.01389 0.01446 0.01518
Ga1 0.00069 0.00080 0.00191
Sb1 -0.01886 -0.00234 -0.00100
Sb2 0.00038 -0.00026 -0.00188
Sb3 -0.00071 -0.00010 0.00021
Sb4 0.05764 -0.01538 -0.02066
Sb5 -0.00196 -0.00023 -0.00098
Sb6 -0.00089 0.00079 0.00341
La1 -0.01422 0.00130 -0.00507
La2 0.00156 0.00078 -0.00060

Sb4 moved by 0.01412 -0.00505 -0.00001
Si1 -0.00281 -0.00126 0.00078
Si2 0.00462 0.00010 -0.00472
Si3 0.00020 0.00071 0.00009
Si4 0.00036 0.00035 -0.00029
Si5 -0.00089 0.00042 -0.00162
Cu1 0.00097 -0.00050 -0.00028
Cu2 -0.00061 -0.00055 0.00017
Cu3 -0.00001 0.00045 0.00012
Cu4 -0.00047 -0.00059 0.00503
Cu5 0.00067 -0.00068 0.00008
Cu6 0.00003 0.00066 -0.00119
Cu7 0.00268 0.00034 -0.00231
Cu8 0.00028 0.00084 -0.00417
Cu9 0.00065 0.00017 0.00017
Cu10 0.01222 -0.01348 -0.01361
Ga1 0.00004 0.00071 0.00228
Sb1 0.02144 0.00229 -0.00165
Sb2 0.00268 0.00028 -0.00179
Sb3 -0.00124 -0.00021 0.00059
Sb4 -0.05993 0.01449 0.02044
Sb5 -0.00362 -0.00137 -0.00056
Sb6 0.00411 -0.00144 -0.00193
La1 0.01558 -0.00127 0.00406
La2 0.00306 -0.00044 0.00032

Sb4 moved by 0.00122 0.00000 -0.01495
Si1 -0.00521 -0.00116 -0.00598
Si2 0.00640 0.00005 -0.00897
Si3 -0.00425 0.00038 -0.01009
Si4 0.00042 0.00033 0.00072
Si5 0.00070 0.00023 -0.00182
Cu1 0.00117 -0.00047 -0.00051
Cu2 -0.00081 -0.00059 0.00039
Cu3 0.00045 0.00047 -0.00072
Cu4 -0.00653 0.00011 -0.03870
Cu5 0.00073 -0.00057 0.00163
Cu6 -0.00082 0.00039 -0.00067
Cu7 -0.00123 0.00072 0.00063
Cu8 0.00156 0.00017 -0.01140
Cu9 0.00001 0.00012 -0.00169
Cu10 0.01315 -0.00002 -0.02028
Ga1 0.00031 0.00076 0.00158
Sb1 0.01613 -0.00002 -0.00092
Sb2 0.00177 -0.00003 -0.00034
Sb3 -0.00112 -0.00008 0.00035
Sb4 -0.02754 0.00021 0.10761
Sb5 -0.00269 -0.00086 -0.00133
Sb6 0.00662 -0.00041 -0.00578
La1 -0.00203 -0.00004 -0.00230
La2 0.00282 0.00031 -0.00142

Sb4 moved by -0.00122 0.00000 0.01495
Si1 0.00193 -0.00093 0.00968
Si2 -0.00378 0.00022 0.01146
Si3 0.00310 0.00031 0.00608
Si4 0.00250 0.00025 -0.00231
Si5 -0.00365 0.00030 -0.00060
Cu1 0.00129 -0.00045 -0.00052
Cu2 -0.00031 -0.00061 -0.00040
Cu3 -0.00049 0.00058 -0.00027
Cu4 0.00333 0.00002 0.03457
Cu5 -0.00072 -0.00055 -0.00108
Cu6 -0.00044 0.00061 0.00048
Cu7 -0.00003 0.00046 0.00366
Cu8 -0.00266 0.00008 0.01651
Cu9 0.00199 0.00016 -0.00050
Cu10 -0.01558 0.00012 0.02164
Ga1 0.00040 0.00074 0.00258
Sb1 -0.01227 -0.00008 -0.00204
Sb2 0.00127 0.00005 -0.00332
Sb3 -0.00082 -0.00023 0.00047
Sb4 0.02595 0.00003 -0.10592
Sb5 -0.00291 -0.00074 -0.00022
Sb6 -0.00333 -0.00024 0.00720
La1 0.00339 -0.00013 0.00176
La2 0.00182 0.00003 0.00110

Sb5 moved by 0.00000 -0.01500 -0.00001
Si1 -0.00161 -0.00511 0.00183
Si2 0.00132 -0.00312 0.00113
Si3 -0.00057 -0.00012 -0.00178
Si4 0.00143 0.00125 -0.00095
Si5 -0.00145 0.00031 -0.00125
Cu1 0.00066 -0.02799 -0.00049
Cu2 -0.00076 -0.03415 0.00098
Cu3 0.00009 -0.00006 -0.00065
Cu4 -0.00133 0.00038 -0.00053
Cu5 -0.00001 0.00019 0.00022
Cu6 -0.00049 0.00136 -0.00010
Cu7 -0.00059 0.00082 0.00223
Cu8 -0.00043 0.00055 0.00194
Cu9 0.00073 0.00221 -0.00111
Cu10 -0.00094 0.00030 0.00037
Ga1 0.00015 -0.00183 0.00212
Sb1 0.00179 0.00205 -0.00138
Sb2 0.00203 0.00918 -0.00206
Sb3 -0.00068 0.00566 0.00063
Sb4 -0.00133 -0.00087 0.00016
Sb5 -0.00256 0.04810 -0.00164
Sb6 0.00155 -0.00037 0.00068
La1 0.00064 0.00054 -0.00012
La2 0.00237 0.00072 -0.00024

Sb5 moved by 0.00000 0.01500 0.00001
Si1 -0.00169 0.00302 0.00180
Si2 0.00128 0.00340 0.00115
Si3 -0.00051 0.00082 -0.00213
Si4 0.00136 -0.00068 -0.00046
Si5 -0.00137 0.00022 -0.00105
Cu1 0.00007 0.02708 -0.00067
Cu2 -0.00037 0.03295 0.00099
Cu3 -0.00014 0.00111 -0.00040
Cu4 -0.00140 -0.00025 -0.00035
Cu5 -0.00002 -0.00132 0.00033
Cu6 -0.00075 -0.00035 -0.00010
Cu7 -0.00072 0.00036 0.00206
Cu8 -0.00030 -0.00030 0.00182
Cu9 0.00104 -0.00193 -0.00120
Cu10 -0.00079 -0.00020 0.00043
Ga1 0.00048 0.00334 0.00202
Sb1 0.00212 -0.00215 -0.00150
Sb2 0.00153 -0.00915 -0.00177
Sb3 -0.00126 -0.00599 0.00014
Sb4 -0.00184 0.00111 0.00024
Sb5 -0.00142 -0.04972 -0.00183
Sb6 0.00168 -0.00028 0.00074
La1 0.00071 -0.00071 -0.00026
La2 0.00228 -0.00038 0.00001

Sb5 moved by -0.01412 0.00505 0.00001
Si1 -0.00183 0.00026 -0.00147
Si2 0.00068 0.00116 0.00415
Si3 -0.00164 0.00051 -0.00241
Si4 0.00410 0.00000 0.00167
Si5 -0.00326 0.00047 -0.00729
Cu1 -0.02189 0.00962 0.00162
Cu2 -0.00153 0.01067 0.00388
Cu3 -0.01764 0.00076 0.01103
Cu4 -0.00135 -0.00009 -0.00070
Cu5 0.00023 -0.00081 0.00027
Cu6 -0.00139 0.00020 0.00006
Cu7 -0.00005 0.00047 0.00153
Cu8 -0.00042 0.00002 0.00332
Cu9 -0.01706 -0.00060 -0.01003
Cu10 -0.00163 -0.00007 0.00041
Ga1 -0.00547 0.00148 0.00579
Sb1 0.00022 -0.00068 -0.00194
Sb2 -0.02856 -0.00280 0.00230
Sb3 0.00274 -0.00194 -0.00444
Sb4 -0.00090 0.00029 0.00036
Sb5 0.09084 -0.01837 -0.01307
Sb6 0.00245 -0.00030 0.00012
La1 0.00020 -0.00027 0.00083
La2 0.00315 0.00001 0.00399

Sb5 moved by 0.01412 -0.00505 -0.00001
Si1 -0.00149 -0.00232 0.00501
Si2 0.00194 -0.00093 -0.00190
Si3 0.00053 0.00019 -0.00145
Si4 -0.00129 0.00059 -0.00325
Si5 0.00042 0.00005 0.00471
Cu1 0.02323 -0.00937 -0.00272
Cu2 0.00018 -0.01198 -0.00372
Cu3 0.01856 0.00039 -0.01326
Cu4 -0.00136 0.00022 -0.00019
Cu5 -0.00024 -0.00031 0.00031
Cu6 0.00015 0.00079 -0.00031
Cu7 -0.00124 0.00072 0.00284
Cu8 -0.00034 0.00022 0.00048
Cu9 0.01809 0.00079 0.00699
Cu10 -0.00009 0.00016 0.00041
Ga1 0.00626 -0.00007 -0.00142
Sb1 0.00372 0.00058 -0.00100
Sb2 0.03168 0.00281 -0.00567
Sb3 -0.00475 0.00171 0.00535
Sb4 -0.00228 -0.00005 0.00000
Sb5 -0.09512 0.01570 0.01290
Sb6 0.00082 -0.00035 0.00133
La1 0.00110 0.00009 -0.00128
La2 0.00148 0.00036 -0.00417

Sb5 moved by 0.00122 0.00000 -0.01495
Si1 -0.00323 -0.00106 -0.00269
Si2 0.00393 0.00031 -0.00426
Si3 -0.00124 0.00048 -0.00164
Si4 0.00653 0.00019 -0.00533
Si5 -0.00691 0.00027 -0.00533
Cu1 0.00507 -0.00050 0.00168
Cu2 0.00115 -0.00057 -0.02349
Cu3 0.01625 0.00035 -0.01601
Cu4 -0.00143 0.00014 -0.00055
Cu5 0.00081 -0.00061 -0.00172
Cu6 0.00075 0.00054 -0.00081
Cu7 -0.00118 0.00056 0.00090
Cu8 0.00026 0.00007 -0.00039
Cu9 -0.00054 0.00014 -0.00553
Cu10 -0.00106 -0.00003 0.00143
Ga1 0.00487 0.00083 -0.00162
Sb1 0.00279 -0.00016 0.00116
Sb2 -0.00359 0.00008 0.00207
Sb3 -0.00207 -0.00022 -0.01007
Sb4 -0.00185 0.00029 -0.00041
Sb5 -0.02506 -0.00065 0.07276
Sb6 0.00330 -0.00039 0.00289
La1 0.00030 -0.00015 -0.00213
La2 0.00214 0.00008 -0.00091

Sb5 moved by -0.00122 0.00000 0.01495
Si1 -0.00019 -0.00104 0.00618
Si2 -0.00122 -0.00002 0.00635
Si3 0.00019 0.00021 -0.00224
Si4 -0.00356 0.00037 0.00363
Si5 0.00402 0.00027 0.00289
Cu1 -0.00262 -0.00043 -0.00277
Cu2 -0.00221 -0.00065 0.02458
Cu3 -0.01504 0.00070 0.01413
Cu4 -0.00129 -0.00001 -0.00031
Cu5 -0.00083 -0.00053 0.00235
Cu6 -0.00206 0.00048 0.00071
Cu7 -0.00008 0.00062 0.00348
Cu8 -0.00103 0.00018 0.00413
Cu9 0.00218 0.00014 0.00308
Cu10 -0.00065 0.00012 -0.00060
Ga1 -0.00419 0.00069 0.00581
Sb1 0.00118 0.00006 -0.00400
Sb2 0.00675 -0.00008 -0.00572
Sb3 0.00021 -0.00009 0.01114
Sb4 -0.00138 -0.00004 0.00076
Sb5 0.01837 -0.00093 -0.07441
Sb6 -0.00009 -0.00027 -0.00148
La1 0.00104 -0.00003 0.00165
La2 0.00250 0.00027 0.00067

Sb6 moved by 0.00000 -0.01500 -0.00001
Si1 -0.00161 -0.00050 0.00175
Si2 0.00139 -0.00004 0.00111
Si3 -0.00063 -0.00287 -0.00191
Si4 0.00140 0.00055 -0.00078
Si5 -0.00144 0.00001 -0.00113
Cu1 0.00122 -0.00071 -0.00060
Cu2 -0.00055 -0.00057 0.00004
Cu3 -0.00004 0.00063 -0.00048
Cu4 -0.00312 -0.07344 -0.00001
Cu5 0.00006 0.00243 0.00034
Cu6 -0.00061 -0.00020 -0.00011
Cu7 -0.00064 0.00073 0.00218
Cu8 -0.00047 -0.00037 0.00188
Cu9 0.00104 0.00011 -0.00106
Cu10 -0.00084 -0.00067 0.00042
Ga1 0.00037 0.00084 0.00208
Sb1 0.00200 -0.00058 -0.00135
Sb2 0.00155 -0.00059 -0.00174
Sb3 -0.00091 -0.00243 0.00042
Sb4 -0.00153 -0.00299 0.00015
Sb5 -0.00279 -0.00085 -0.00083
Sb6 0.00298 0.12212 0.00018
La1 0.00099 -0.02242 -0.00024
La2 0.00217 -0.01818 -0.00031

Sb6 moved by 0.00000 0.01500 0.00001
Si1 -0.00174 -0.00160 0.00179
Si2 0.00131 0.00032 0.00117
Si3 -0.00067 0.00356 -0.00192
Si4 0.00151 0.00002 -0.00083
Si5 -0.00147 0.00053 -0.00130
Cu1 0.00124 -0.00021 -0.00044
Cu2 -0.00056 -0.00064 -0.00004
Cu3 0.00000 0.00043 -0.00054
Cu4 -0.00282 0.07358 0.00012
Cu5 0.00021 -0.00355 0.00041
Cu6 -0.00065 0.00121 -0.00006
Cu7 -0.00063 0.00045 0.00215
Cu8 -0.00032 0.00062 0.00188
Cu9 0.00095 0.00017 -0.00115
Cu10 -0.00087 0.00076 0.00041
Ga1 0.00034 0.00067 0.00208
Sb1 0.00196 0.00048 -0.00150
Sb2 0.00150 0.00061 -0.00193
Sb3 -0.00105 0.00211 0.00038
Sb4 -0.00167 0.00324 0.00030
Sb5 -0.00281 -0.00076 -0.00072
Sb6 0.00259 -0.12276 0.00015
La1 0.00106 0.02224 0.00026
La2 0.00262 0.01852 -0.00069

Sb6 moved by -0.01412 0.00505 0.00001
Si1 -0.00133 -0.00124 0.00150
Si2 0.00105 0.00022 0.00189
Si3 -0.05476 0.00148 0.01375
Si4 0.00112 0.00015 -0.00159
Si5 -0.00137 0.00031 -0.00167
Cu1 0.00150 -0.00039 -0.00065
Cu2 -0.00060 -0.00062 -0.00075
Cu3 0.00027 0.00052 -0.00029
Cu4 -0.02724 0.02585 0.01314
Cu5 -0.01715 -0.00168 -0.01319
Cu6 -0.00263 0.00072 0.00050
Cu7 -0.00063 0.00057 0.00187
Cu8 -0.00078 0.00032 0.00253
Cu9 0.00098 0.00017 -0.00094
Cu10 -0.00170 0.00031 -0.00006
Ga1 0.00051 0.00077 0.00137
Sb1 0.00191 0.00008 -0.00233
Sb2 0.00051 0.00017 -0.00083
Sb3 -0.00326 0.00058 -0.00149
Sb4 -0.00411 0.00119 0.00471
Sb5 -0.00202 -0.00085 0.00091
Sb6 0.12556 -0.04216 -0.00807
La1 -0.01418 0.00724 -0.01374
La2 -0.00164 0.00627 0.00343

Sb6 moved by 0.01412 -0.00505 -0.00001
Si1 -0.00201 -0.00086 0.00206
Si2 0.00163 0.00006 0.00039
Si3 0.05672 -0.00066 -0.01894
Si4 0.00180 0.00043 -0.00002
Si5 -0.00154 0.00023 -0.00077
Cu1 0.00096 -0.00053 -0.00038
Cu2 -0.00053 -0.00059 0.00073
Cu3 -0.00031 0.00053 -0.00073
Cu4 0.02359 -0.02365 -0.01334
Cu5 0.01614 0.00041 0.01273
Cu6 0.00135 0.00028 -0.00071
Cu7 -0.00065 0.00061 0.00247
Cu8 0.00001 -0.00007 0.00123
Cu9 0.00102 0.00011 -0.00128
Cu10 -0.00001 -0.00021 0.00087
Ga1 0.00021 0.00074 0.00279
Sb1 0.00205 -0.00018 -0.00056
Sb2 0.00254 -0.00016 -0.00281
Sb3 0.00130 -0.00091 0.00230
Sb4 0.00092 -0.00093 -0.00434
Sb5 -0.00359 -0.00076 -0.00245
Sb6 -0.12385 0.04004 0.01058
La1 0.01608 -0.00791 0.01371
La2 0.00617 -0.00603 -0.00353

Sb6 moved by 0.00122 0.00000 -0.01495
Si1 -0.00137 -0.00104 0.00273
Si2 0.00103 0.00006 0.00144
Si3 0.02434 0.00016 -0.00851
Si4 0.00119 0.00032 -0.00092
Si5 -0.00117 0.00033 -0.00181
Cu1 0.00111 -0.00047 -0.00066
Cu2 -0.00083 -0.00067 -0.00043
Cu3 0.00032 0.00050 -0.00063
Cu4 0.00984 -0.00005 0.00195
Cu5 -0.01226 -0.00055 -0.00964
Cu6 0.00201 0.00054 -0.00186
Cu7 -0.00067 0.00060 0.00247
Cu8 0.00044 0.00009 0.00163
Cu9 0.00123 0.00013 -0.00131
Cu10 -0.00064 0.00001 -0.00147
Ga1 0.00055 0.00079 0.00241
Sb1 0.00059 0.00008 -0.00534
Sb2 0.00246 -0.00002 -0.00264
Sb3 -0.00155 0.00007 -0.00725
Sb4 0.00142 0.00004 -0.00647
Sb5 -0.00352 -0.00083 0.00122
Sb6 -0.01941 -0.00031 0.07220
La1 -0.01143 0.00006 -0.00780
La2 0.00635 0.00017 -0.02931

Sb6 moved by -0.00122 0.00000 0.01495
Si1 -0.00196 -0.00106 0.00081
Si2 0.00164 0.00022 0.00081
Si3 -0.02474 0.00053 0.00463
Si4 0.00170 0.00025 -0.00067
Si5 -0.00174 0.00021 -0.00064
Cu1 0.00133 -0.00045 -0.00037
Cu2 -0.00029 -0.00053 0.00040
Cu3 -0.00035 0.00055 -0.00040
Cu4 -0.01245 0.00019 -0.00315
Cu5 0.01168 -0.00057 0.01007
Cu6 -0.00320 0.00047 0.00160
Cu7 -0.00060 0.00058 0.00188
Cu8 -0.00122 0.00017 0.00217
Cu9 0.00076 0.00014 -0.00091
Cu10 -0.00109 0.00009 0.00233
Ga1 0.00018 0.00072 0.00175
Sb1 0.00340 -0.00018 0.00252
Sb2 0.00061 0.00003 -0.00102
Sb3 -0.00044 -0.00038 0.00805
Sb4 -0.00460 0.00020 0.00683
Sb5 -0.00209 -0.00078 -0.00276
Sb6 0.02184 -0.00035 -0.06914
La1 0.01302 -0.00023 0.00721
La2 -0.00139 0.00018 0.02799

La1 moved by 0.00000 -0.01500 -0.00001
Si1 -0.00168 -0.00280 0.00190
Si2 0.00123 -0.00169 0.00128
Si3 -0.00057 -0.01243 -0.00233
Si4 0.00150 0.00015 -0.00086
Si5 -0.00140 0.00043 -0.00126
Cu1 0.00120 -0.00051 -0.00047
Cu2 -0.00047 0.00012 -0.00005
Cu3 -0.00005 0.00058 -0.00049
Cu4 -0.00116 -0.00994 -0.00049
Cu5 0.00007 0.00023 0.00025
Cu6 -0.00065 0.00016 -0.00002
Cu7 -0.00066 0.00020 0.00208
Cu8 -0.00033 -0.00041 0.00184
Cu9 0.00101 -0.00012 -0.00116
Cu10 -0.00079 0.00008 0.00047
Ga1 0.00030 0.00081 0.00204
Sb1 0.00203 -0.01868 -0.00101
Sb2 0.00142 -0.00040 -0.00182
Sb3 -0.00086 -0.00156 0.00019
Sb4 -0.00167 -0.00402 0.00030
Sb5 -0.00277 -0.00017 -0.00083
Sb6 0.00133 -0.02266 0.00062
La1 0.00073 0.07375 -0.00007
La2 0.00224 -0.00112 -0.00010

La1 moved by 0.00000 0.01500 0.00001
Si1 -0.00169 0.00070 0.00165
Si2 0.00146 0.00196 0.00100
Si3 -0.00036 0.01311 -0.00210
Si4 0.00141 0.00043 -0.00074
Si5 -0.00149 0.00010 -0.00114
Cu1 0.00126 -0.00041 -0.00056
Cu2 -0.00064 -0.00132 0.00004
Cu3 0.00000 0.00048 -0.00054
Cu4 -0.00132 0.01008 -0.00062
Cu5 -0.00002 -0.00136 0.00028
Cu6 -0.00061 0.00085 -0.00013
Cu7 -0.00061 0.00098 0.00226
Cu8 -0.00044 0.00066 0.00193
Cu9 0.00097 0.00040 -0.00107
Cu10 -0.00087 0.00001 0.00043
Ga1 0.00040 0.00070 0.00214
Sb1 0.00191 0.01858 -0.00100
Sb2 0.00163 0.00042 -0.00180
Sb3 -0.00104 0.00124 0.00055
Sb4 -0.00141 0.00428 0.00024
Sb5 -0.00283 -0.00143 -0.00071
Sb6 0.00124 0.02201 0.00032
La1 0.00075 -0.07393 -0.00015
La2 0.00231 0.00146 -0.00028

La1 moved by -0.01412 0.00505 0.00001
Si1 -0.00241 -0.00047 0.00172
Si2 0.00156 0.00083 0.00089
Si3 -0.00057 0.00454 0.00056
Si4 0.00131 0.00027 -0.00108
Si5 -0.00149 0.00026 -0.00100
Cu1 0.00111 -0.00042 -0.00068
Cu2 -0.00044 -0.00087 0.00040
Cu3 -0.00027 0.00047 -0.00049
Cu4 -0.01443 0.00334 0.00286
Cu5 -0.00085 -0.00078 0.00623
Cu6 -0.00069 0.00060 -0.00016
Cu7 -0.00067 0.00071 0.00177
Cu8 -0.00010 0.00034 0.00048
Cu9 0.00103 0.00021 -0.00125
Cu10 -0.00319 0.00005 -0.00573
Ga1 -0.00005 0.00069 0.00243
Sb1 -0.00277 0.00619 0.00255
Sb2 0.00176 0.00026 -0.00186
Sb3 -0.00076 0.00038 0.00058
Sb4 -0.01649 0.00144 -0.00327
Sb5 -0.00327 -0.00105 -0.00114
Sb6 -0.01384 0.00744 -0.01241
La1 0.05387 -0.02504 0.00972
La2 0.00165 0.00061 -0.00111

La1 moved by 0.01412 -0.00505 -0.00001
Si1 -0.00094 -0.00164 0.00183
Si2 0.00110 -0.00054 0.00139
Si3 -0.00050 -0.00395 -0.00442
Si4 0.00162 0.00030 -0.00051
Si5 -0.00141 0.00029 -0.00143
Cu1 0.00135 -0.00050 -0.00035
Cu2 -0.00069 -0.00033 -0.00041
Cu3 0.00023 0.00058 -0.00054
Cu4 0.01182 -0.00342 -0.00400
Cu5 0.00082 -0.00033 -0.00574
Cu6 -0.00060 0.00040 -0.00003
Cu7 -0.00063 0.00046 0.00262
Cu8 -0.00067 -0.00009 0.00332
Cu9 0.00097 0.00006 -0.00098
Cu10 0.00153 0.00004 0.00666
Ga1 0.00077 0.00082 0.00175
Sb1 0.00680 -0.00618 -0.00546
Sb2 0.00128 -0.00024 -0.00179
Sb3 -0.00116 -0.00072 0.00023
Sb4 0.01320 -0.00142 0.00430
Sb5 -0.00232 -0.00056 -0.00041
Sb6 0.01648 -0.00757 0.01326
La1 -0.05197 0.02477 -0.01009
La2 0.00292 -0.00026 0.00079

La1 moved by 0.00122 0.00000 -0.01495
Si1 -0.00279 -0.00107 0.00053
Si2 -0.00025 0.00022 -0.00219
Si3 0.00404 0.00046 -0.02491
Si4 0.00336 0.00025 -0.00051
Si5 -0.00278 0.00021 0.00009
Cu1 0.00117 -0.00049 -0.00050
Cu2 -0.00014 -0.00059 0.00097
Cu3 -0.00001 0.00053 0.00028
Cu4 0.00487 0.00002 -0.00071
Cu5 0.00135 -0.00055 -0.01048
Cu6 -0.00067 0.00051 0.00009
Cu7 -0.00141 0.00065 0.00130
Cu8 -0.00169 0.00015 -0.00094
Cu9 0.00065 0.00008 -0.00156
Cu10 -0.00616 0.00010 -0.01223
Ga1 0.00094 0.00069 0.00164
Sb1 0.01102 -0.00011 -0.03054
Sb2 0.00106 -0.00001 -0.00137
Sb3 -0.00249 -0.00012 0.00150
Sb4 -0.00514 0.00024 -0.00190
Sb5 -0.00163 -0.00073 -0.00255
Sb6 -0.01186 -0.00058 -0.00692
La1 0.00656 -0.00006 0.09739
La2 0.00197 0.00021 -0.00649

La1 moved by -0.00122 0.00000 0.01495
Si1 -0.00053 -0.00102 0.00300
Si2 0.00292 0.00006 0.00457
Si3 -0.00496 0.00024 0.02019
Si4 -0.00046 0.00033 -0.00105
Si5 -0.00012 0.00031 -0.00248
Cu1 0.00128 -0.00043 -0.00058
Cu2 -0.00097 -0.00061 -0.00096
Cu3 -0.00006 0.00052 -0.00132
Cu4 -0.00743 0.00011 -0.00020
Cu5 -0.00115 -0.00058 0.01066
Cu6 -0.00059 0.00049 -0.00035
Cu7 0.00015 0.00053 0.00310
Cu8 0.00093 0.00010 0.00473
Cu9 0.00135 0.00020 -0.00067
Cu10 0.00473 -0.00001 0.01359
Ga1 -0.00022 0.00083 0.00254
Sb1 -0.00730 0.00002 0.02907
Sb2 0.00201 0.00003 -0.00222
Sb3 0.00054 -0.00020 -0.00078
Sb4 0.00187 0.00002 0.00229
Sb5 -0.00398 -0.00088 0.00098
Sb6 0.01476 -0.00008 0.00827
La1 -0.00534 -0.00011 -0.09840
La2 0.00258 0.00014 0.00601

La2 moved by 0.00000 -0.01500 -0.00001
Si1 -0.00175 -0.00132 0.00177
Si2 0.00143 0.00019 0.00109
Si3 -0.00021 -0.01123 -0.00160
Si4 0.00143 -0.00061 -0.00079
Si5 -0.00145 0.00150 -0.00118
Cu1 0.00127 0.00014 -0.00051
Cu2 -0.00053 0.00142 0.00001
Cu3 -0.00005 0.00018 -0.00055
Cu4 -0.00134 -0.00018 -0.00047
Cu5 0.00004 -0.00268 0.00038
Cu6 -0.00050 -0.01058 -0.00016
Cu7 -0.00065 0.00032 0.00214
Cu8 -0.00034 0.00031 0.00184
Cu9 0.00100 0.00024 -0.00109
Cu10 -0.00083 0.00011 0.00039
Ga1 0.00037 -0.01626 0.00188
Sb1 0.00193 0.00014 -0.00150
Sb2 0.00154 -0.00093 -0.00185
Sb3 -0.00104 -0.02078 0.00038
Sb4 -0.00161 -0.00166 0.00033
Sb5 -0.00280 -0.00025 -0.00087
Sb6 0.00154 -0.01868 0.00112
La1 0.00065 -0.00138 -0.00016
La2 0.00190 0.08199 -0.00060

La2 moved by 0.00000 0.01500 0.00001
Si1 -0.00159 -0.00079 0.00183
Si2 0.00127 0.00009 0.00116
Si3 -0.00050 0.01193 -0.00191
Si4 0.00146 0.00119 -0.00083
Si5 -0.00143 -0.00096 -0.00128
Cu1 0.00116 -0.00106 -0.00049
Cu2 -0.00057 -0.00262 -0.00003
Cu3 0.00001 0.00087 -0.00047
Cu4 -0.00140 0.00032 -0.00039
Cu5 -0.00002 0.00155 0.00026
Cu6 -0.00050 0.01159 -0.00011
Cu7 -0.00062 0.00086 0.00220
Cu8 -0.00044 -0.00006 0.00190
Cu9 0.00098 0.00004 -0.00109
Cu10 -0.00088 -0.00002 0.00044
Ga1 0.00040 0.01777 0.00165
Sb1 0.00206 -0.00024 -0.00144
Sb2 0.00159 0.00095 -0.00195
Sb3 -0.00127 0.02046 -0.00011
Sb4 -0.00164 0.00191 0.00004
Sb5 -0.00283 -0.00135 -0.00068
Sb6 0.00160 0.01803 0.00113
La1 0.00065 0.00120 -0.00023
La2 0.00252 -0.08164 0.00038

La2 moved by -0.01412 0.00505 0.00001
Si1 -0.00173 -0.00096 0.00171
Si2 0.00138 0.00008 0.00088
Si3 -0.00463 0.00435 -0.01200
Si4 0.00161 0.00060 -0.00081
Si5 -0.00180 -0.00010 -0.00052
Cu1 0.00086 -0.00071 -0.00040
Cu2 0.00020 -0.00143 0.00200
Cu3 -0.00025 0.00062 -0.00038
Cu4 -0.00227 0.00019 0.00101
Cu5 -0.01660 0.00020 -0.00501
Cu6 -0.01764 0.00411 0.00382
Cu7 -0.00053 0.00068 0.00200
Cu8 -0.00027 0.00003 0.00148
Cu9 0.00044 0.00010 -0.00141
Cu10 -0.00117 -0.00002 0.00033
Ga1 0.00134 0.00644 0.01124
Sb1 0.00219 -0.00019 -0.00099
Sb2 -0.00121 0.00037 -0.00326
Sb3 -0.02039 0.00733 -0.01087
Sb4 -0.00231 0.00088 0.00054
Sb5 -0.00198 -0.00095 -0.00085
Sb6 -0.00232 0.00571 0.00412
La1 0.00001 0.00031 -0.00056
La2 0.06705 -0.02764 0.00791

La2 moved by 0.01412 -0.00505 -0.00001
Si1 -0.00163 -0.00115 0.00190
Si2 0.00134 0.00019 0.00139
Si3 0.00384 -0.00396 0.00851
Si4 0.00127 -0.00002 -0.00079
Si5 -0.00110 0.00066 -0.00198
Cu1 0.00157 -0.00022 -0.00062
Cu2 -0.00131 0.00020 -0.00199
Cu3 0.00023 0.00043 -0.00066
Cu4 -0.00045 -0.00006 -0.00178
Cu5 0.01702 -0.00122 0.00598
Cu6 0.01638 -0.00342 -0.00424
Cu7 -0.00075 0.00050 0.00234
Cu8 -0.00052 0.00022 0.00227
Cu9 0.00156 0.00018 -0.00077
Cu10 -0.00052 0.00011 0.00050
Ga1 -0.00070 -0.00512 -0.00721
Sb1 0.00177 0.00009 -0.00198
Sb2 0.00431 -0.00032 -0.00047
Sb3 0.01795 -0.00717 0.01107
Sb4 -0.00091 -0.00063 -0.00018
Sb5 -0.00367 -0.00066 -0.00071
Sb6 0.00562 -0.00623 -0.00257
La1 0.00130 -0.00050 0.00013
La2 -0.06263 0.02812 -0.00813

La2 moved by 0.00122 0.00000 -0.01495
Si1 -0.00161 -0.00106 0.00012
Si2 0.00143 0.00019 0.00135
Si3 -0.01298 0.00032 -0.00666
Si4 0.00212 0.00026 0.00032
Si5 -0.00215 0.00025 0.00002
Cu1 0.00191 -0.00045 -0.00034
Cu2 0.00426 -0.00058 -0.00114
Cu3 -0.00065 0.00050 -0.00201
Cu4 0.00103 0.00012 -0.00444
Cu5 0.00056 -0.00055 0.00002
Cu6 0.00345 0.00062 -0.00316
Cu7 -0.00086 0.00058 0.00260
Cu8 -0.00042 0.00026 0.00213
Cu9 0.00131 0.00016 -0.00229
Cu10 -0.00055 0.00007 0.00151
Ga1 0.00959 0.00086 -0.02439
Sb1 0.00212 -0.00013 -0.00136
Sb2 -0.00080 0.00008 0.00088
Sb3 -0.01738 -0.00024 -0.00595
Sb4 -0.00206 0.00008 -0.00116
Sb5 0.00141 -0.00093 -0.00122
Sb6 0.00557 -0.00012 -0.02736
La1 -0.00022 0.00001 -0.00647
La2 0.00493 -0.00029 0.07899

La2 moved by -0.00122 0.00000 0.01495
Si1 -0.00170 -0.00104 0.00345
Si2 0.00123 0.00009 0.00092
Si3 0.01224 0.00037 0.00281
Si4 0.00077 0.00031 -0.00192
Si5 -0.00075 0.00029 -0.00248
Cu1 0.00057 -0.00047 -0.00078
Cu2 -0.00537 -0.00063 0.00118
Cu3 0.00059 0.00055 0.00096
Cu4 -0.00381 0.00002 0.00376
Cu5 -0.00065 -0.00057 0.00055
Cu6 -0.00457 0.00039 0.00305
Cu7 -0.00042 0.00060 0.00176
Cu8 -0.00035 0.00000 0.00161
Cu9 0.00069 0.00012 0.00012
Cu10 -0.00116 0.00002 -0.00068
Ga1 -0.00865 0.00065 0.02774
Sb1 0.00185 0.00004 -0.00154
Sb2 0.00392 -0.00006 -0.00469
Sb3 0.01526 -0.00006 0.00668
Sb4 -0.00119 0.00016 0.00152
Sb5 -0.00700 -0.00067 -0.00036
Sb6 -0.00260 -0.00055 0.02991
La1 0.00162 -0.00018 0.00613
La2 -0.00054 0.00063 -0.07970
```

### The modes' shifts

Each relaxed mode's eigenvector was applied to the two cells' dynamical matrices, which gives its frequency in each to first order and keeps the modes paired. The bulk modulus from the two cells is 2.2213/0.02400 = 92.6 GPa. For the highest mode the slope is (398.33 − 382.33)/2.2213 = 7.21 cm⁻¹ per GPa, and its Grüneisen parameter, the modulus times the slope over the frequency, is 92.6 × 7.21/390.3 = 1.71. An error bar is half the difference between the slopes from squeezing and from stretching, so it holds both the noise and the curvature.

| cm⁻¹ | Symmetry | Squeezed | Stretched | Slope (cm⁻¹ per GPa) | Grüneisen parameter | Kinetic energy and motion |
| --- | --- | --- | --- | --- | --- | --- |
| 35.72 | A | 37.48 | 33.92 | 1.60 ± 0.08 | 4.16 | Sb 54%, Cu 31% |
| 40.08 | A | 41.00 | 39.23 | 0.80 ± 0.01 | 1.84 | Cu 37%, Sb 34%, La 19% |
| 41.95 | A | 42.97 | 40.95 | 0.91 ± 0.03 | 2.00 | Sb 41%, Cu 37% |
| 42.97 | A | 43.80 | 42.17 | 0.74 ± 0.02 | 1.58 | Sb 53%, Cu 27% |
| 52.81 | A | 53.68 | 51.93 | 0.79 ± 0.03 | 1.38 | Sb 40%, Cu 37% |
| 55.70 | A | 57.52 | 53.91 | 1.62 ± 0.04 | 2.70 | Sb 46%, Cu 41% |
| 56.40 | A | 57.98 | 54.85 | 1.41 ± 0.03 | 2.31 | Cu 53%, Sb 30% |
| 65.81 | A | 66.85 | 64.81 | 0.92 ± 0.02 | 1.29 | Sb 73%, Cu 16% |
| 68.35 | A | 69.84 | 66.91 | 1.32 ± 0.02 | 1.79 | Sb 53%, Cu 23%, La 20% |
| 71.94 | A | 73.41 | 70.50 | 1.31 ± 0.03 | 1.68 | Sb 44%, Cu 26%, La 21% |
| 73.85 | A | 75.00 | 72.68 | 1.04 ± 0.04 | 1.31 | Sb 60%, Cu 25% |
| 75.89 | A | 77.71 | 74.14 | 1.61 ± 0.03 | 1.96 | Sb 50%, Cu 33% |
| 76.42 | A | 78.26 | 74.59 | 1.65 ± 0.05 | 2.00 | Sb 55%, Cu 36% |
| 78.11 | A | 79.66 | 76.58 | 1.39 ± 0.04 | 1.64 | Sb 54%, Cu 23%, La 16% |
| 79.08 | A | 81.01 | 77.20 | 1.71 ± 0.03 | 2.00 | Sb 44%, Cu 29%, La 21% |
| 85.71 | A | 88.08 | 83.41 | 2.10 ± 0.04 | 2.27 | Sb 49%, Cu 31%, La 17% |
| 90.15 | A | 92.64 | 87.67 | 2.24 ± 0.07 | 2.30 | Cu 79% |
| 93.18 | A | 95.86 | 90.58 | 2.38 ± 0.04 | 2.36 | La 33%, Sb 28%, Cu 25% |
| 101.35 | A | 103.73 | 99.05 | 2.11 ± 0.04 | 1.93 | Cu 49%, Sb 26%, La 17% |
| 103.00 | A | 105.14 | 100.90 | 1.91 ± 0.04 | 1.72 | Cu 41%, Sb 40% |
| 109.64 | A | 111.61 | 107.78 | 1.72 ± 0.01 | 1.45 | Sb 49%, Cu 36% |
| 110.61 | A | 113.37 | 107.87 | 2.48 ± 0.07 | 2.07 | La 75%, Sb 18% |
| 114.37 | A | 116.81 | 112.01 | 2.16 ± 0.04 | 1.75 | Cu 68% |
| 115.75 | A | 118.38 | 113.14 | 2.36 ± 0.07 | 1.89 | La 37%, Sb 33%, Cu 23% |
| 117.73 | A | 120.87 | 114.62 | 2.81 ± 0.07 | 2.21 | La 63%, Cu 20%, Sb 15% |
| 119.12 | A | 122.23 | 116.07 | 2.77 ± 0.07 | 2.16 | Cu 70%, Sb 22% |
| 122.70 | A | 126.17 | 119.32 | 3.08 ± 0.06 | 2.33 | Cu 54%, La 23%, Sb 18% |
| 123.69 | A | 126.20 | 121.22 | 2.24 ± 0.06 | 1.68 | Cu 56%, Sb 32% |
| 125.10 | A | 128.18 | 122.03 | 2.77 ± 0.08 | 2.05 | Cu 79% |
| 127.20 | A | 130.05 | 124.41 | 2.54 ± 0.06 | 1.85 | Cu 54%, Sb 28% |
| 130.85 | A | 133.91 | 127.82 | 2.74 ± 0.07 | 1.94 | Cu 58%, Sb 31% |
| 133.46 | A | 137.21 | 129.77 | 3.35 ± 0.08 | 2.32 | Cu 57%, Sb 17% |
| 139.18 | A | 142.34 | 136.05 | 2.83 ± 0.07 | 1.88 | Cu 76% |
| 139.82 | A | 143.39 | 136.32 | 3.18 ± 0.07 | 2.11 | Cu 49%, Sb 23%, Ga 16% |
| 143.61 | A | 146.83 | 140.41 | 2.89 ± 0.09 | 1.86 | Cu 62%, Sb 16% |
| 148.30 | A | 152.13 | 144.56 | 3.41 ± 0.07 | 2.13 | Cu 65%, Sb 24% |
| 149.27 | A | 152.37 | 146.19 | 2.78 ± 0.09 | 1.72 | Cu 63%, Si 17% |
| 149.71 | A | 154.45 | 145.10 | 4.21 ± 0.08 | 2.60 | Cu 57%, Sb 29% |
| 151.89 | A | 156.07 | 147.77 | 3.74 ± 0.09 | 2.28 | Cu 54%, Sb 36% |
| 156.08 | A | 161.06 | 151.18 | 4.45 ± 0.11 | 2.64 | Cu 83% |
| 161.53 | A | 166.47 | 156.65 | 4.42 ± 0.12 | 2.53 | Cu 75%, Sb 20% |
| 161.95 | A | 166.15 | 157.80 | 3.76 ± 0.09 | 2.15 | Cu 51%, Sb 36% |
| 164.22 | A | 167.95 | 160.52 | 3.34 ± 0.09 | 1.88 | Cu 51%, Ga 21%, Sb 17% |
| 164.45 | A | 168.52 | 160.45 | 3.63 ± 0.09 | 2.04 | Cu 54%, Sb 33% |
| 167.33 | A | 172.34 | 162.38 | 4.48 ± 0.11 | 2.48 | Cu 84% |
| 170.02 | A | 173.81 | 166.26 | 3.40 ± 0.10 | 1.85 | Cu 55%, Sb 35% |
| 174.30 | A | 176.73 | 171.90 | 2.18 ± 0.06 | 1.16 | Si 88%; stretches Cu–Si |
| 177.69 | A | 182.69 | 172.76 | 4.47 ± 0.11 | 2.33 | Cu 74%, Sb 21% |
| 181.85 | A | 186.04 | 177.71 | 3.75 ± 0.10 | 1.91 | Cu 53%, Sb 24% |
| 183.82 | A | 188.79 | 178.94 | 4.43 ± 0.10 | 2.23 | Cu 73%, Sb 19% |
| 189.69 | A | 193.77 | 185.60 | 3.68 ± 0.13 | 1.79 | Cu 77% |
| 193.17 | A | 198.31 | 188.11 | 4.59 ± 0.12 | 2.20 | Cu 55%, Sb 44% |
| 196.44 | A | 200.61 | 192.30 | 3.74 ± 0.11 | 1.76 | Cu 55%, Sb 45% |
| 201.60 | A | 206.32 | 196.93 | 4.22 ± 0.11 | 1.94 | Cu 50%, Si 47%; stretches Cu–Si |
| 216.13 | A | 220.81 | 211.52 | 4.18 ± 0.11 | 1.79 | Cu 59%, Sb 27% |
| 227.56 | A | 233.26 | 221.88 | 5.12 ± 0.15 | 2.08 | Si 63%, Cu 37%; stretches Cu–Si |
| 234.15 | A | 238.09 | 230.25 | 3.53 ± 0.10 | 1.40 | Si 71%, Cu 21%; stretches Cu–Si |
| 238.38 | A | 242.29 | 234.50 | 3.51 ± 0.10 | 1.36 | Ga 57%, Cu 28% |
| 255.58 | A | 261.05 | 250.17 | 4.90 ± 0.13 | 1.77 | Si 59%, Cu 41%; stretches Cu–Si |
| 258.78 | A | 262.87 | 254.73 | 3.67 ± 0.10 | 1.31 | Si 89%; stretches Cu–Si |
| 292.86 | A | 297.53 | 288.26 | 4.17 ± 0.10 | 1.32 | Si 92%; stretches Cu–Si |
| 299.56 | A | 303.09 | 296.03 | 3.18 ± 0.10 | 0.98 | Si 76%, Cu 24%; stretches Cu–Si |
| 312.20 | A | 317.03 | 307.42 | 4.33 ± 0.12 | 1.28 | Si 94%; stretches Cu–Si |
| 325.46 | A | 331.70 | 319.29 | 5.59 ± 0.15 | 1.59 | Si 85%; stretches Cu–Si |
| 329.63 | A | 336.97 | 322.32 | 6.60 ± 0.20 | 1.85 | Si 86%; stretches Cu–Si and Si–Si |
| 333.85 | A | 341.17 | 326.54 | 6.59 ± 0.20 | 1.83 | Si 87%; stretches Cu–Si and Si–Si |
| 351.29 | A | 358.00 | 344.66 | 6.01 ± 0.16 | 1.58 | Si 82%, Cu 17%; stretches Cu–Si |
| 376.01 | A | 383.39 | 368.74 | 6.59 ± 0.16 | 1.62 | Si 100%; stretches Cu–Si and Si–Si |
| 390.26 | A | 398.33 | 382.33 | 7.21 ± 0.17 | 1.71 | Si 99%; stretches Cu–Si and Si–Si |

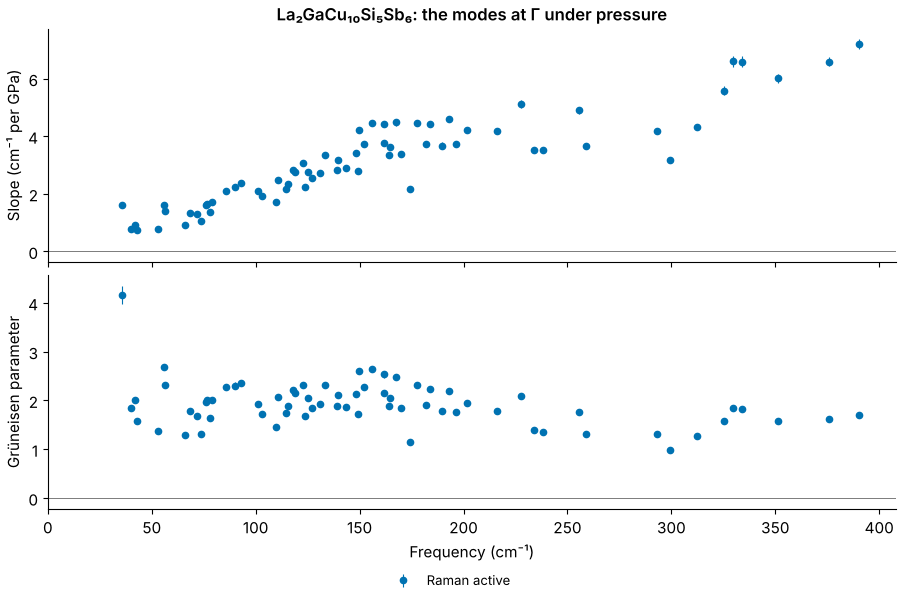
The slope with pressure (top) and the Grüneisen parameter (bottom) of each mode at Γ of polymorph F1 of La2GaCu10Si5Sb6. An error bar is half the difference between the slopes from squeezing and from stretching.

The error bars are numerical, and rounded up. They leave out the functional's own error, which is usually the larger, and all effects of temperature.

```
Our DFT code, r²SCAN+rVV10, the stress and forces of a strained cell: 24 atoms (P1 at rest), 10×7×2 k-points, 500 eV, 14 s (median of 12 runs) on one NVIDIA H100 GPU
Our DFT code, r²SCAN+rVV10, the forces in the squeezed cell: 24 atoms (P1 at rest), 9×6×2 k-points, 500 eV, 5 s (median of 145 runs) on one NVIDIA H100 GPU
Our DFT code, r²SCAN+rVV10, the forces in the stretched cell: 24 atoms (P1 at rest), 9×6×2 k-points, 500 eV, 5 s (median of 145 runs) on one NVIDIA H100 GPU
```

## Valence photoemission of La2GaCu10Si5Sb6, polymorph F1

An X-ray ejects a valence electron from close to a nucleus, where its orbital is much as in the free atom. So the spectrum is the density of filled states, with each element's s, p, d and f parts weighted by that atomic shell's cross-section: I(E) = Σ (σ/s) × D(E), with s the share that is explained below. The weights fall at different rates as the photons harden, so two photon energies tell the orbitals apart.

The states are from r²SCAN, at a cutoff of 500 eV, on the structure that r²SCAN+rVV10 relaxed, and are repeated in LAK, a meta-GGA of another design, for an error bar. Their energies are Kohn–Sham levels, which put localised bands at too small a binding energy. Spin–orbit splitting, satellites, lifetimes and the angle of emission are left out. Spectra are broadened to 0.6 eV at half height.

A cross-section is for a whole electron, while D(E) counts only the part of each state that lies inside the atoms' spheres. So each cross-section is divided by the share of the free atom's orbital that lies inside the same sphere. That is rough where the share is small, as for a cation's empty outer shells.

Nothing bound by more than 34 eV is shown. That limit cuts through these bands, whose peaks may be missing or too low: La s in F1-1, La s in LaCuSb2.

Ordering of polymorph F1: F1-1, Cm, 24 atoms, standing for orderings with 100% of the polymorph's weight at 300 K. Taken as metals: La2GaCu10Si5Sb6, LaCuSb2, Cu4Si, Cu2Sb.

For reference, LaCuSb2, Cu4Si, Si, Cu2Sb and GaSb are relaxed in the same way and put through the same calculation. They made up the lowest mixture of competing phases at 0 K in the learned potential of the structure search. DFT may favour another mixture, so a sample that split could hold other phases, with other spectra.

The cross-sections are calculated for free atoms in their ground configurations, in the Hartree–Fock–Slater model, without relativity. For each electron of a shell l they are σ = (4π²αω/3)[l R(l − 1)² + (l + 1) R(l + 1)²]/(2l + 1), with R the radial dipole integral to the continuum. Each orbital is given the cross-section of the element's outermost shell of that kind. Where the filled s or p shell beneath is in the valence too, states within 6 eV of that deep band's peak are given the deep shell's cross-section instead. A d or f part with no such shell in the valence is mostly the neighbours' tails, and gets no weight.

| Shell | Level in the free atom (eV) | Barns per electron at 1.5 keV | Barns per electron at 6 keV | Radius set for the sphere (Å) | Share inside it |
| --- | --- | --- | --- | --- | --- |
| Si 3s | -13.6 | 538 | 16.4 | 1.11 | 0.571 |
| Si 3p | -6.5 | 92.5 | 0.771 | 1.11 | 0.358 |
| Cu 4s | -6.9 | 288 | 15.4 | 1.32 | 0.382 |
| Cu 4p | -3.4 | 62.2 | 1.28 | 1.32 | 0.0978 |
| Cu 3d | -10.2 | 784 | 3.57 | 1.32 | 0.975 |
| Ga 4s | -11.4 | 585 | 32.7 | 1.22 | 0.576 |
| Ga 4p | -4.9 | 236 | 5.33 | 1.22 | 0.267 |
| Ga 3d | -27.8 | 1440 | 7.24 | 1.22 | 0.994 |
| Sb 5s | -14.9 | 737 | 50.7 | 1.39 | 0.737 |
| Sb 5p | -7.3 | 516 | 23.3 | 1.39 | 0.503 |
| Sb 4d | -43.0 | 4230 | 58.2 | 1.39 | 0.998 |
| La 6s | -4.9 | 174 | 12.1 | 1.45 | 0.0986 |
| La 6p | -2.9 | 84.7 | 4.27 | 1.45 | 0.0311 |
| La 5p | -26.4 | 1570 | 79.1 | 1.45 | 0.934 |
| La 5d | -6.2 | 723 | 12.9 | 1.45 | 0.64 |
| La 4f | -15.7 | 967 | 3.35 | 1.45 | 0.992 |
| La 5s | -40.6 | 1670 | 116 | 1.45 | 0.973 |

### La2GaCu10Si5Sb6, polymorph F1, ordering F1-1

In r²SCAN, on a 10×7×2 mesh, the Fermi level is at 7.3455 eV. The settings and the last cycles are below, and then, as a sample of VASP's projections, those of the highest filled band at the first k-point. The atoms are 5 Si, 10 Cu, 1 Ga, 6 Sb, 2 La, in that order.

```
ENCUT = 500
ISMEAR = 0
SIGMA = 0.1
METAGGA = R2SCAN
LORBIT = 1
RWIGS = 1.11 1.32 1.22 1.39 1.45

       N       E                     dE             d eps       ncg     rms          rms(c)
DAV:   7    -0.381751762605E+03    0.36228E-04   -0.28349E-04 19500   0.189E-01    0.384E-02
DAV:   8    -0.381751768708E+03   -0.61021E-05   -0.47522E-05 18495   0.866E-02
   1 F= -.38175177E+03 E0= -.38173285E+03  d E =-.378299E-01

band   126 # energy    7.01167296 # occ.  1.99999766
ion      s     py     pz     px    dxy    dyz    dz2    dxz  x2-y2  fy3x2   fxyz   fyz2    fz3   fxz2   fzx2    fx3    tot
    1  0.007  0.000  0.001  0.003  0.000  0.000  0.001  0.001  0.000  0.000  0.000  0.000  0.000  0.000  0.000  0.000  0.011
    2  0.000  0.000  0.000  0.002  0.000  0.000  0.000  0.001  0.000  0.000  0.000  0.000  0.000  0.000  0.000  0.000  0.004
    3  0.001  0.000  0.013  0.001  0.000  0.000  0.003  0.001  0.002  0.000  0.000  0.000  0.000  0.000  0.000  0.000  0.020
    4  0.002  0.000  0.000  0.004  0.000  0.000  0.000  0.000  0.000  0.000  0.000  0.000  0.000  0.000  0.000  0.000  0.007
    5  0.003  0.000  0.004  0.006  0.000  0.000  0.000  0.000  0.000  0.000  0.000  0.000  0.000  0.000  0.000  0.000  0.013
    6  0.003  0.000  0.001  0.005  0.000  0.000  0.007  0.002  0.002  0.000  0.000  0.000  0.000  0.000  0.000  0.000  0.020
    7  0.002  0.000  0.004  0.001  0.000  0.000  0.000  0.002  0.004  0.000  0.000  0.000  0.000  0.000  0.000  0.000  0.015
    8  0.001  0.000  0.007  0.002  0.000  0.000  0.007  0.000  0.002  0.000  0.000  0.000  0.000  0.000  0.000  0.000  0.020
    9  0.000  0.000  0.000  0.013  0.000  0.000  0.003  0.002  0.013  0.000  0.000  0.000  0.000  0.000  0.000  0.000  0.030
   10  0.000  0.000  0.010  0.013  0.000  0.000  0.004  0.001  0.002  0.000  0.000  0.000  0.000  0.000  0.000  0.000  0.029
   11  0.001  0.000  0.000  0.002  0.000  0.000  0.012  0.010  0.001  0.000  0.000  0.000  0.000  0.000  0.000  0.000  0.027
   12  0.001  0.000  0.007  0.004  0.000  0.000  0.005  0.005  0.009  0.000  0.000  0.000  0.000  0.000  0.000  0.000  0.031
   13  0.002  0.000  0.003  0.002  0.000  0.000  0.001  0.003  0.003  0.000  0.000  0.000  0.000  0.000  0.000  0.000  0.014
   14  0.001  0.000  0.007  0.000  0.000  0.000  0.013  0.006  0.004  0.000  0.000  0.000  0.000  0.000  0.000  0.000  0.031
   15  0.000  0.000  0.001  0.001  0.000  0.000  0.003  0.014  0.000  0.000  0.000  0.000  0.000  0.000  0.000  0.000  0.019
   16  0.000  0.000  0.000  0.000  0.000  0.000  0.000  0.000  0.001  0.000  0.000  0.000  0.000  0.000  0.000  0.000  0.002
   17  0.000  0.000  0.046  0.004  0.000  0.000  0.000  0.000  0.000  0.000  0.000  0.000  0.000  0.000  0.000  0.000  0.051
   18  0.002  0.000  0.030  0.005  0.000  0.000  0.000  0.000  0.001  0.000  0.000  0.000  0.000  0.000  0.000  0.000  0.038
   19  0.007  0.000  0.035  0.001  0.000  0.000  0.001  0.000  0.000  0.000  0.000  0.000  0.000  0.000  0.000  0.000  0.044
   20  0.003  0.000  0.001  0.001  0.000  0.000  0.000  0.001  0.000  0.000  0.000  0.000  0.000  0.000  0.000  0.000  0.006
   21  0.000  0.000  0.012  0.001  0.000  0.000  0.000  0.000  0.001  0.000  0.000  0.000  0.000  0.000  0.000  0.000  0.014
   22  0.000  0.000  0.000  0.011  0.000  0.000  0.000  0.003  0.002  0.000  0.000  0.000  0.000  0.000  0.000  0.000  0.018
   23  0.000  0.000  0.002  0.000  0.000  0.000  0.033  0.001  0.027  0.000  0.000  0.000  0.005  0.000  0.012  0.000  0.080
   24  0.000  0.000  0.001  0.003  0.000  0.000  0.004  0.011  0.000  0.000  0.000  0.000  0.001  0.001  0.001  0.002  0.023
tot    0.036  0.000  0.185  0.087  0.000  0.000  0.099  0.062  0.075  0.000  0.000  0.000  0.007  0.002  0.014  0.003  0.569
```

In LAK, on a 10×7×2 mesh, the Fermi level is at 7.6569 eV. The settings and the last cycles are below, and then, as a sample of VASP's projections, those of the highest filled band at the first k-point. The atoms are 5 Si, 10 Cu, 1 Ga, 6 Sb, 2 La, in that order.

```
ENCUT = 500
ISMEAR = 0
SIGMA = 0.1
METAGGA = LAK
LORBIT = 1
RWIGS = 1.11 1.32 1.22 1.39 1.45

       N       E                     dE             d eps       ncg     rms          rms(c)
DAV:  39     0.347436479841E+03    0.30218E-03   -0.14569E-04 24352   0.166E-01    0.661E-02
DAV:  40     0.347436488365E+03    0.85248E-05   -0.28090E-05 16232   0.103E-01
   1 F= 0.34743649E+03 E0= 0.34745463E+03  d E =-.362848E-01

band   126 # energy    7.30422314 # occ.  1.99999939
ion      s     py     pz     px    dxy    dyz    dz2    dxz  x2-y2  fy3x2   fxyz   fyz2    fz3   fxz2   fzx2    fx3    tot
    1  0.006  0.000  0.001  0.003  0.000  0.000  0.001  0.001  0.000  0.000  0.000  0.000  0.000  0.000  0.000  0.000  0.011
    2  0.001  0.000  0.000  0.003  0.000  0.000  0.000  0.001  0.000  0.000  0.000  0.000  0.000  0.000  0.000  0.000  0.005
    3  0.001  0.000  0.012  0.001  0.000  0.000  0.002  0.001  0.002  0.000  0.000  0.000  0.000  0.000  0.000  0.000  0.018
    4  0.003  0.000  0.000  0.004  0.000  0.000  0.000  0.000  0.000  0.000  0.000  0.000  0.000  0.000  0.000  0.000  0.008
    5  0.003  0.000  0.005  0.005  0.000  0.000  0.000  0.000  0.000  0.000  0.000  0.000  0.000  0.000  0.000  0.000  0.014
    6  0.002  0.000  0.001  0.005  0.000  0.000  0.008  0.002  0.002  0.000  0.000  0.000  0.000  0.000  0.000  0.000  0.021
    7  0.002  0.000  0.004  0.001  0.000  0.000  0.000  0.002  0.005  0.000  0.000  0.000  0.000  0.000  0.000  0.000  0.015
    8  0.001  0.000  0.007  0.002  0.000  0.000  0.009  0.000  0.002  0.000  0.000  0.000  0.000  0.000  0.000  0.000  0.022
    9  0.000  0.000  0.000  0.012  0.000  0.000  0.003  0.002  0.012  0.000  0.000  0.000  0.000  0.000  0.000  0.000  0.030
   10  0.000  0.000  0.010  0.012  0.000  0.000  0.003  0.001  0.002  0.000  0.000  0.000  0.000  0.000  0.000  0.000  0.028
   11  0.001  0.000  0.000  0.002  0.000  0.000  0.012  0.010  0.001  0.000  0.000  0.000  0.000  0.000  0.000  0.000  0.026
   12  0.001  0.000  0.007  0.005  0.000  0.000  0.005  0.005  0.009  0.000  0.000  0.000  0.000  0.000  0.000  0.000  0.031
   13  0.002  0.000  0.003  0.002  0.000  0.000  0.002  0.003  0.003  0.000  0.000  0.000  0.000  0.000  0.000  0.000  0.014
   14  0.001  0.000  0.007  0.000  0.000  0.000  0.015  0.007  0.004  0.000  0.000  0.000  0.000  0.000  0.000  0.000  0.034
   15  0.000  0.000  0.001  0.001  0.000  0.000  0.003  0.014  0.000  0.000  0.000  0.000  0.000  0.000  0.000  0.000  0.020
   16  0.000  0.000  0.000  0.000  0.000  0.000  0.000  0.000  0.001  0.000  0.000  0.000  0.000  0.000  0.000  0.000  0.002
   17  0.000  0.000  0.047  0.003  0.000  0.000  0.000  0.000  0.000  0.000  0.000  0.000  0.000  0.000  0.000  0.000  0.052
   18  0.002  0.000  0.033  0.005  0.000  0.000  0.000  0.000  0.001  0.000  0.000  0.000  0.000  0.000  0.000  0.000  0.040
   19  0.007  0.000  0.032  0.002  0.000  0.000  0.001  0.000  0.000  0.000  0.000  0.000  0.000  0.000  0.000  0.000  0.042
   20  0.003  0.000  0.001  0.001  0.000  0.000  0.000  0.001  0.000  0.000  0.000  0.000  0.000  0.000  0.000  0.000  0.006
   21  0.000  0.000  0.012  0.001  0.000  0.000  0.000  0.000  0.001  0.000  0.000  0.000  0.000  0.000  0.000  0.000  0.014
   22  0.000  0.000  0.000  0.011  0.000  0.000  0.001  0.002  0.002  0.000  0.000  0.000  0.000  0.000  0.000  0.000  0.017
   23  0.000  0.000  0.002  0.000  0.000  0.000  0.033  0.001  0.025  0.000  0.000  0.000  0.004  0.000  0.010  0.000  0.074
   24  0.000  0.000  0.001  0.002  0.000  0.000  0.004  0.011  0.000  0.000  0.000  0.000  0.001  0.001  0.001  0.002  0.022
tot    0.035  0.000  0.185  0.085  0.000  0.000  0.103  0.063  0.073  0.000  0.000  0.000  0.007  0.002  0.012  0.003  0.567
```

The filled states of r²SCAN, per eV and atom, summed from VASP's projections with a Gaussian of standard deviation 0.15 eV, and the two spectra in barns per eV and atom, are below. Rows with next to no filled states are left out.

| Binding energy (eV) | Si s | Si p | Si d | Cu s | Cu p | Cu d | Ga s | Ga p | Ga d | Sb s | Sb p | Sb d | La s | La p | La d | La f | At 1.5 keV | At 6 keV |
| --- | --- | --- | --- | --- | --- | --- | --- | --- | --- | --- | --- | --- | --- | --- | --- | --- | --- | --- |
| -0.4 | 0.000 | 0.000 | 0.000 | 0.000 | 0.000 | 0.000 | 0.000 | 0.000 | 0.000 | 0.000 | 0.000 | 0.000 | 0.000 | 0.000 | 0.000 | 0.000 | 9.81 | 0.252 |
| -0.2 | 0.001 | 0.002 | 0.000 | 0.001 | 0.002 | 0.006 | 0.000 | 0.000 | 0.000 | 0.001 | 0.005 | 0.000 | 0.000 | 0.000 | 0.002 | 0.001 | 32.3 | 0.82 |
| 0.0 | 0.002 | 0.007 | 0.001 | 0.003 | 0.009 | 0.023 | 0.001 | 0.001 | 0.000 | 0.003 | 0.020 | 0.001 | 0.000 | 0.000 | 0.006 | 0.002 | 71 | 1.79 |
| 0.2 | 0.002 | 0.013 | 0.002 | 0.004 | 0.017 | 0.042 | 0.001 | 0.002 | 0.000 | 0.004 | 0.035 | 0.002 | 0.000 | 0.000 | 0.009 | 0.004 | 114 | 2.85 |
| 0.4 | 0.003 | 0.017 | 0.002 | 0.006 | 0.022 | 0.057 | 0.001 | 0.003 | 0.000 | 0.005 | 0.046 | 0.003 | 0.000 | 0.001 | 0.012 | 0.005 | 148 | 3.66 |
| 0.6 | 0.003 | 0.018 | 0.002 | 0.006 | 0.023 | 0.062 | 0.001 | 0.003 | 0.000 | 0.005 | 0.047 | 0.003 | 0.000 | 0.001 | 0.012 | 0.004 | 170 | 4.16 |
| 0.8 | 0.004 | 0.020 | 0.002 | 0.007 | 0.026 | 0.076 | 0.001 | 0.004 | 0.001 | 0.006 | 0.051 | 0.003 | 0.000 | 0.001 | 0.013 | 0.004 | 190 | 4.57 |
| 1.0 | 0.004 | 0.024 | 0.003 | 0.008 | 0.030 | 0.092 | 0.001 | 0.004 | 0.001 | 0.007 | 0.055 | 0.003 | 0.000 | 0.001 | 0.014 | 0.003 | 212 | 4.99 |
| 1.2 | 0.004 | 0.025 | 0.003 | 0.008 | 0.032 | 0.108 | 0.001 | 0.005 | 0.000 | 0.007 | 0.058 | 0.003 | 0.000 | 0.002 | 0.014 | 0.003 | 233 | 5.37 |
| 1.4 | 0.004 | 0.025 | 0.003 | 0.009 | 0.034 | 0.123 | 0.001 | 0.005 | 0.000 | 0.007 | 0.062 | 0.003 | 0.000 | 0.002 | 0.014 | 0.002 | 253 | 5.69 |
| 1.6 | 0.004 | 0.025 | 0.003 | 0.010 | 0.035 | 0.142 | 0.001 | 0.005 | 0.000 | 0.007 | 0.063 | 0.003 | 0.000 | 0.002 | 0.014 | 0.002 | 277 | 6.03 |
| 1.8 | 0.005 | 0.027 | 0.002 | 0.011 | 0.038 | 0.177 | 0.001 | 0.004 | 0.000 | 0.007 | 0.068 | 0.003 | 0.000 | 0.003 | 0.014 | 0.002 | 307 | 6.43 |
| 2.0 | 0.005 | 0.027 | 0.002 | 0.012 | 0.040 | 0.210 | 0.001 | 0.004 | 0.000 | 0.007 | 0.071 | 0.003 | 0.000 | 0.003 | 0.013 | 0.002 | 337 | 6.77 |
| 2.2 | 0.006 | 0.026 | 0.002 | 0.014 | 0.039 | 0.238 | 0.001 | 0.005 | 0.000 | 0.008 | 0.070 | 0.003 | 0.000 | 0.004 | 0.012 | 0.002 | 363 | 6.91 |
| 2.4 | 0.006 | 0.024 | 0.002 | 0.016 | 0.036 | 0.276 | 0.001 | 0.004 | 0.000 | 0.008 | 0.063 | 0.003 | 0.001 | 0.003 | 0.010 | 0.001 | 396 | 6.85 |
| 2.6 | 0.006 | 0.023 | 0.002 | 0.016 | 0.033 | 0.347 | 0.001 | 0.004 | 0.000 | 0.008 | 0.056 | 0.003 | 0.001 | 0.003 | 0.008 | 0.001 | 459 | 6.77 |
| 2.8 | 0.006 | 0.021 | 0.002 | 0.016 | 0.030 | 0.489 | 0.002 | 0.004 | 0.000 | 0.009 | 0.047 | 0.003 | 0.001 | 0.002 | 0.006 | 0.001 | 601 | 7.01 |
| 3.0 | 0.005 | 0.018 | 0.002 | 0.015 | 0.026 | 0.802 | 0.002 | 0.004 | 0.000 | 0.009 | 0.040 | 0.003 | 0.001 | 0.002 | 0.005 | 0.001 | 878 | 7.95 |
| 3.2 | 0.006 | 0.015 | 0.003 | 0.014 | 0.025 | 1.465 | 0.002 | 0.003 | 0.001 | 0.009 | 0.037 | 0.003 | 0.001 | 0.002 | 0.004 | 0.001 | 1280 | 9.62 |
| 3.4 | 0.006 | 0.017 | 0.004 | 0.015 | 0.025 | 2.079 | 0.001 | 0.003 | 0.001 | 0.008 | 0.039 | 0.004 | 0.001 | 0.002 | 0.005 | 0.001 | 1640 | 11.4 |
| 3.6 | 0.005 | 0.020 | 0.005 | 0.017 | 0.026 | 2.252 | 0.001 | 0.003 | 0.001 | 0.006 | 0.045 | 0.006 | 0.001 | 0.003 | 0.005 | 0.001 | 1810 | 12.4 |
| 3.8 | 0.004 | 0.022 | 0.005 | 0.017 | 0.029 | 2.083 | 0.001 | 0.003 | 0.001 | 0.005 | 0.052 | 0.006 | 0.001 | 0.003 | 0.006 | 0.001 | 1760 | 12.4 |
| 4.0 | 0.003 | 0.023 | 0.004 | 0.013 | 0.030 | 1.734 | 0.001 | 0.004 | 0.001 | 0.005 | 0.059 | 0.005 | 0.001 | 0.003 | 0.006 | 0.001 | 1590 | 11.9 |
| 4.2 | 0.002 | 0.025 | 0.003 | 0.014 | 0.033 | 1.583 | 0.001 | 0.007 | 0.001 | 0.005 | 0.070 | 0.005 | 0.001 | 0.002 | 0.005 | 0.001 | 1410 | 11.4 |
| 4.4 | 0.002 | 0.031 | 0.003 | 0.018 | 0.033 | 1.373 | 0.001 | 0.006 | 0.001 | 0.005 | 0.078 | 0.004 | 0.001 | 0.003 | 0.005 | 0.001 | 1210 | 10.7 |
| 4.6 | 0.002 | 0.034 | 0.003 | 0.020 | 0.029 | 0.983 | 0.001 | 0.005 | 0.000 | 0.005 | 0.074 | 0.003 | 0.001 | 0.002 | 0.004 | 0.000 | 968 | 9.59 |
| 4.8 | 0.003 | 0.035 | 0.002 | 0.023 | 0.025 | 0.676 | 0.002 | 0.004 | 0.000 | 0.005 | 0.070 | 0.003 | 0.001 | 0.002 | 0.003 | 0.000 | 728 | 8.35 |
| 5.0 | 0.004 | 0.032 | 0.002 | 0.027 | 0.021 | 0.465 | 0.002 | 0.003 | 0.000 | 0.005 | 0.062 | 0.002 | 0.001 | 0.002 | 0.002 | 0.000 | 539 | 7.34 |
| 5.2 | 0.005 | 0.030 | 0.002 | 0.035 | 0.019 | 0.305 | 0.002 | 0.003 | 0.000 | 0.005 | 0.054 | 0.002 | 0.001 | 0.001 | 0.002 | 0.000 | 407 | 6.68 |
| 5.4 | 0.005 | 0.032 | 0.001 | 0.042 | 0.018 | 0.222 | 0.002 | 0.002 | 0.000 | 0.006 | 0.052 | 0.002 | 0.001 | 0.002 | 0.002 | 0.000 | 319 | 6.24 |
| 5.6 | 0.006 | 0.031 | 0.001 | 0.043 | 0.016 | 0.153 | 0.002 | 0.002 | 0.000 | 0.005 | 0.046 | 0.001 | 0.001 | 0.001 | 0.002 | 0.000 | 256 | 5.81 |
| 5.8 | 0.005 | 0.027 | 0.001 | 0.045 | 0.014 | 0.102 | 0.002 | 0.002 | 0.000 | 0.006 | 0.041 | 0.001 | 0.001 | 0.001 | 0.002 | 0.000 | 208 | 5.36 |
| 6.0 | 0.005 | 0.023 | 0.001 | 0.044 | 0.012 | 0.074 | 0.002 | 0.002 | 0.000 | 0.006 | 0.039 | 0.001 | 0.000 | 0.001 | 0.002 | 0.000 | 173 | 4.93 |
| 6.2 | 0.006 | 0.022 | 0.001 | 0.039 | 0.012 | 0.058 | 0.002 | 0.002 | 0.000 | 0.005 | 0.036 | 0.001 | 0.000 | 0.001 | 0.001 | 0.000 | 145 | 4.4 |
| 6.4 | 0.006 | 0.020 | 0.000 | 0.034 | 0.010 | 0.042 | 0.004 | 0.002 | 0.000 | 0.004 | 0.027 | 0.001 | 0.000 | 0.001 | 0.001 | 0.000 | 115 | 3.62 |
| 6.6 | 0.004 | 0.014 | 0.000 | 0.025 | 0.007 | 0.024 | 0.003 | 0.001 | 0.000 | 0.004 | 0.014 | 0.000 | 0.000 | 0.000 | 0.000 | 0.000 | 82.6 | 2.72 |
| 6.8 | 0.003 | 0.009 | 0.000 | 0.014 | 0.004 | 0.014 | 0.005 | 0.000 | 0.000 | 0.004 | 0.006 | 0.000 | 0.000 | 0.000 | 0.000 | 0.000 | 59.9 | 2.07 |
| 7.0 | 0.005 | 0.005 | 0.000 | 0.008 | 0.005 | 0.014 | 0.009 | 0.000 | 0.000 | 0.005 | 0.004 | 0.000 | 0.000 | 0.000 | 0.000 | 0.000 | 53.2 | 1.9 |
| 7.2 | 0.009 | 0.004 | 0.000 | 0.008 | 0.005 | 0.017 | 0.011 | 0.000 | 0.000 | 0.006 | 0.005 | 0.000 | 0.000 | 0.000 | 0.000 | 0.000 | 56.2 | 2.04 |
| 7.4 | 0.011 | 0.003 | 0.000 | 0.009 | 0.006 | 0.015 | 0.011 | 0.000 | 0.000 | 0.006 | 0.005 | 0.000 | 0.000 | 0.000 | 0.000 | 0.000 | 60.9 | 2.22 |
| 7.6 | 0.019 | 0.005 | 0.000 | 0.012 | 0.008 | 0.015 | 0.009 | 0.000 | 0.000 | 0.005 | 0.005 | 0.000 | 0.000 | 0.000 | 0.000 | 0.000 | 64.6 | 2.36 |
| 7.8 | 0.018 | 0.004 | 0.000 | 0.012 | 0.007 | 0.013 | 0.011 | 0.000 | 0.000 | 0.006 | 0.005 | 0.000 | 0.000 | 0.000 | 0.000 | 0.000 | 66.6 | 2.5 |
| 8.0 | 0.015 | 0.003 | 0.000 | 0.011 | 0.006 | 0.009 | 0.010 | 0.000 | 0.000 | 0.008 | 0.005 | 0.000 | 0.000 | 0.000 | 0.000 | 0.000 | 70.6 | 2.76 |
| 8.2 | 0.025 | 0.005 | 0.000 | 0.017 | 0.007 | 0.012 | 0.009 | 0.000 | 0.000 | 0.015 | 0.006 | 0.000 | 0.000 | 0.000 | 0.000 | 0.000 | 79.8 | 3.19 |
| 8.4 | 0.033 | 0.005 | 0.000 | 0.015 | 0.008 | 0.014 | 0.004 | 0.000 | 0.000 | 0.019 | 0.004 | 0.000 | 0.000 | 0.000 | 0.000 | 0.000 | 88.4 | 3.57 |
| 8.6 | 0.034 | 0.004 | 0.000 | 0.011 | 0.009 | 0.013 | 0.002 | 0.000 | 0.000 | 0.026 | 0.003 | 0.000 | 0.000 | 0.001 | 0.001 | 0.000 | 94.9 | 4 |
| 8.8 | 0.032 | 0.003 | 0.000 | 0.011 | 0.008 | 0.012 | 0.002 | 0.000 | 0.000 | 0.039 | 0.003 | 0.000 | 0.000 | 0.001 | 0.001 | 0.000 | 104 | 4.69 |
| 9.0 | 0.033 | 0.004 | 0.000 | 0.011 | 0.008 | 0.012 | 0.001 | 0.000 | 0.000 | 0.059 | 0.003 | 0.000 | 0.000 | 0.001 | 0.001 | 0.000 | 112 | 5.33 |
| 9.2 | 0.030 | 0.003 | 0.000 | 0.011 | 0.008 | 0.010 | 0.000 | 0.000 | 0.000 | 0.059 | 0.003 | 0.000 | 0.000 | 0.001 | 0.001 | 0.000 | 109 | 5.33 |
| 9.4 | 0.026 | 0.003 | 0.000 | 0.008 | 0.006 | 0.007 | 0.000 | 0.000 | 0.000 | 0.041 | 0.002 | 0.000 | 0.000 | 0.001 | 0.000 | 0.000 | 101 | 4.96 |
| 9.6 | 0.027 | 0.003 | 0.000 | 0.007 | 0.006 | 0.008 | 0.001 | 0.000 | 0.000 | 0.047 | 0.002 | 0.000 | 0.000 | 0.001 | 0.000 | 0.000 | 101 | 5.04 |
| 9.8 | 0.026 | 0.003 | 0.000 | 0.007 | 0.007 | 0.009 | 0.002 | 0.000 | 0.000 | 0.067 | 0.002 | 0.000 | 0.000 | 0.001 | 0.000 | 0.000 | 107 | 5.52 |
| 10.0 | 0.021 | 0.003 | 0.000 | 0.007 | 0.006 | 0.008 | 0.002 | 0.000 | 0.000 | 0.061 | 0.002 | 0.000 | 0.000 | 0.001 | 0.000 | 0.000 | 115 | 6.13 |
| 10.2 | 0.019 | 0.003 | 0.000 | 0.007 | 0.007 | 0.006 | 0.002 | 0.000 | 0.000 | 0.074 | 0.002 | 0.000 | 0.000 | 0.001 | 0.000 | 0.000 | 136 | 7.56 |
| 10.4 | 0.022 | 0.003 | 0.000 | 0.011 | 0.011 | 0.007 | 0.002 | 0.000 | 0.001 | 0.124 | 0.003 | 0.000 | 0.000 | 0.004 | 0.001 | 0.000 | 172 | 9.77 |
| 10.6 | 0.024 | 0.003 | 0.000 | 0.015 | 0.011 | 0.007 | 0.001 | 0.000 | 0.001 | 0.148 | 0.003 | 0.000 | 0.000 | 0.005 | 0.001 | 0.000 | 192 | 11.1 |
| 10.8 | 0.022 | 0.003 | 0.000 | 0.017 | 0.009 | 0.005 | 0.001 | 0.000 | 0.000 | 0.125 | 0.003 | 0.000 | 0.000 | 0.005 | 0.001 | 0.000 | 181 | 10.4 |
| 11.0 | 0.018 | 0.002 | 0.000 | 0.016 | 0.006 | 0.003 | 0.001 | 0.000 | 0.000 | 0.090 | 0.002 | 0.000 | 0.000 | 0.004 | 0.000 | 0.000 | 149 | 8.62 |
| 11.2 | 0.016 | 0.002 | 0.000 | 0.015 | 0.005 | 0.002 | 0.001 | 0.000 | 0.000 | 0.073 | 0.002 | 0.000 | 0.000 | 0.002 | 0.000 | 0.000 | 118 | 6.78 |
| 11.4 | 0.013 | 0.001 | 0.000 | 0.012 | 0.004 | 0.001 | 0.001 | 0.000 | 0.000 | 0.053 | 0.002 | 0.000 | 0.000 | 0.002 | 0.000 | 0.000 | 91.6 | 5.24 |
| 11.6 | 0.012 | 0.001 | 0.000 | 0.011 | 0.003 | 0.001 | 0.001 | 0.000 | 0.000 | 0.041 | 0.001 | 0.000 | 0.000 | 0.001 | 0.000 | 0.000 | 72.1 | 4.08 |
| 11.8 | 0.013 | 0.001 | 0.000 | 0.009 | 0.003 | 0.001 | 0.001 | 0.000 | 0.000 | 0.033 | 0.001 | 0.000 | 0.000 | 0.001 | 0.000 | 0.000 | 58.6 | 3.26 |
| 12.0 | 0.011 | 0.001 | 0.000 | 0.007 | 0.002 | 0.001 | 0.001 | 0.000 | 0.000 | 0.024 | 0.001 | 0.000 | 0.000 | 0.000 | 0.000 | 0.000 | 49.7 | 2.7 |
| 12.2 | 0.014 | 0.001 | 0.000 | 0.008 | 0.002 | 0.000 | 0.001 | 0.000 | 0.000 | 0.022 | 0.001 | 0.000 | 0.000 | 0.000 | 0.000 | 0.000 | 45 | 2.39 |
| 12.4 | 0.014 | 0.001 | 0.000 | 0.008 | 0.002 | 0.000 | 0.001 | 0.000 | 0.000 | 0.021 | 0.001 | 0.000 | 0.000 | 0.000 | 0.000 | 0.000 | 40.4 | 2.11 |
| 12.6 | 0.011 | 0.000 | 0.000 | 0.006 | 0.001 | 0.000 | 0.001 | 0.000 | 0.000 | 0.014 | 0.000 | 0.000 | 0.000 | 0.000 | 0.000 | 0.000 | 32.7 | 1.69 |
| 12.8 | 0.008 | 0.000 | 0.000 | 0.005 | 0.001 | 0.000 | 0.001 | 0.000 | 0.000 | 0.010 | 0.000 | 0.000 | 0.000 | 0.000 | 0.000 | 0.000 | 24.5 | 1.25 |
| 13.0 | 0.007 | 0.000 | 0.000 | 0.005 | 0.000 | 0.000 | 0.000 | 0.000 | 0.000 | 0.008 | 0.000 | 0.000 | 0.000 | 0.000 | 0.000 | 0.000 | 17.1 | 0.875 |
| 13.2 | 0.003 | 0.000 | 0.000 | 0.002 | 0.000 | 0.000 | 0.000 | 0.000 | 0.000 | 0.004 | 0.000 | 0.000 | 0.000 | 0.000 | 0.000 | 0.000 | 9.88 | 0.506 |
| 13.4 | 0.001 | 0.000 | 0.000 | 0.000 | 0.000 | 0.000 | 0.000 | 0.000 | 0.000 | 0.001 | 0.000 | 0.000 | 0.000 | 0.000 | 0.000 | 0.000 | 3.99 | 0.205 |
| 15.0 | 0.000 | 0.000 | 0.000 | 0.000 | 0.000 | 0.000 | 0.000 | 0.000 | 0.005 | 0.000 | 0.000 | 0.000 | 0.000 | 0.000 | 0.000 | 0.000 | 138 | 0.716 |
| 15.2 | 0.000 | 0.000 | 0.000 | 0.000 | 0.000 | 0.000 | 0.000 | 0.000 | 0.155 | 0.000 | 0.000 | 0.000 | 0.000 | 0.000 | 0.000 | 0.000 | 464 | 2.42 |
| 15.4 | 0.000 | 0.000 | 0.000 | 0.000 | 0.000 | 0.001 | 0.000 | 0.000 | 0.862 | 0.001 | 0.000 | 0.000 | 0.000 | 0.002 | 0.000 | 0.000 | 851 | 4.43 |
| 15.6 | 0.000 | 0.000 | 0.000 | 0.000 | 0.000 | 0.001 | 0.000 | 0.000 | 0.850 | 0.001 | 0.000 | 0.000 | 0.000 | 0.001 | 0.000 | 0.000 | 847 | 4.41 |
| 15.8 | 0.000 | 0.000 | 0.000 | 0.000 | 0.000 | 0.000 | 0.000 | 0.000 | 0.149 | 0.000 | 0.000 | 0.000 | 0.000 | 0.000 | 0.000 | 0.000 | 458 | 2.39 |
| 16.0 | 0.000 | 0.000 | 0.000 | 0.000 | 0.000 | 0.000 | 0.000 | 0.000 | 0.005 | 0.000 | 0.000 | 0.000 | 0.000 | 0.000 | 0.000 | 0.000 | 135 | 0.702 |
| 16.8 | 0.000 | 0.000 | 0.000 | 0.000 | 0.000 | 0.000 | 0.000 | 0.000 | 0.000 | 0.000 | 0.000 | 0.000 | 0.000 | 0.003 | 0.000 | 0.000 | 74.6 | 3.75 |
| 17.0 | 0.000 | 0.000 | 0.000 | 0.000 | 0.000 | 0.000 | 0.000 | 0.000 | 0.000 | 0.000 | 0.000 | 0.000 | 0.000 | 0.063 | 0.000 | 0.000 | 288 | 14.5 |
| 17.2 | 0.000 | 0.000 | 0.000 | 0.000 | 0.000 | 0.000 | 0.000 | 0.000 | 0.000 | 0.001 | 0.000 | 0.000 | 0.000 | 0.393 | 0.000 | 0.000 | 674 | 33.9 |
| 17.4 | 0.000 | 0.000 | 0.000 | 0.001 | 0.001 | 0.000 | 0.000 | 0.000 | 0.001 | 0.002 | 0.001 | 0.000 | 0.000 | 0.798 | 0.000 | 0.000 | 965 | 48.5 |
| 17.6 | 0.000 | 0.000 | 0.000 | 0.001 | 0.001 | 0.000 | 0.000 | 0.000 | 0.001 | 0.002 | 0.001 | 0.000 | 0.000 | 0.622 | 0.000 | 0.000 | 860 | 43.2 |
| 17.8 | 0.000 | 0.000 | 0.000 | 0.000 | 0.000 | 0.000 | 0.000 | 0.000 | 0.001 | 0.001 | 0.000 | 0.000 | 0.000 | 0.202 | 0.000 | 0.000 | 480 | 24.1 |
| 18.0 | 0.000 | 0.000 | 0.000 | 0.000 | 0.000 | 0.000 | 0.000 | 0.000 | 0.000 | 0.000 | 0.000 | 0.000 | 0.000 | 0.022 | 0.000 | 0.000 | 167 | 8.41 |
| 18.2 | 0.000 | 0.000 | 0.000 | 0.000 | 0.000 | 0.000 | 0.000 | 0.000 | 0.000 | 0.000 | 0.000 | 0.000 | 0.000 | 0.001 | 0.000 | 0.000 | 35.7 | 1.8 |
| 29.2 | 0.000 | 0.000 | 0.000 | 0.000 | 0.000 | 0.000 | 0.000 | 0.000 | 0.000 | 0.000 | 0.000 | 0.013 | 0.000 | 0.000 | 0.000 | 0.000 | 1100 | 15.1 |
| 29.4 | 0.000 | 0.000 | 0.000 | 0.000 | 0.000 | 0.000 | 0.000 | 0.000 | 0.000 | 0.000 | 0.000 | 0.395 | 0.000 | 0.000 | 0.000 | 0.000 | 4040 | 55.6 |
| 29.6 | 0.000 | 0.000 | 0.000 | 0.000 | 0.000 | 0.000 | 0.000 | 0.000 | 0.000 | 0.000 | 0.000 | 2.344 | 0.000 | 0.000 | 0.000 | 0.000 | 8810 | 121 |
| 29.8 | 0.000 | 0.000 | 0.000 | 0.000 | 0.000 | 0.000 | 0.000 | 0.000 | 0.000 | 0.000 | 0.000 | 3.610 | 0.000 | 0.000 | 0.000 | 0.000 | 12300 | 169 |
| 30.0 | 0.000 | 0.000 | 0.000 | 0.000 | 0.000 | 0.000 | 0.000 | 0.000 | 0.000 | 0.000 | 0.000 | 3.228 | 0.000 | 0.000 | 0.000 | 0.000 | 11900 | 164 |
| 30.2 | 0.000 | 0.000 | 0.000 | 0.000 | 0.000 | 0.000 | 0.000 | 0.000 | 0.000 | 0.000 | 0.000 | 2.086 | 0.000 | 0.000 | 0.000 | 0.000 | 8340 | 115 |
| 30.4 | 0.000 | 0.000 | 0.000 | 0.000 | 0.000 | 0.000 | 0.000 | 0.000 | 0.000 | 0.000 | 0.000 | 0.626 | 0.000 | 0.000 | 0.000 | 0.000 | 4110 | 56.6 |
| 30.6 | 0.000 | 0.000 | 0.000 | 0.000 | 0.000 | 0.000 | 0.000 | 0.000 | 0.000 | 0.000 | 0.000 | 0.051 | 0.000 | 0.000 | 0.000 | 0.000 | 1320 | 18.2 |
| 30.8 | 0.000 | 0.000 | 0.000 | 0.000 | 0.000 | 0.000 | 0.000 | 0.000 | 0.000 | 0.000 | 0.000 | 0.001 | 0.000 | 0.000 | 0.000 | 0.000 | 261 | 3.59 |
| 33.6 | 0.000 | 0.000 | 0.000 | 0.000 | 0.000 | 0.000 | 0.000 | 0.000 | 0.000 | 0.000 | 0.000 | 0.000 | 0.008 | 0.000 | 0.000 | 0.000 | 92.6 | 6.45 |
| 33.8 | 0.000 | 0.000 | 0.000 | 0.000 | 0.000 | 0.000 | 0.000 | 0.000 | 0.000 | 0.000 | 0.000 | 0.000 | 0.115 | 0.000 | 0.000 | 0.000 | 253 | 17.6 |
| 34.0 | 0.000 | 0.000 | 0.000 | 0.000 | 0.000 | 0.000 | 0.000 | 0.000 | 0.000 | 0.000 | 0.000 | 0.000 | 0.343 | 0.000 | 0.000 | 0.000 | 389 | 27.1 |

The peaks at 1.5 keV are below. A peak's place in LAK is the energy that has the same share of the electrons above it.

| Phase | Binding energy (eV) | In LAK (eV) | Height (b/eV per atom) | Made of |
| --- | --- | --- | --- | --- |
| F1-1 | 3.6 ± <0.1 | 3.6 | 1810 | Cu d 93% |
| F1-1 | 10.6 ± <0.1 | 10.6 | 192 | Sb s 66%, Si s 11% |
| F1-1 | 15.5 ± 0.1 | 15.6 | 916 | Ga d 100% |
| F1-1 | 17.5 ± 0.1 | 17.6 | 966 | La p 99% |
| F1-1 | 29.9 ± 0.4 | 30.3 | 12600 | Sb d 100% |

### LaCuSb2, a competing phase

In r²SCAN, on a 9×9×4 mesh, the Fermi level is at 7.0168 eV. The settings and the last cycles are below, and then, as a sample of VASP's projections, those of the highest filled band at the first k-point. The atoms are 2 Cu, 4 Sb, 2 La, in that order.

```
ENCUT = 500
ISMEAR = 0
SIGMA = 0.1
METAGGA = R2SCAN
LORBIT = 1
RWIGS = 1.32 1.39 1.45

       N       E                     dE             d eps       ncg     rms          rms(c)
DAV:  16    -0.190330946091E+03   -0.55729E-05   -0.90780E-05  7280   0.134E-01    0.695E-02
DAV:  17    -0.190330944229E+03    0.18621E-05   -0.15637E-05  4456   0.895E-02
   1 F= -.19033094E+03 E0= -.19032607E+03  d E =-.975367E-02

band    51 # energy    6.96608507 # occ.  1.52681132
ion      s     py     pz     px    dxy    dyz    dz2    dxz  x2-y2  fy3x2   fxyz   fyz2    fz3   fxz2   fzx2    fx3    tot
    1  0.074  0.000  0.000  0.000  0.000  0.000  0.078  0.000  0.000  0.000  0.000  0.000  0.000  0.000  0.000  0.000  0.152
    2  0.074  0.000  0.000  0.000  0.000  0.000  0.078  0.000  0.000  0.000  0.000  0.000  0.000  0.000  0.000  0.000  0.152
    3  0.011  0.000  0.000  0.000  0.000  0.000  0.000  0.000  0.000  0.000  0.000  0.000  0.000  0.000  0.000  0.000  0.012
    4  0.011  0.000  0.000  0.000  0.000  0.000  0.000  0.000  0.000  0.000  0.000  0.000  0.000  0.000  0.000  0.000  0.012
    5  0.000  0.000  0.000  0.000  0.000  0.000  0.000  0.000  0.019  0.000  0.000  0.000  0.000  0.000  0.000  0.000  0.019
    6  0.000  0.000  0.000  0.000  0.000  0.000  0.000  0.000  0.019  0.000  0.000  0.000  0.000  0.000  0.000  0.000  0.019
    7  0.000  0.000  0.000  0.000  0.000  0.000  0.000  0.000  0.083  0.000  0.000  0.000  0.000  0.000  0.012  0.000  0.096
    8  0.000  0.000  0.000  0.000  0.000  0.000  0.000  0.000  0.083  0.000  0.000  0.000  0.000  0.000  0.012  0.000  0.096
tot    0.170  0.000  0.000  0.000  0.000  0.000  0.158  0.000  0.205  0.000  0.000  0.000  0.000  0.000  0.025  0.000  0.558
```

In LAK, on a 9×9×4 mesh, the Fermi level is at 7.3712 eV. The settings and the last cycles are below, and then, as a sample of VASP's projections, those of the highest filled band at the first k-point. The atoms are 2 Cu, 4 Sb, 2 La, in that order.

```
ENCUT = 500
ISMEAR = 0
SIGMA = 0.1
METAGGA = LAK
LORBIT = 1
RWIGS = 1.32 1.39 1.45

       N       E                     dE             d eps       ncg     rms          rms(c)
DAV:  25     0.203667032445E+03    0.82113E-05   -0.33944E-06  4264   0.647E-02    0.733E-03
DAV:  26     0.203667031375E+03   -0.10697E-05   -0.30602E-06  4272   0.523E-02
   1 F= 0.20366703E+03 E0= 0.20367184E+03  d E =-.961488E-02

band    51 # energy    7.28818083 # occ.  1.75936689
ion      s     py     pz     px    dxy    dyz    dz2    dxz  x2-y2  fy3x2   fxyz   fyz2    fz3   fxz2   fzx2    fx3    tot
    1  0.068  0.000  0.000  0.000  0.000  0.000  0.081  0.000  0.000  0.000  0.000  0.000  0.000  0.000  0.000  0.000  0.149
    2  0.068  0.000  0.000  0.000  0.000  0.000  0.081  0.000  0.000  0.000  0.000  0.000  0.000  0.000  0.000  0.000  0.149
    3  0.013  0.000  0.000  0.000  0.000  0.000  0.000  0.000  0.000  0.000  0.000  0.000  0.000  0.000  0.000  0.000  0.013
    4  0.013  0.000  0.000  0.000  0.000  0.000  0.000  0.000  0.000  0.000  0.000  0.000  0.000  0.000  0.000  0.000  0.013
    5  0.000  0.000  0.000  0.000  0.000  0.000  0.000  0.000  0.019  0.000  0.000  0.000  0.000  0.000  0.000  0.000  0.019
    6  0.000  0.000  0.000  0.000  0.000  0.000  0.000  0.000  0.019  0.000  0.000  0.000  0.000  0.000  0.000  0.000  0.019
    7  0.000  0.000  0.000  0.000  0.000  0.000  0.000  0.000  0.084  0.000  0.000  0.000  0.000  0.000  0.010  0.000  0.095
    8  0.000  0.000  0.000  0.000  0.000  0.000  0.000  0.000  0.084  0.000  0.000  0.000  0.000  0.000  0.010  0.000  0.095
tot    0.161  0.000  0.000  0.000  0.000  0.000  0.163  0.000  0.207  0.000  0.000  0.000  0.000  0.000  0.020  0.000  0.552
```

The filled states of r²SCAN, per eV and atom, summed from VASP's projections with a Gaussian of standard deviation 0.15 eV, and the two spectra in barns per eV and atom, are below. Rows with next to no filled states are left out.

| Binding energy (eV) | Cu s | Cu p | Cu d | Sb s | Sb p | Sb d | Sb f | La s | La p | La d | La f | At 1.5 keV | At 6 keV |
| --- | --- | --- | --- | --- | --- | --- | --- | --- | --- | --- | --- | --- | --- |
| -0.4 | 0.000 | 0.000 | 0.000 | 0.000 | 0.000 | 0.000 | 0.000 | 0.000 | 0.000 | 0.000 | 0.000 | 12.2 | 0.362 |
| -0.2 | 0.000 | 0.001 | 0.003 | 0.001 | 0.009 | 0.000 | 0.000 | 0.000 | 0.000 | 0.002 | 0.002 | 46.3 | 1.36 |
| 0.0 | 0.001 | 0.005 | 0.019 | 0.004 | 0.046 | 0.002 | 0.000 | 0.000 | 0.000 | 0.011 | 0.009 | 113 | 3.29 |
| 0.2 | 0.001 | 0.011 | 0.043 | 0.006 | 0.093 | 0.005 | 0.001 | 0.000 | 0.001 | 0.025 | 0.016 | 193 | 5.55 |
| 0.4 | 0.001 | 0.014 | 0.062 | 0.008 | 0.116 | 0.007 | 0.001 | 0.001 | 0.002 | 0.033 | 0.016 | 259 | 7.29 |
| 0.6 | 0.001 | 0.015 | 0.083 | 0.009 | 0.124 | 0.007 | 0.001 | 0.001 | 0.002 | 0.037 | 0.014 | 306 | 8.42 |
| 0.8 | 0.001 | 0.018 | 0.116 | 0.007 | 0.135 | 0.006 | 0.001 | 0.001 | 0.003 | 0.042 | 0.012 | 349 | 9.38 |
| 1.0 | 0.002 | 0.022 | 0.140 | 0.007 | 0.156 | 0.006 | 0.001 | 0.001 | 0.004 | 0.053 | 0.011 | 392 | 10.5 |
| 1.2 | 0.003 | 0.021 | 0.139 | 0.006 | 0.159 | 0.006 | 0.001 | 0.000 | 0.006 | 0.058 | 0.009 | 436 | 11.7 |
| 1.4 | 0.004 | 0.024 | 0.174 | 0.005 | 0.191 | 0.007 | 0.001 | 0.001 | 0.012 | 0.060 | 0.007 | 484 | 13.1 |
| 1.6 | 0.006 | 0.025 | 0.202 | 0.005 | 0.211 | 0.007 | 0.001 | 0.001 | 0.015 | 0.053 | 0.007 | 516 | 13.7 |
| 1.8 | 0.010 | 0.021 | 0.252 | 0.007 | 0.167 | 0.006 | 0.001 | 0.001 | 0.011 | 0.037 | 0.005 | 525 | 13.3 |
| 2.0 | 0.013 | 0.019 | 0.307 | 0.012 | 0.158 | 0.006 | 0.001 | 0.001 | 0.009 | 0.032 | 0.004 | 541 | 12.9 |
| 2.2 | 0.012 | 0.020 | 0.310 | 0.014 | 0.181 | 0.006 | 0.001 | 0.002 | 0.011 | 0.037 | 0.004 | 589 | 12.8 |
| 2.4 | 0.009 | 0.016 | 0.388 | 0.012 | 0.136 | 0.005 | 0.001 | 0.002 | 0.008 | 0.026 | 0.003 | 753 | 12.7 |
| 2.6 | 0.009 | 0.017 | 0.991 | 0.013 | 0.115 | 0.006 | 0.002 | 0.002 | 0.007 | 0.016 | 0.002 | 1120 | 13.9 |
| 2.8 | 0.010 | 0.020 | 1.942 | 0.017 | 0.150 | 0.010 | 0.004 | 0.002 | 0.010 | 0.019 | 0.003 | 1480 | 15.7 |
| 3.0 | 0.006 | 0.016 | 1.777 | 0.013 | 0.129 | 0.010 | 0.004 | 0.002 | 0.009 | 0.017 | 0.003 | 1540 | 16 |
| 3.2 | 0.002 | 0.021 | 1.261 | 0.008 | 0.136 | 0.008 | 0.003 | 0.002 | 0.007 | 0.015 | 0.002 | 1360 | 15.7 |
| 3.4 | 0.004 | 0.032 | 1.088 | 0.008 | 0.208 | 0.006 | 0.002 | 0.003 | 0.010 | 0.020 | 0.003 | 1180 | 16.1 |
| 3.6 | 0.007 | 0.029 | 0.886 | 0.008 | 0.230 | 0.005 | 0.001 | 0.003 | 0.010 | 0.022 | 0.003 | 984 | 15.4 |
| 3.8 | 0.006 | 0.016 | 0.586 | 0.006 | 0.164 | 0.004 | 0.000 | 0.003 | 0.006 | 0.016 | 0.002 | 722 | 12.6 |
| 4.0 | 0.007 | 0.008 | 0.268 | 0.006 | 0.112 | 0.002 | 0.000 | 0.003 | 0.004 | 0.009 | 0.001 | 465 | 9.52 |
| 4.2 | 0.012 | 0.006 | 0.111 | 0.007 | 0.102 | 0.002 | 0.000 | 0.003 | 0.003 | 0.007 | 0.001 | 305 | 8.01 |
| 4.4 | 0.025 | 0.006 | 0.071 | 0.010 | 0.084 | 0.002 | 0.000 | 0.003 | 0.004 | 0.006 | 0.001 | 259 | 8.47 |
| 4.6 | 0.051 | 0.009 | 0.079 | 0.017 | 0.118 | 0.002 | 0.000 | 0.004 | 0.007 | 0.009 | 0.001 | 280 | 10.2 |
| 4.8 | 0.070 | 0.012 | 0.076 | 0.017 | 0.144 | 0.003 | 0.000 | 0.006 | 0.008 | 0.012 | 0.001 | 295 | 11.2 |
| 5.0 | 0.067 | 0.007 | 0.060 | 0.012 | 0.115 | 0.002 | 0.000 | 0.004 | 0.006 | 0.010 | 0.001 | 257 | 9.87 |
| 5.2 | 0.049 | 0.002 | 0.039 | 0.005 | 0.069 | 0.002 | 0.000 | 0.001 | 0.004 | 0.007 | 0.000 | 177 | 6.81 |
| 5.4 | 0.024 | 0.000 | 0.017 | 0.002 | 0.031 | 0.001 | 0.000 | 0.000 | 0.002 | 0.004 | 0.000 | 95.1 | 3.64 |
| 5.6 | 0.004 | 0.000 | 0.003 | 0.000 | 0.006 | 0.000 | 0.000 | 0.000 | 0.000 | 0.001 | 0.000 | 37.4 | 1.45 |
| 5.8 | 0.000 | 0.000 | 0.000 | 0.002 | 0.000 | 0.000 | 0.000 | 0.000 | 0.000 | 0.000 | 0.000 | 11.8 | 0.525 |
| 6.0 | 0.000 | 0.000 | 0.000 | 0.006 | 0.000 | 0.000 | 0.000 | 0.000 | 0.000 | 0.000 | 0.000 | 7.05 | 0.423 |
| 6.2 | 0.000 | 0.000 | 0.000 | 0.006 | 0.000 | 0.000 | 0.000 | 0.000 | 0.000 | 0.000 | 0.000 | 10.8 | 0.699 |
| 6.4 | 0.000 | 0.000 | 0.000 | 0.017 | 0.001 | 0.000 | 0.000 | 0.000 | 0.000 | 0.000 | 0.000 | 18.3 | 1.19 |
| 6.6 | 0.000 | 0.000 | 0.000 | 0.027 | 0.002 | 0.000 | 0.000 | 0.000 | 0.000 | 0.000 | 0.000 | 23.9 | 1.55 |
| 6.8 | 0.000 | 0.000 | 0.000 | 0.024 | 0.002 | 0.000 | 0.000 | 0.000 | 0.000 | 0.000 | 0.000 | 22.1 | 1.44 |
| 7.0 | 0.000 | 0.000 | 0.000 | 0.009 | 0.001 | 0.000 | 0.000 | 0.000 | 0.000 | 0.000 | 0.000 | 17.8 | 1.15 |
| 7.2 | 0.000 | 0.000 | 0.000 | 0.008 | 0.001 | 0.000 | 0.000 | 0.000 | 0.000 | 0.000 | 0.000 | 23.7 | 1.53 |
| 7.4 | 0.000 | 0.000 | 0.000 | 0.043 | 0.004 | 0.000 | 0.000 | 0.000 | 0.001 | 0.001 | 0.000 | 39.5 | 2.55 |
| 7.6 | 0.000 | 0.000 | 0.000 | 0.053 | 0.005 | 0.000 | 0.000 | 0.000 | 0.001 | 0.001 | 0.000 | 45.9 | 2.96 |
| 7.8 | 0.000 | 0.000 | 0.000 | 0.029 | 0.002 | 0.000 | 0.000 | 0.000 | 0.000 | 0.000 | 0.000 | 36.9 | 2.38 |
| 8.0 | 0.000 | 0.000 | 0.000 | 0.014 | 0.001 | 0.000 | 0.000 | 0.000 | 0.000 | 0.000 | 0.000 | 32 | 2.06 |
| 8.2 | 0.000 | 0.000 | 0.000 | 0.024 | 0.002 | 0.000 | 0.000 | 0.000 | 0.000 | 0.000 | 0.000 | 49.9 | 3.22 |
| 8.4 | 0.000 | 0.000 | 0.000 | 0.095 | 0.008 | 0.001 | 0.000 | 0.000 | 0.002 | 0.001 | 0.000 | 77.7 | 5 |
| 8.6 | 0.000 | 0.000 | 0.000 | 0.081 | 0.006 | 0.001 | 0.000 | 0.000 | 0.002 | 0.001 | 0.000 | 84.3 | 5.42 |
| 8.8 | 0.000 | 0.000 | 0.000 | 0.041 | 0.001 | 0.001 | 0.000 | 0.000 | 0.001 | 0.000 | 0.000 | 85.9 | 5.5 |
| 9.0 | 0.000 | 0.000 | 0.000 | 0.090 | 0.003 | 0.001 | 0.000 | 0.000 | 0.002 | 0.001 | 0.000 | 128 | 8.17 |
| 9.2 | 0.000 | 0.002 | 0.002 | 0.149 | 0.006 | 0.001 | 0.000 | 0.000 | 0.005 | 0.002 | 0.000 | 233 | 14.7 |
| 9.4 | 0.004 | 0.014 | 0.014 | 0.336 | 0.007 | 0.001 | 0.000 | 0.001 | 0.013 | 0.004 | 0.001 | 371 | 23.4 |
| 9.6 | 0.010 | 0.024 | 0.023 | 0.470 | 0.005 | 0.001 | 0.000 | 0.001 | 0.017 | 0.006 | 0.001 | 442 | 27.7 |
| 9.8 | 0.014 | 0.014 | 0.012 | 0.304 | 0.005 | 0.000 | 0.000 | 0.001 | 0.012 | 0.004 | 0.000 | 389 | 24.4 |
| 10.0 | 0.015 | 0.006 | 0.004 | 0.207 | 0.007 | 0.000 | 0.000 | 0.001 | 0.010 | 0.002 | 0.000 | 295 | 18.6 |
| 10.2 | 0.016 | 0.003 | 0.002 | 0.169 | 0.006 | 0.000 | 0.000 | 0.001 | 0.010 | 0.001 | 0.000 | 225 | 14.3 |
| 10.4 | 0.015 | 0.002 | 0.001 | 0.123 | 0.004 | 0.000 | 0.000 | 0.001 | 0.008 | 0.001 | 0.000 | 181 | 11.5 |
| 10.6 | 0.014 | 0.001 | 0.001 | 0.116 | 0.004 | 0.000 | 0.000 | 0.001 | 0.007 | 0.000 | 0.000 | 150 | 9.6 |
| 10.8 | 0.008 | 0.000 | 0.000 | 0.100 | 0.003 | 0.000 | 0.000 | 0.001 | 0.006 | 0.000 | 0.000 | 120 | 7.71 |
| 11.0 | 0.002 | 0.000 | 0.000 | 0.058 | 0.002 | 0.000 | 0.000 | 0.001 | 0.003 | 0.000 | 0.000 | 88.8 | 5.75 |
| 11.2 | 0.001 | 0.000 | 0.000 | 0.055 | 0.001 | 0.000 | 0.000 | 0.001 | 0.003 | 0.000 | 0.000 | 68.8 | 4.49 |
| 11.4 | 0.001 | 0.000 | 0.000 | 0.053 | 0.001 | 0.000 | 0.000 | 0.001 | 0.003 | 0.000 | 0.000 | 56.9 | 3.74 |
| 11.6 | 0.001 | 0.000 | 0.000 | 0.041 | 0.000 | 0.000 | 0.000 | 0.001 | 0.002 | 0.000 | 0.000 | 42.1 | 2.78 |
| 11.8 | 0.000 | 0.000 | 0.000 | 0.018 | 0.000 | 0.000 | 0.000 | 0.000 | 0.001 | 0.000 | 0.000 | 23.6 | 1.56 |
| 12.0 | 0.000 | 0.000 | 0.000 | 0.002 | 0.000 | 0.000 | 0.000 | 0.000 | 0.000 | 0.000 | 0.000 | 8.89 | 0.59 |
| 16.6 | 0.000 | 0.000 | 0.000 | 0.000 | 0.000 | 0.000 | 0.000 | 0.000 | 0.008 | 0.000 | 0.000 | 279 | 14 |
| 16.8 | 0.000 | 0.000 | 0.000 | 0.000 | 0.000 | 0.000 | 0.000 | 0.000 | 0.227 | 0.000 | 0.000 | 1080 | 54.4 |
| 17.0 | 0.000 | 0.000 | 0.000 | 0.004 | 0.003 | 0.002 | 0.000 | 0.000 | 1.548 | 0.000 | 0.000 | 2430 | 122 |
| 17.2 | 0.001 | 0.001 | 0.000 | 0.013 | 0.007 | 0.003 | 0.000 | 0.000 | 2.864 | 0.000 | 0.000 | 3160 | 159 |
| 17.4 | 0.001 | 0.001 | 0.000 | 0.011 | 0.004 | 0.001 | 0.000 | 0.000 | 1.485 | 0.000 | 0.000 | 2390 | 120 |
| 17.6 | 0.000 | 0.000 | 0.000 | 0.002 | 0.000 | 0.000 | 0.000 | 0.000 | 0.196 | 0.000 | 0.000 | 1040 | 52.3 |
| 17.8 | 0.000 | 0.000 | 0.000 | 0.000 | 0.000 | 0.000 | 0.000 | 0.000 | 0.006 | 0.000 | 0.000 | 260 | 13.1 |
| 28.6 | 0.000 | 0.000 | 0.000 | 0.000 | 0.000 | 0.004 | 0.000 | 0.000 | 0.000 | 0.000 | 0.000 | 1370 | 18.9 |
| 28.8 | 0.000 | 0.000 | 0.000 | 0.000 | 0.000 | 0.282 | 0.000 | 0.000 | 0.000 | 0.000 | 0.000 | 6370 | 87.8 |
| 29.0 | 0.000 | 0.000 | 0.000 | 0.000 | 0.000 | 3.461 | 0.000 | 0.000 | 0.000 | 0.000 | 0.000 | 17000 | 234 |
| 29.2 | 0.001 | 0.001 | 0.001 | 0.000 | 0.000 | 8.736 | 0.000 | 0.000 | 0.000 | 0.000 | 0.000 | 26800 | 370 |
| 29.4 | 0.000 | 0.000 | 0.000 | 0.000 | 0.000 | 7.748 | 0.000 | 0.000 | 0.000 | 0.000 | 0.000 | 26500 | 366 |
| 29.6 | 0.000 | 0.000 | 0.000 | 0.000 | 0.000 | 3.740 | 0.000 | 0.000 | 0.000 | 0.000 | 0.000 | 17100 | 235 |
| 29.8 | 0.000 | 0.000 | 0.000 | 0.000 | 0.000 | 0.699 | 0.000 | 0.000 | 0.000 | 0.000 | 0.000 | 7150 | 98.6 |
| 30.0 | 0.000 | 0.000 | 0.000 | 0.000 | 0.000 | 0.036 | 0.000 | 0.000 | 0.000 | 0.000 | 0.000 | 1900 | 26.1 |
| 33.4 | 0.000 | 0.000 | 0.000 | 0.000 | 0.000 | 0.000 | 0.000 | 0.027 | 0.000 | 0.000 | 0.000 | 329 | 22.9 |
| 33.6 | 0.000 | 0.000 | 0.000 | 0.000 | 0.000 | 0.000 | 0.000 | 0.439 | 0.000 | 0.000 | 0.000 | 881 | 61.2 |
| 33.8 | 0.000 | 0.000 | 0.000 | 0.000 | 0.000 | 0.001 | 0.000 | 1.223 | 0.000 | 0.000 | 0.000 | 1360 | 94.4 |
| 34.0 | 0.000 | 0.000 | 0.000 | 0.000 | 0.000 | 0.000 | 0.000 | 0.578 | 0.000 | 0.000 | 0.000 | 1470 | 102 |

The peaks at 1.5 keV are below. A peak's place in LAK is the energy that has the same share of the electrons above it.

| Phase | Binding energy (eV) | In LAK (eV) | Height (b/eV per atom) | Made of |
| --- | --- | --- | --- | --- |
| LaCuSb2 | 2.9 ± <0.1 | 2.9 | 1560 | Cu d 83% |
| LaCuSb2 | 9.6 ± <0.1 | 9.6 | 442 | Sb s 81% |
| LaCuSb2 | 17.2 ± 0.1 | 17.3 | 3160 | La p 99% |
| LaCuSb2 | 29.3 ± 0.4 | 29.7 | 28200 | Sb d 100% |

### Cu4Si, a competing phase

In r²SCAN, on a 6×6×6 mesh, the Fermi level is at 7.3830 eV. The settings and the last cycles are below, and then, as a sample of VASP's projections, those of the highest filled band at the first k-point. The atoms are 4 Si, 16 Cu, in that order.

```
ENCUT = 500
ISMEAR = 0
SIGMA = 0.1
METAGGA = R2SCAN
LORBIT = 1
RWIGS = 1.11 1.32

       N       E                     dE             d eps       ncg     rms          rms(c)
DAV:   9    -0.210611893394E+03    0.69560E-04   -0.68033E-04  5920   0.250E-01    0.451E-02
DAV:  10    -0.210611902686E+03   -0.92916E-05   -0.10735E-04  5264   0.701E-02
   1 F= -.21061190E+03 E0= -.21060591E+03  d E =-.119807E-01

band    99 # energy    7.18781113 # occ.  1.99421801
ion      s     py     pz     px    dxy    dyz    dz2    dxz  x2-y2  fy3x2   fxyz   fyz2    fz3   fxz2   fzx2    fx3    tot
    1  0.003  0.004  0.000  0.001  0.002  0.000  0.000  0.000  0.001  0.000  0.000  0.000  0.000  0.000  0.000  0.000  0.011
    2  0.002  0.004  0.000  0.001  0.002  0.000  0.000  0.000  0.001  0.000  0.000  0.000  0.000  0.000  0.000  0.000  0.011
    3  0.003  0.004  0.000  0.001  0.002  0.000  0.000  0.000  0.001  0.000  0.000  0.000  0.000  0.000  0.000  0.000  0.011
    4  0.002  0.004  0.000  0.001  0.002  0.000  0.000  0.000  0.001  0.000  0.000  0.000  0.000  0.000  0.000  0.000  0.011
    5  0.008  0.000  0.010  0.010  0.001  0.008  0.009  0.000  0.001  0.000  0.000  0.000  0.000  0.000  0.000  0.000  0.047
    6  0.010  0.000  0.009  0.009  0.000  0.005  0.010  0.002  0.001  0.000  0.000  0.000  0.000  0.000  0.000  0.000  0.046
    7  0.008  0.000  0.010  0.010  0.001  0.008  0.009  0.000  0.001  0.000  0.000  0.000  0.000  0.000  0.000  0.000  0.047
    8  0.007  0.019  0.000  0.006  0.001  0.002  0.000  0.000  0.006  0.000  0.000  0.000  0.000  0.000  0.000  0.000  0.041
    9  0.010  0.000  0.009  0.009  0.000  0.005  0.010  0.002  0.001  0.000  0.000  0.000  0.000  0.000  0.000  0.000  0.046
   10  0.011  0.014  0.000  0.006  0.000  0.001  0.000  0.000  0.009  0.000  0.000  0.000  0.000  0.000  0.000  0.000  0.043
   11  0.011  0.014  0.000  0.006  0.000  0.001  0.000  0.000  0.009  0.000  0.000  0.000  0.000  0.000  0.000  0.000  0.043
   12  0.007  0.019  0.000  0.006  0.001  0.002  0.000  0.000  0.006  0.000  0.000  0.000  0.000  0.000  0.000  0.000  0.041
   13  0.005  0.001  0.000  0.000  0.014  0.025  0.001  0.011  0.001  0.000  0.000  0.000  0.000  0.000  0.000  0.000  0.058
   14  0.003  0.001  0.000  0.000  0.016  0.025  0.000  0.010  0.000  0.000  0.000  0.000  0.000  0.000  0.000  0.000  0.057
   15  0.003  0.001  0.000  0.000  0.016  0.025  0.000  0.010  0.000  0.000  0.000  0.000  0.000  0.000  0.000  0.000  0.057
   16  0.005  0.001  0.000  0.000  0.014  0.025  0.001  0.011  0.001  0.000  0.000  0.000  0.000  0.000  0.000  0.000  0.058
   17  0.007  0.000  0.003  0.000  0.002  0.000  0.014  0.009  0.000  0.000  0.000  0.000  0.000  0.000  0.000  0.000  0.035
   18  0.005  0.000  0.004  0.000  0.002  0.000  0.017  0.007  0.000  0.000  0.000  0.000  0.000  0.000  0.000  0.000  0.035
   19  0.007  0.000  0.003  0.000  0.002  0.000  0.014  0.009  0.000  0.000  0.000  0.000  0.000  0.000  0.000  0.000  0.035
   20  0.005  0.000  0.004  0.000  0.002  0.000  0.017  0.007  0.000  0.000  0.000  0.000  0.000  0.000  0.000  0.000  0.035
tot    0.119  0.089  0.055  0.067  0.080  0.135  0.101  0.079  0.038  0.001  0.000  0.001  0.000  0.000  0.001  0.001  0.767
```

In LAK, on a 6×6×6 mesh, the Fermi level is at 7.7212 eV. The settings and the last cycles are below, and then, as a sample of VASP's projections, those of the highest filled band at the first k-point. The atoms are 4 Si, 16 Cu, in that order.

```
ENCUT = 500
ISMEAR = 0
SIGMA = 0.1
METAGGA = LAK
LORBIT = 1
RWIGS = 1.11 1.32

       N       E                     dE             d eps       ncg     rms          rms(c)
DAV:  11     0.163831681582E+03   -0.81191E-04   -0.44358E-05  3408   0.554E-02    0.941E-03
DAV:  12     0.163831683048E+03    0.14659E-05   -0.12182E-05  3288   0.229E-02
   1 F= 0.16383168E+03 E0= 0.16383781E+03  d E =-.122554E-01

band    99 # energy    7.55778887 # occ.  1.97913324
ion      s     py     pz     px    dxy    dyz    dz2    dxz  x2-y2  fy3x2   fxyz   fyz2    fz3   fxz2   fzx2    fx3    tot
    1  0.002  0.000  0.001  0.004  0.000  0.000  0.000  0.002  0.001  0.000  0.000  0.000  0.000  0.000  0.000  0.000  0.011
    2  0.002  0.000  0.001  0.004  0.000  0.000  0.000  0.002  0.001  0.000  0.000  0.000  0.000  0.000  0.000  0.000  0.011
    3  0.002  0.000  0.001  0.004  0.000  0.000  0.000  0.002  0.001  0.000  0.000  0.000  0.000  0.000  0.000  0.000  0.011
    4  0.002  0.000  0.001  0.004  0.000  0.000  0.000  0.002  0.001  0.000  0.000  0.000  0.000  0.000  0.000  0.000  0.011
    5  0.004  0.000  0.000  0.001  0.024  0.011  0.001  0.015  0.000  0.000  0.000  0.000  0.000  0.000  0.000  0.000  0.057
    6  0.004  0.000  0.000  0.001  0.024  0.011  0.001  0.016  0.000  0.000  0.000  0.000  0.000  0.000  0.000  0.000  0.057
    7  0.003  0.000  0.000  0.001  0.024  0.011  0.001  0.016  0.000  0.000  0.000  0.000  0.000  0.000  0.000  0.000  0.057
    8  0.009  0.010  0.010  0.000  0.006  0.001  0.000  0.001  0.009  0.000  0.000  0.000  0.000  0.000  0.000  0.000  0.046
    9  0.003  0.000  0.000  0.001  0.024  0.011  0.001  0.016  0.000  0.000  0.000  0.000  0.000  0.000  0.000  0.000  0.057
   10  0.009  0.009  0.009  0.000  0.006  0.001  0.000  0.000  0.010  0.000  0.000  0.000  0.000  0.000  0.000  0.000  0.046
   11  0.009  0.009  0.010  0.000  0.006  0.001  0.000  0.001  0.010  0.000  0.000  0.000  0.000  0.000  0.000  0.000  0.046
   12  0.009  0.010  0.009  0.000  0.006  0.001  0.000  0.000  0.010  0.000  0.000  0.000  0.000  0.000  0.000  0.000  0.046
   13  0.008  0.000  0.006  0.017  0.002  0.000  0.004  0.001  0.003  0.000  0.000  0.000  0.000  0.000  0.000  0.000  0.041
   14  0.009  0.000  0.006  0.016  0.002  0.000  0.004  0.000  0.003  0.000  0.000  0.000  0.000  0.000  0.000  0.000  0.041
   15  0.008  0.000  0.006  0.017  0.002  0.000  0.004  0.000  0.003  0.000  0.000  0.000  0.000  0.000  0.000  0.000  0.041
   16  0.009  0.000  0.006  0.016  0.002  0.000  0.004  0.000  0.003  0.000  0.000  0.000  0.000  0.000  0.000  0.000  0.041
   17  0.006  0.003  0.000  0.000  0.000  0.009  0.004  0.002  0.011  0.000  0.000  0.000  0.000  0.000  0.000  0.000  0.036
   18  0.006  0.003  0.000  0.000  0.000  0.009  0.004  0.002  0.011  0.000  0.000  0.000  0.000  0.000  0.000  0.000  0.036
   19  0.005  0.003  0.000  0.000  0.000  0.008  0.004  0.002  0.012  0.000  0.000  0.000  0.000  0.000  0.000  0.000  0.036
   20  0.005  0.003  0.000  0.000  0.000  0.008  0.004  0.002  0.012  0.000  0.000  0.000  0.000  0.000  0.000  0.000  0.036
tot    0.116  0.054  0.068  0.087  0.128  0.084  0.039  0.082  0.101  0.001  0.000  0.001  0.000  0.001  0.000  0.000  0.763
```

The filled states of r²SCAN, per eV and atom, summed from VASP's projections with a Gaussian of standard deviation 0.15 eV, and the two spectra in barns per eV and atom, are below. Rows with next to no filled states are left out.

| Binding energy (eV) | Si s | Si p | Si d | Cu s | Cu p | Cu d | At 1.5 keV | At 6 keV |
| --- | --- | --- | --- | --- | --- | --- | --- | --- |
| -0.4 | 0.000 | 0.000 | 0.000 | 0.000 | 0.000 | 0.000 | 7.74 | 0.102 |
| -0.2 | 0.000 | 0.001 | 0.000 | 0.001 | 0.004 | 0.008 | 30.9 | 0.411 |
| 0.0 | 0.002 | 0.009 | 0.002 | 0.007 | 0.029 | 0.055 | 73.4 | 0.986 |
| 0.2 | 0.005 | 0.016 | 0.003 | 0.017 | 0.059 | 0.112 | 107 | 1.45 |
| 0.4 | 0.003 | 0.011 | 0.002 | 0.013 | 0.043 | 0.083 | 109 | 1.45 |
| 0.6 | 0.001 | 0.008 | 0.001 | 0.008 | 0.028 | 0.064 | 104 | 1.3 |
| 0.8 | 0.002 | 0.012 | 0.002 | 0.011 | 0.037 | 0.099 | 122 | 1.41 |
| 1.0 | 0.003 | 0.015 | 0.002 | 0.012 | 0.042 | 0.132 | 164 | 1.77 |
| 1.2 | 0.004 | 0.021 | 0.002 | 0.016 | 0.054 | 0.204 | 226 | 2.29 |
| 1.4 | 0.005 | 0.025 | 0.003 | 0.021 | 0.064 | 0.292 | 299 | 2.84 |
| 1.6 | 0.005 | 0.027 | 0.002 | 0.024 | 0.066 | 0.386 | 366 | 3.23 |
| 1.8 | 0.005 | 0.024 | 0.002 | 0.023 | 0.056 | 0.448 | 421 | 3.38 |
| 2.0 | 0.005 | 0.016 | 0.001 | 0.018 | 0.038 | 0.463 | 528 | 3.64 |
| 2.2 | 0.004 | 0.010 | 0.001 | 0.016 | 0.028 | 0.730 | 816 | 4.75 |
| 2.4 | 0.003 | 0.008 | 0.001 | 0.015 | 0.027 | 1.589 | 1300 | 6.84 |
| 2.6 | 0.003 | 0.006 | 0.002 | 0.012 | 0.026 | 2.413 | 1800 | 9.04 |
| 2.8 | 0.002 | 0.006 | 0.003 | 0.011 | 0.033 | 2.652 | 2140 | 10.5 |
| 3.0 | 0.002 | 0.007 | 0.005 | 0.012 | 0.040 | 3.020 | 2260 | 11.1 |
| 3.2 | 0.001 | 0.007 | 0.006 | 0.009 | 0.040 | 2.743 | 2140 | 10.5 |
| 3.4 | 0.001 | 0.008 | 0.005 | 0.008 | 0.044 | 2.130 | 1900 | 9.53 |
| 3.6 | 0.001 | 0.010 | 0.006 | 0.009 | 0.058 | 2.045 | 1780 | 9.13 |
| 3.8 | 0.001 | 0.012 | 0.007 | 0.014 | 0.075 | 2.176 | 1770 | 9.37 |
| 4.0 | 0.001 | 0.017 | 0.007 | 0.017 | 0.096 | 2.158 | 1760 | 9.56 |
| 4.2 | 0.002 | 0.020 | 0.006 | 0.018 | 0.101 | 1.981 | 1680 | 9.36 |
| 4.4 | 0.002 | 0.018 | 0.005 | 0.021 | 0.093 | 1.827 | 1600 | 9.05 |
| 4.6 | 0.002 | 0.019 | 0.007 | 0.022 | 0.080 | 1.844 | 1550 | 8.93 |
| 4.8 | 0.002 | 0.021 | 0.007 | 0.031 | 0.074 | 1.894 | 1460 | 8.76 |
| 5.0 | 0.002 | 0.024 | 0.007 | 0.052 | 0.069 | 1.460 | 1220 | 8.04 |
| 5.2 | 0.002 | 0.024 | 0.007 | 0.064 | 0.057 | 0.975 | 894 | 6.61 |
| 5.4 | 0.001 | 0.026 | 0.003 | 0.042 | 0.039 | 0.528 | 612 | 5.07 |
| 5.6 | 0.001 | 0.044 | 0.002 | 0.036 | 0.045 | 0.420 | 466 | 4.3 |
| 5.8 | 0.002 | 0.053 | 0.002 | 0.050 | 0.052 | 0.439 | 417 | 4.34 |
| 6.0 | 0.002 | 0.052 | 0.002 | 0.064 | 0.052 | 0.377 | 369 | 4.42 |
| 6.2 | 0.003 | 0.041 | 0.002 | 0.064 | 0.046 | 0.247 | 291 | 4.04 |
| 6.4 | 0.004 | 0.027 | 0.001 | 0.050 | 0.031 | 0.140 | 213 | 3.46 |
| 6.6 | 0.005 | 0.024 | 0.001 | 0.047 | 0.025 | 0.108 | 172 | 3.23 |
| 6.8 | 0.007 | 0.028 | 0.001 | 0.060 | 0.029 | 0.110 | 167 | 3.5 |
| 7.0 | 0.009 | 0.031 | 0.001 | 0.073 | 0.032 | 0.108 | 170 | 3.91 |
| 7.2 | 0.009 | 0.031 | 0.000 | 0.082 | 0.033 | 0.095 | 163 | 4.06 |
| 7.4 | 0.007 | 0.025 | 0.000 | 0.071 | 0.027 | 0.062 | 146 | 4.01 |
| 7.6 | 0.006 | 0.024 | 0.000 | 0.078 | 0.026 | 0.050 | 138 | 4.15 |
| 7.8 | 0.008 | 0.029 | 0.000 | 0.102 | 0.031 | 0.055 | 133 | 4.27 |
| 8.0 | 0.006 | 0.023 | 0.000 | 0.086 | 0.025 | 0.036 | 111 | 3.72 |
| 8.2 | 0.003 | 0.013 | 0.000 | 0.051 | 0.014 | 0.016 | 73.2 | 2.58 |
| 8.4 | 0.001 | 0.006 | 0.000 | 0.028 | 0.007 | 0.006 | 39 | 1.44 |
| 8.6 | 0.000 | 0.002 | 0.000 | 0.008 | 0.002 | 0.002 | 16.4 | 0.63 |
| 8.8 | 0.000 | 0.000 | 0.000 | 0.001 | 0.000 | 0.000 | 4.84 | 0.191 |
| 9.6 | 0.001 | 0.000 | 0.000 | 0.000 | 0.000 | 0.000 | 12.6 | 0.33 |
| 9.8 | 0.015 | 0.000 | 0.000 | 0.003 | 0.006 | 0.006 | 39.7 | 1.06 |
| 10.0 | 0.053 | 0.000 | 0.000 | 0.011 | 0.023 | 0.020 | 79.2 | 2.17 |
| 10.2 | 0.073 | 0.001 | 0.000 | 0.022 | 0.031 | 0.025 | 110 | 3.12 |
| 10.4 | 0.072 | 0.001 | 0.000 | 0.032 | 0.030 | 0.022 | 118 | 3.48 |
| 10.6 | 0.063 | 0.001 | 0.000 | 0.035 | 0.026 | 0.017 | 103 | 3.17 |
| 10.8 | 0.033 | 0.001 | 0.000 | 0.021 | 0.013 | 0.008 | 79.2 | 2.56 |
| 11.0 | 0.028 | 0.001 | 0.000 | 0.023 | 0.010 | 0.005 | 69.9 | 2.39 |
| 11.2 | 0.045 | 0.001 | 0.000 | 0.041 | 0.016 | 0.007 | 74.5 | 2.65 |
| 11.4 | 0.037 | 0.001 | 0.000 | 0.038 | 0.013 | 0.005 | 74.2 | 2.72 |
| 11.6 | 0.031 | 0.001 | 0.000 | 0.036 | 0.009 | 0.004 | 65.8 | 2.48 |
| 11.8 | 0.026 | 0.001 | 0.000 | 0.034 | 0.007 | 0.003 | 55 | 2.13 |
| 12.0 | 0.018 | 0.000 | 0.000 | 0.026 | 0.004 | 0.002 | 44.3 | 1.76 |
| 12.2 | 0.016 | 0.000 | 0.000 | 0.025 | 0.003 | 0.002 | 35.4 | 1.44 |
| 12.4 | 0.012 | 0.000 | 0.000 | 0.019 | 0.001 | 0.001 | 26.8 | 1.11 |
| 12.6 | 0.007 | 0.000 | 0.000 | 0.012 | 0.001 | 0.001 | 17.2 | 0.72 |
| 12.8 | 0.003 | 0.000 | 0.000 | 0.005 | 0.000 | 0.000 | 8.55 | 0.361 |

The peaks at 1.5 keV are below. A peak's place in LAK is the energy that has the same share of the electrons above it.

| Phase | Binding energy (eV) | In LAK (eV) | Height (b/eV per atom) | Made of |
| --- | --- | --- | --- | --- |
| Cu4Si | 3.0 ± <0.1 | 3.0 | 2260 | Cu d 98% |

### Si, a competing phase

In r²SCAN, on a 9×9×9 mesh, the highest filled level is at 5.7273 eV. The settings and the last cycles are below, and then, as a sample of VASP's projections, those of the highest filled band at the first k-point. The atoms are 2 Si, in that order.

```
ENCUT = 500
ISMEAR = 0
SIGMA = 0.03
METAGGA = R2SCAN
LORBIT = 1
RWIGS = 1.11

       N       E                     dE             d eps       ncg     rms          rms(c)
DAV:   5    -0.175491032399E+02   -0.22897E-05   -0.96975E-07  1040   0.524E-03    0.119E-03
DAV:   6    -0.175491030620E+02    0.17790E-06   -0.43586E-08   848   0.123E-03
   1 F= -.17549103E+02 E0= -.17549103E+02  d E =-.772294E-17

band     4 # energy    5.72734597 # occ.  2.00000000
ion      s     py     pz     px    dxy    dyz    dz2    dxz  x2-y2    tot
    1  0.000  0.067  0.078  0.067  0.012  0.010  0.000  0.010  0.000  0.244
    2  0.000  0.067  0.078  0.067  0.012  0.010  0.000  0.010  0.000  0.244
tot    0.000  0.134  0.155  0.134  0.024  0.021  0.000  0.021  0.000  0.488
```

In LAK, on a 9×9×9 mesh, the highest filled level is at 5.7084 eV. The settings and the last cycles are below, and then, as a sample of VASP's projections, those of the highest filled band at the first k-point. The atoms are 2 Si, in that order.

```
ENCUT = 500
ISMEAR = 0
SIGMA = 0.03
METAGGA = LAK
LORBIT = 1
RWIGS = 1.11

       N       E                     dE             d eps       ncg     rms          rms(c)
DAV:   6    -0.863182259031E+01   -0.10450E-04   -0.37833E-06  1360   0.121E-02    0.381E-03
DAV:   7    -0.863182336217E+01   -0.77186E-06   -0.18757E-07   960   0.284E-03
   1 F= -.86318234E+01 E0= -.86318234E+01  d E =-.736871E-11

band     4 # energy    5.70844475 # occ.  1.99999999
ion      s     py     pz     px    dxy    dyz    dz2    dxz  x2-y2    tot
    1  0.000  0.070  0.069  0.070  0.011  0.011  0.000  0.011  0.000  0.242
    2  0.000  0.070  0.069  0.070  0.011  0.011  0.000  0.011  0.000  0.242
tot    0.000  0.140  0.137  0.140  0.022  0.022  0.000  0.022  0.000  0.484
```

The filled states of r²SCAN, per eV and atom, summed from VASP's projections with a Gaussian of standard deviation 0.15 eV, and the two spectra in barns per eV and atom, are below. Rows with next to no filled states are left out.

| Binding energy (eV) | Si s | Si p | Si d | At 1.5 keV | At 6 keV |
| --- | --- | --- | --- | --- | --- |
| -0.2 | 0.000 | 0.002 | 0.000 | 1.97 | 0.0165 |
| 0.0 | 0.000 | 0.016 | 0.002 | 5.19 | 0.0433 |
| 0.2 | 0.000 | 0.044 | 0.006 | 9.1 | 0.0762 |
| 0.4 | 0.000 | 0.040 | 0.005 | 13 | 0.111 |
| 0.6 | 0.000 | 0.071 | 0.008 | 18.5 | 0.172 |
| 0.8 | 0.001 | 0.080 | 0.008 | 27.9 | 0.291 |
| 1.0 | 0.007 | 0.138 | 0.013 | 41.4 | 0.462 |
| 1.2 | 0.008 | 0.205 | 0.018 | 53.5 | 0.601 |
| 1.4 | 0.008 | 0.191 | 0.016 | 59.9 | 0.662 |
| 1.6 | 0.008 | 0.243 | 0.018 | 61.9 | 0.675 |
| 1.8 | 0.006 | 0.179 | 0.012 | 63.2 | 0.702 |
| 2.0 | 0.011 | 0.227 | 0.014 | 71 | 0.839 |
| 2.2 | 0.019 | 0.285 | 0.018 | 80.5 | 1.01 |
| 2.4 | 0.022 | 0.248 | 0.015 | 80.9 | 1.04 |
| 2.6 | 0.010 | 0.232 | 0.012 | 76.6 | 0.984 |
| 2.8 | 0.017 | 0.227 | 0.011 | 76.4 | 1.05 |
| 3.0 | 0.029 | 0.200 | 0.011 | 80.4 | 1.19 |
| 3.2 | 0.031 | 0.248 | 0.013 | 80.7 | 1.22 |
| 3.4 | 0.020 | 0.200 | 0.009 | 71.5 | 1.08 |
| 3.6 | 0.016 | 0.139 | 0.006 | 61.9 | 0.986 |
| 3.8 | 0.030 | 0.126 | 0.007 | 61.6 | 1.08 |
| 4.0 | 0.033 | 0.137 | 0.007 | 66.6 | 1.2 |
| 4.2 | 0.031 | 0.182 | 0.007 | 67.7 | 1.23 |
| 4.4 | 0.034 | 0.128 | 0.006 | 58.3 | 1.12 |
| 4.6 | 0.025 | 0.044 | 0.003 | 42.3 | 0.908 |
| 4.8 | 0.020 | 0.025 | 0.002 | 32.2 | 0.778 |
| 5.0 | 0.025 | 0.022 | 0.002 | 33 | 0.861 |
| 5.2 | 0.030 | 0.020 | 0.002 | 44.3 | 1.19 |
| 5.4 | 0.067 | 0.045 | 0.004 | 57.9 | 1.57 |
| 5.6 | 0.063 | 0.043 | 0.004 | 57.2 | 1.55 |
| 5.8 | 0.021 | 0.015 | 0.001 | 50.2 | 1.36 |
| 6.0 | 0.050 | 0.034 | 0.002 | 60.5 | 1.65 |
| 6.2 | 0.084 | 0.046 | 0.004 | 82.1 | 2.26 |
| 6.4 | 0.092 | 0.050 | 0.004 | 98.8 | 2.73 |
| 6.6 | 0.103 | 0.057 | 0.004 | 111 | 3.05 |
| 6.8 | 0.104 | 0.061 | 0.004 | 126 | 3.48 |
| 7.0 | 0.142 | 0.077 | 0.004 | 144 | 4.01 |
| 7.2 | 0.173 | 0.078 | 0.005 | 141 | 3.95 |
| 7.4 | 0.091 | 0.032 | 0.003 | 102 | 2.9 |
| 7.6 | 0.040 | 0.012 | 0.001 | 60.2 | 1.73 |
| 7.8 | 0.034 | 0.009 | 0.001 | 39.7 | 1.15 |
| 8.0 | 0.029 | 0.008 | 0.001 | 37.3 | 1.09 |
| 8.2 | 0.047 | 0.010 | 0.001 | 44.1 | 1.29 |
| 8.4 | 0.054 | 0.010 | 0.001 | 52.8 | 1.55 |
| 8.6 | 0.054 | 0.010 | 0.001 | 66.3 | 1.96 |
| 8.8 | 0.089 | 0.015 | 0.002 | 90.4 | 2.68 |
| 9.0 | 0.143 | 0.022 | 0.003 | 109 | 3.25 |
| 9.2 | 0.099 | 0.014 | 0.002 | 112 | 3.33 |
| 9.4 | 0.110 | 0.015 | 0.002 | 120 | 3.57 |
| 9.6 | 0.145 | 0.018 | 0.002 | 143 | 4.26 |
| 9.8 | 0.199 | 0.022 | 0.003 | 156 | 4.67 |
| 10.0 | 0.144 | 0.015 | 0.002 | 144 | 4.3 |
| 10.2 | 0.114 | 0.011 | 0.001 | 125 | 3.74 |
| 10.4 | 0.122 | 0.012 | 0.001 | 118 | 3.55 |
| 10.6 | 0.135 | 0.012 | 0.001 | 111 | 3.35 |
| 10.8 | 0.090 | 0.008 | 0.001 | 94.3 | 2.84 |
| 11.0 | 0.071 | 0.005 | 0.000 | 79.9 | 2.41 |
| 11.2 | 0.081 | 0.005 | 0.000 | 76.1 | 2.3 |
| 11.4 | 0.087 | 0.005 | 0.000 | 71.9 | 2.17 |
| 11.6 | 0.057 | 0.003 | 0.000 | 61.2 | 1.85 |
| 11.8 | 0.051 | 0.002 | 0.000 | 51.7 | 1.57 |
| 12.0 | 0.054 | 0.002 | 0.000 | 43.9 | 1.34 |
| 12.2 | 0.032 | 0.001 | 0.000 | 32.5 | 0.99 |
| 12.4 | 0.021 | 0.000 | 0.000 | 19.6 | 0.597 |
| 12.6 | 0.005 | 0.000 | 0.000 | 8.9 | 0.271 |

The peaks at 1.5 keV are below. A peak's place in LAK is the energy that has the same share of the electrons above it.

| Phase | Binding energy (eV) | In LAK (eV) | Height (b/eV per atom) | Made of |
| --- | --- | --- | --- | --- |
| Si | 2.3 ± <0.1 | 2.3 | 81.9 | Si p 80%, Si s 20% |
| Si | 3.1 ± 0.1 | 3.0 | 81.6 | Si p 70%, Si s 30% |
| Si | 4.1 ± 0.1 | 4.0 | 68.2 | Si p 56%, Si s 44% |
| Si | 5.5 ± <0.1 | 5.5 | 59.8 | Si s 84%, Si p 16% |
| Si | 7.1 ± <0.1 | 7.1 | 147 | Si s 88%, Si p 12% |
| Si | 9.8 ± <0.1 | 9.8 | 156 | Si s 97% |

### Cu2Sb, a competing phase

In r²SCAN, on a 9×9×6 mesh, the Fermi level is at 6.5531 eV. The settings and the last cycles are below, and then, as a sample of VASP's projections, those of the highest filled band at the first k-point. The atoms are 4 Cu, 2 Sb, in that order.

```
ENCUT = 500
ISMEAR = 0
SIGMA = 0.1
METAGGA = R2SCAN
LORBIT = 1
RWIGS = 1.32 1.39

       N       E                     dE             d eps       ncg     rms          rms(c)
DAV:  14    -0.947309637355E+02    0.51285E-04   -0.12428E-04  7468   0.216E-01    0.719E-02
DAV:  15    -0.947309610734E+02    0.26621E-05   -0.26192E-05  5708   0.809E-02
   1 F= -.94730961E+02 E0= -.94728039E+02  d E =-.584365E-02

band    36 # energy    5.55617230 # occ.  2.00000000
ion      s     py     pz     px    dxy    dyz    dz2    dxz  x2-y2  fy3x2   fxyz   fyz2    fz3   fxz2   fzx2    fx3    tot
    1  0.000  0.000  0.016  0.000  0.000  0.000  0.000  0.000  0.005  0.000  0.000  0.000  0.000  0.000  0.000  0.000  0.021
    2  0.000  0.000  0.016  0.000  0.000  0.000  0.000  0.000  0.005  0.000  0.000  0.000  0.000  0.000  0.000  0.000  0.021
    3  0.093  0.000  0.008  0.000  0.000  0.000  0.101  0.000  0.000  0.000  0.000  0.000  0.002  0.000  0.000  0.000  0.204
    4  0.093  0.000  0.008  0.000  0.000  0.000  0.101  0.000  0.000  0.000  0.000  0.000  0.002  0.000  0.000  0.000  0.204
    5  0.088  0.000  0.072  0.000  0.000  0.000  0.008  0.000  0.000  0.000  0.000  0.000  0.000  0.000  0.000  0.000  0.168
    6  0.088  0.000  0.072  0.000  0.000  0.000  0.008  0.000  0.000  0.000  0.000  0.000  0.000  0.000  0.000  0.000  0.168
tot    0.362  0.000  0.190  0.000  0.000  0.000  0.217  0.000  0.011  0.000  0.000  0.000  0.005  0.000  0.000  0.000  0.785
```

In LAK, on a 9×9×6 mesh, the Fermi level is at 6.9328 eV. The settings and the last cycles are below, and then, as a sample of VASP's projections, those of the highest filled band at the first k-point. The atoms are 4 Cu, 2 Sb, in that order.

```
ENCUT = 500
ISMEAR = 0
SIGMA = 0.1
METAGGA = LAK
LORBIT = 1
RWIGS = 1.32 1.39

       N       E                     dE             d eps       ncg     rms          rms(c)
DAV:  22     0.103282466076E+03   -0.99041E-05   -0.25604E-06  3300   0.645E-02    0.275E-03
DAV:  23     0.103282467095E+03    0.10185E-05   -0.19676E-06  3300   0.467E-02
   1 F= 0.10328247E+03 E0= 0.10328530E+03  d E =-.566539E-02

band    36 # energy    6.08992939 # occ.  2.00000000
ion      s     py     pz     px    dxy    dyz    dz2    dxz  x2-y2  fy3x2   fxyz   fyz2    fz3   fxz2   fzx2    fx3    tot
    1  0.000  0.000  0.015  0.000  0.000  0.000  0.000  0.000  0.004  0.000  0.000  0.000  0.000  0.000  0.000  0.000  0.020
    2  0.000  0.000  0.015  0.000  0.000  0.000  0.000  0.000  0.004  0.000  0.000  0.000  0.000  0.000  0.000  0.000  0.020
    3  0.092  0.000  0.008  0.000  0.000  0.000  0.097  0.000  0.000  0.000  0.000  0.000  0.002  0.000  0.000  0.000  0.199
    4  0.092  0.000  0.008  0.000  0.000  0.000  0.097  0.000  0.000  0.000  0.000  0.000  0.002  0.000  0.000  0.000  0.199
    5  0.088  0.000  0.075  0.000  0.000  0.000  0.008  0.000  0.000  0.000  0.000  0.000  0.000  0.000  0.000  0.000  0.171
    6  0.088  0.000  0.075  0.000  0.000  0.000  0.008  0.000  0.000  0.000  0.000  0.000  0.000  0.000  0.000  0.000  0.171
tot    0.360  0.000  0.196  0.000  0.000  0.000  0.210  0.000  0.009  0.000  0.000  0.000  0.005  0.000  0.000  0.000  0.780
```

The filled states of r²SCAN, per eV and atom, summed from VASP's projections with a Gaussian of standard deviation 0.15 eV, and the two spectra in barns per eV and atom, are below. Rows with next to no filled states are left out.

| Binding energy (eV) | Cu s | Cu p | Cu d | Sb s | Sb p | Sb d | At 1.5 keV | At 6 keV |
| --- | --- | --- | --- | --- | --- | --- | --- | --- |
| -0.4 | 0.000 | 0.000 | 0.001 | 0.000 | 0.000 | 0.000 | 8.28 | 0.209 |
| -0.2 | 0.001 | 0.002 | 0.007 | 0.001 | 0.004 | 0.000 | 31.4 | 0.782 |
| 0.0 | 0.003 | 0.010 | 0.030 | 0.002 | 0.019 | 0.001 | 82.3 | 2.02 |
| 0.2 | 0.007 | 0.030 | 0.087 | 0.006 | 0.055 | 0.003 | 151 | 3.67 |
| 0.4 | 0.010 | 0.041 | 0.120 | 0.009 | 0.072 | 0.004 | 201 | 4.84 |
| 0.6 | 0.011 | 0.034 | 0.115 | 0.010 | 0.061 | 0.003 | 223 | 5.27 |
| 0.8 | 0.013 | 0.038 | 0.139 | 0.011 | 0.064 | 0.004 | 243 | 5.51 |
| 1.0 | 0.015 | 0.040 | 0.162 | 0.011 | 0.063 | 0.004 | 276 | 5.96 |
| 1.2 | 0.021 | 0.048 | 0.228 | 0.016 | 0.075 | 0.005 | 313 | 6.43 |
| 1.4 | 0.019 | 0.042 | 0.232 | 0.014 | 0.067 | 0.004 | 343 | 6.55 |
| 1.6 | 0.019 | 0.039 | 0.283 | 0.012 | 0.062 | 0.004 | 386 | 6.64 |
| 1.8 | 0.025 | 0.043 | 0.399 | 0.015 | 0.066 | 0.004 | 459 | 6.98 |
| 2.0 | 0.024 | 0.038 | 0.487 | 0.016 | 0.059 | 0.003 | 564 | 7.29 |
| 2.2 | 0.022 | 0.032 | 0.671 | 0.016 | 0.049 | 0.003 | 769 | 7.77 |
| 2.4 | 0.021 | 0.026 | 1.040 | 0.014 | 0.037 | 0.004 | 1220 | 9.27 |
| 2.6 | 0.020 | 0.024 | 2.308 | 0.012 | 0.028 | 0.007 | 1930 | 12 |
| 2.8 | 0.014 | 0.024 | 3.628 | 0.009 | 0.024 | 0.012 | 2470 | 14.1 |
| 3.0 | 0.008 | 0.021 | 3.279 | 0.005 | 0.031 | 0.013 | 2410 | 13.7 |
| 3.2 | 0.006 | 0.021 | 1.934 | 0.003 | 0.038 | 0.008 | 1960 | 11.7 |
| 3.4 | 0.006 | 0.034 | 1.655 | 0.003 | 0.050 | 0.007 | 1700 | 10.9 |
| 3.6 | 0.008 | 0.055 | 2.057 | 0.005 | 0.055 | 0.006 | 1790 | 12 |
| 3.8 | 0.014 | 0.072 | 2.432 | 0.009 | 0.063 | 0.007 | 1930 | 13.4 |
| 4.0 | 0.021 | 0.068 | 2.205 | 0.010 | 0.076 | 0.008 | 1890 | 14 |
| 4.2 | 0.030 | 0.065 | 1.871 | 0.008 | 0.082 | 0.010 | 1700 | 13.9 |
| 4.4 | 0.032 | 0.064 | 1.537 | 0.006 | 0.105 | 0.010 | 1460 | 13.6 |
| 4.6 | 0.032 | 0.058 | 1.188 | 0.006 | 0.133 | 0.009 | 1210 | 13.3 |
| 4.8 | 0.043 | 0.054 | 0.939 | 0.007 | 0.141 | 0.008 | 956 | 12.2 |
| 5.0 | 0.047 | 0.043 | 0.550 | 0.007 | 0.106 | 0.006 | 683 | 10.3 |
| 5.2 | 0.044 | 0.033 | 0.275 | 0.007 | 0.076 | 0.004 | 450 | 8.17 |
| 5.4 | 0.043 | 0.029 | 0.167 | 0.007 | 0.067 | 0.003 | 306 | 6.69 |
| 5.6 | 0.039 | 0.023 | 0.124 | 0.009 | 0.057 | 0.002 | 229 | 5.7 |
| 5.8 | 0.031 | 0.015 | 0.095 | 0.009 | 0.043 | 0.001 | 187 | 5.1 |
| 6.0 | 0.034 | 0.014 | 0.075 | 0.009 | 0.042 | 0.001 | 183 | 5.51 |
| 6.2 | 0.057 | 0.020 | 0.081 | 0.015 | 0.057 | 0.002 | 221 | 7.33 |
| 6.4 | 0.103 | 0.032 | 0.108 | 0.023 | 0.093 | 0.003 | 270 | 9.46 |
| 6.6 | 0.115 | 0.034 | 0.095 | 0.021 | 0.098 | 0.003 | 272 | 9.91 |
| 6.8 | 0.087 | 0.022 | 0.052 | 0.014 | 0.067 | 0.002 | 220 | 8.35 |
| 7.0 | 0.068 | 0.015 | 0.028 | 0.010 | 0.049 | 0.001 | 154 | 6.1 |
| 7.2 | 0.043 | 0.009 | 0.014 | 0.005 | 0.030 | 0.001 | 97.6 | 4.03 |
| 7.4 | 0.027 | 0.005 | 0.006 | 0.002 | 0.018 | 0.000 | 57.1 | 2.42 |
| 7.6 | 0.016 | 0.002 | 0.003 | 0.001 | 0.010 | 0.000 | 30 | 1.29 |
| 7.8 | 0.003 | 0.000 | 0.001 | 0.000 | 0.002 | 0.000 | 12.3 | 0.536 |
| 9.8 | 0.000 | 0.001 | 0.001 | 0.007 | 0.000 | 0.000 | 40.6 | 2.44 |
| 10.0 | 0.002 | 0.007 | 0.010 | 0.072 | 0.001 | 0.000 | 115 | 6.96 |
| 10.2 | 0.007 | 0.020 | 0.025 | 0.206 | 0.002 | 0.000 | 211 | 12.8 |
| 10.4 | 0.015 | 0.027 | 0.026 | 0.256 | 0.004 | 0.000 | 272 | 16.5 |
| 10.6 | 0.021 | 0.027 | 0.019 | 0.244 | 0.004 | 0.000 | 273 | 16.7 |
| 10.8 | 0.022 | 0.021 | 0.012 | 0.185 | 0.004 | 0.000 | 234 | 14.4 |
| 11.0 | 0.024 | 0.015 | 0.007 | 0.141 | 0.004 | 0.000 | 189 | 11.6 |
| 11.2 | 0.025 | 0.012 | 0.005 | 0.120 | 0.003 | 0.000 | 152 | 9.4 |
| 11.4 | 0.021 | 0.008 | 0.003 | 0.086 | 0.003 | 0.000 | 122 | 7.59 |
| 11.6 | 0.021 | 0.006 | 0.002 | 0.074 | 0.002 | 0.000 | 102 | 6.36 |
| 11.8 | 0.021 | 0.005 | 0.001 | 0.067 | 0.002 | 0.000 | 88.9 | 5.59 |
| 12.0 | 0.020 | 0.004 | 0.001 | 0.061 | 0.002 | 0.000 | 76.8 | 4.86 |
| 12.2 | 0.015 | 0.002 | 0.000 | 0.043 | 0.001 | 0.000 | 64.2 | 4.08 |
| 12.4 | 0.017 | 0.002 | 0.000 | 0.042 | 0.001 | 0.000 | 53 | 3.38 |
| 12.6 | 0.013 | 0.001 | 0.000 | 0.030 | 0.000 | 0.000 | 40.7 | 2.61 |
| 12.8 | 0.009 | 0.000 | 0.000 | 0.019 | 0.000 | 0.000 | 26.6 | 1.7 |
| 13.0 | 0.004 | 0.000 | 0.000 | 0.008 | 0.000 | 0.000 | 13.5 | 0.868 |
| 29.4 | 0.000 | 0.000 | 0.000 | 0.000 | 0.000 | 0.001 | 991 | 13.7 |
| 29.6 | 0.000 | 0.000 | 0.000 | 0.000 | 0.000 | 0.136 | 5120 | 70.5 |
| 29.8 | 0.000 | 0.000 | 0.000 | 0.000 | 0.000 | 2.596 | 14300 | 197 |
| 30.0 | 0.001 | 0.001 | 0.001 | 0.000 | 0.000 | 8.496 | 21600 | 298 |
| 30.2 | 0.001 | 0.001 | 0.001 | 0.000 | 0.000 | 4.775 | 17700 | 244 |
| 30.4 | 0.000 | 0.000 | 0.000 | 0.000 | 0.000 | 0.461 | 7830 | 108 |
| 30.6 | 0.000 | 0.000 | 0.000 | 0.000 | 0.000 | 0.008 | 1880 | 25.8 |

The peaks at 1.5 keV are below. A peak's place in LAK is the energy that has the same share of the electrons above it.

| Phase | Binding energy (eV) | In LAK (eV) | Height (b/eV per atom) | Made of |
| --- | --- | --- | --- | --- |
| Cu2Sb | 2.9 ± <0.1 | 2.9 | 2520 | Cu d 96% |
| Cu2Sb | 3.9 ± <0.1 | 3.9 | 1930 | Cu d 91% |
| Cu2Sb | 10.5 ± 0.1 | 10.6 | 280 | Sb s 82% |
| Cu2Sb | 30.0 ± 0.3 | 30.3 | 21600 | Sb d 100% |

### GaSb, a competing phase

In r²SCAN, on a 8×8×8 mesh, the highest filled level is at 4.2015 eV. The settings and the last cycles are below, and then, as a sample of VASP's projections, those of the highest filled band at the first k-point. The atoms are 1 Ga, 1 Sb, in that order.

```
ENCUT = 500
ISMEAR = 0
SIGMA = 0.03
METAGGA = R2SCAN
LORBIT = 1
RWIGS = 1.22 1.39

       N       E                     dE             d eps       ncg     rms          rms(c)
DAV:  11    -0.376363731997E+02    0.23861E-05   -0.36601E-08  1248   0.238E-03    0.924E-03
DAV:  12    -0.376363712420E+02    0.19576E-05   -0.97787E-09  1040   0.214E-03
   1 F= -.37636371E+02 E0= -.37636371E+02  d E =-.827539E-24

band    14 # energy    4.20146330 # occ.  2.00000000
ion      s     py     pz     px    dxy    dyz    dz2    dxz  x2-y2  fy3x2   fxyz   fyz2    fz3   fxz2   fzx2    fx3    tot
    1  0.000  0.067  0.012  0.015  0.004  0.005  0.000  0.022  0.000  0.001  0.000  0.000  0.000  0.000  0.000  0.000  0.127
    2  0.000  0.318  0.058  0.069  0.001  0.002  0.000  0.008  0.000  0.000  0.000  0.000  0.000  0.000  0.000  0.000  0.457
tot    0.000  0.386  0.070  0.084  0.006  0.007  0.000  0.030  0.000  0.001  0.000  0.000  0.000  0.000  0.000  0.000  0.584
```

In LAK, on a 8×8×8 mesh, the highest filled level is at 4.5566 eV. The settings and the last cycles are below, and then, as a sample of VASP's projections, those of the highest filled band at the first k-point. The atoms are 1 Ga, 1 Sb, in that order.

```
ENCUT = 500
ISMEAR = 0
SIGMA = 0.03
METAGGA = LAK
LORBIT = 1
RWIGS = 1.22 1.39

       N       E                     dE             d eps       ncg     rms          rms(c)
DAV:   9     0.417042586040E+02    0.46198E-05   -0.10311E-05  2096   0.182E-02    0.297E-03
DAV:  10     0.417042586542E+02    0.50230E-07   -0.60264E-07  1680   0.890E-03
   1 F= 0.41704259E+02 E0= 0.41704259E+02  d E =-.168636E-24

band    14 # energy    4.55655453 # occ.  2.00000000
ion      s     py     pz     px    dxy    dyz    dz2    dxz  x2-y2  fy3x2   fxyz   fyz2    fz3   fxz2   fzx2    fx3    tot
    1  0.000  0.034  0.027  0.041  0.008  0.013  0.000  0.011  0.000  0.000  0.000  0.000  0.000  0.000  0.000  0.000  0.135
    2  0.000  0.144  0.114  0.171  0.003  0.005  0.000  0.004  0.000  0.000  0.000  0.000  0.000  0.000  0.000  0.000  0.442
tot    0.000  0.179  0.141  0.211  0.012  0.018  0.000  0.015  0.000  0.000  0.000  0.000  0.000  0.000  0.000  0.000  0.577
```

The filled states of r²SCAN, per eV and atom, summed from VASP's projections with a Gaussian of standard deviation 0.15 eV, and the two spectra in barns per eV and atom, are below. Rows with next to no filled states are left out.

| Binding energy (eV) | Ga s | Ga p | Ga d | Sb s | Sb p | Sb d | At 1.5 keV | At 6 keV |
| --- | --- | --- | --- | --- | --- | --- | --- | --- |
| -0.2 | 0.000 | 0.001 | 0.000 | 0.000 | 0.003 | 0.000 | 12.8 | 0.47 |
| 0.0 | 0.000 | 0.004 | 0.001 | 0.000 | 0.017 | 0.000 | 34.7 | 1.27 |
| 0.2 | 0.000 | 0.014 | 0.003 | 0.000 | 0.054 | 0.001 | 62.4 | 2.28 |
| 0.4 | 0.000 | 0.014 | 0.003 | 0.000 | 0.053 | 0.001 | 85.7 | 3.12 |
| 0.6 | 0.000 | 0.022 | 0.004 | 0.000 | 0.068 | 0.002 | 113 | 4.11 |
| 0.8 | 0.000 | 0.034 | 0.005 | 0.000 | 0.105 | 0.003 | 152 | 5.55 |
| 1.0 | 0.001 | 0.036 | 0.005 | 0.001 | 0.104 | 0.003 | 214 | 7.83 |
| 1.2 | 0.004 | 0.082 | 0.010 | 0.003 | 0.225 | 0.006 | 291 | 10.7 |
| 1.4 | 0.003 | 0.087 | 0.010 | 0.002 | 0.234 | 0.006 | 332 | 12.2 |
| 1.6 | 0.003 | 0.072 | 0.007 | 0.002 | 0.188 | 0.005 | 344 | 12.8 |
| 1.8 | 0.012 | 0.094 | 0.009 | 0.010 | 0.240 | 0.006 | 370 | 14 |
| 2.0 | 0.019 | 0.095 | 0.008 | 0.015 | 0.241 | 0.006 | 399 | 15.2 |
| 2.2 | 0.016 | 0.100 | 0.008 | 0.011 | 0.248 | 0.006 | 415 | 15.8 |
| 2.4 | 0.012 | 0.121 | 0.008 | 0.007 | 0.290 | 0.007 | 403 | 15.2 |
| 2.6 | 0.004 | 0.097 | 0.005 | 0.002 | 0.227 | 0.005 | 343 | 12.9 |
| 2.8 | 0.004 | 0.053 | 0.003 | 0.002 | 0.122 | 0.002 | 293 | 11.2 |
| 3.0 | 0.018 | 0.084 | 0.005 | 0.012 | 0.202 | 0.004 | 304 | 11.8 |
| 3.2 | 0.022 | 0.089 | 0.006 | 0.016 | 0.215 | 0.005 | 310 | 12.2 |
| 3.4 | 0.016 | 0.053 | 0.004 | 0.011 | 0.131 | 0.003 | 280 | 11.2 |
| 3.6 | 0.027 | 0.067 | 0.005 | 0.021 | 0.169 | 0.003 | 241 | 9.78 |
| 3.8 | 0.015 | 0.040 | 0.003 | 0.012 | 0.099 | 0.002 | 173 | 7.15 |
| 4.0 | 0.012 | 0.009 | 0.001 | 0.009 | 0.025 | 0.001 | 95.5 | 4.09 |
| 4.2 | 0.012 | 0.003 | 0.001 | 0.009 | 0.011 | 0.001 | 52.1 | 2.42 |
| 4.4 | 0.007 | 0.001 | 0.000 | 0.005 | 0.005 | 0.000 | 51.5 | 2.54 |
| 4.6 | 0.031 | 0.006 | 0.002 | 0.021 | 0.024 | 0.001 | 78.8 | 3.93 |
| 4.8 | 0.045 | 0.010 | 0.002 | 0.031 | 0.036 | 0.002 | 95.8 | 4.79 |
| 5.0 | 0.020 | 0.004 | 0.001 | 0.013 | 0.016 | 0.001 | 93.6 | 4.69 |
| 5.2 | 0.038 | 0.006 | 0.002 | 0.023 | 0.026 | 0.001 | 102 | 5.12 |
| 5.4 | 0.052 | 0.009 | 0.002 | 0.031 | 0.037 | 0.002 | 114 | 5.75 |
| 5.6 | 0.032 | 0.005 | 0.001 | 0.017 | 0.022 | 0.001 | 127 | 6.41 |
| 5.8 | 0.066 | 0.010 | 0.002 | 0.030 | 0.042 | 0.002 | 166 | 8.37 |
| 6.0 | 0.102 | 0.013 | 0.003 | 0.043 | 0.061 | 0.003 | 220 | 11.1 |
| 6.2 | 0.111 | 0.013 | 0.002 | 0.040 | 0.065 | 0.004 | 274 | 13.8 |
| 6.4 | 0.165 | 0.016 | 0.002 | 0.044 | 0.092 | 0.005 | 331 | 16.6 |
| 6.6 | 0.221 | 0.015 | 0.002 | 0.042 | 0.110 | 0.007 | 350 | 17.5 |
| 6.8 | 0.184 | 0.006 | 0.002 | 0.022 | 0.080 | 0.006 | 283 | 14.2 |
| 7.0 | 0.082 | 0.001 | 0.000 | 0.004 | 0.033 | 0.003 | 163 | 8.15 |
| 7.2 | 0.017 | 0.000 | 0.000 | 0.000 | 0.007 | 0.001 | 64.5 | 3.21 |
| 7.4 | 0.001 | 0.000 | 0.000 | 0.000 | 0.000 | 0.000 | 16.8 | 0.837 |
| 9.0 | 0.000 | 0.001 | 0.000 | 0.009 | 0.000 | 0.000 | 47.3 | 2.96 |
| 9.2 | 0.002 | 0.006 | 0.003 | 0.085 | 0.000 | 0.000 | 137 | 8.6 |
| 9.4 | 0.011 | 0.016 | 0.010 | 0.257 | 0.002 | 0.000 | 257 | 16.1 |
| 9.6 | 0.023 | 0.019 | 0.013 | 0.316 | 0.003 | 0.001 | 341 | 21.3 |
| 9.8 | 0.036 | 0.016 | 0.012 | 0.303 | 0.004 | 0.001 | 370 | 23 |
| 10.0 | 0.044 | 0.014 | 0.011 | 0.284 | 0.005 | 0.001 | 369 | 23 |
| 10.2 | 0.056 | 0.012 | 0.011 | 0.296 | 0.006 | 0.001 | 346 | 21.5 |
| 10.4 | 0.045 | 0.008 | 0.007 | 0.216 | 0.005 | 0.001 | 289 | 18 |
| 10.6 | 0.035 | 0.005 | 0.004 | 0.144 | 0.003 | 0.000 | 230 | 14.4 |
| 10.8 | 0.040 | 0.004 | 0.004 | 0.150 | 0.003 | 0.000 | 193 | 12.1 |
| 11.0 | 0.034 | 0.003 | 0.003 | 0.120 | 0.003 | 0.000 | 160 | 10.1 |
| 11.2 | 0.024 | 0.001 | 0.001 | 0.077 | 0.001 | 0.000 | 128 | 8.11 |
| 11.4 | 0.028 | 0.001 | 0.001 | 0.087 | 0.001 | 0.000 | 104 | 6.64 |
| 11.6 | 0.018 | 0.001 | 0.001 | 0.054 | 0.001 | 0.000 | 77.9 | 4.99 |
| 11.8 | 0.012 | 0.000 | 0.000 | 0.035 | 0.000 | 0.000 | 48.4 | 3.12 |
| 12.0 | 0.004 | 0.000 | 0.000 | 0.012 | 0.000 | 0.000 | 23.4 | 1.51 |
| 12.2 | 0.000 | 0.000 | 0.000 | 0.001 | 0.000 | 0.000 | 7.79 | 0.505 |
| 14.8 | 0.000 | 0.000 | 0.015 | 0.000 | 0.000 | 0.000 | 988 | 5.06 |
| 15.0 | 0.000 | 0.000 | 0.767 | 0.000 | 0.001 | 0.000 | 4030 | 20.7 |
| 15.2 | 0.000 | 0.000 | 7.176 | 0.008 | 0.006 | 0.004 | 8950 | 46 |
| 15.4 | 0.000 | 0.001 | 12.268 | 0.024 | 0.011 | 0.006 | 10900 | 56 |
| 15.6 | 0.000 | 0.000 | 3.906 | 0.012 | 0.004 | 0.002 | 7200 | 37.3 |
| 15.8 | 0.000 | 0.000 | 0.234 | 0.001 | 0.000 | 0.000 | 2610 | 13.6 |
| 16.0 | 0.000 | 0.000 | 0.003 | 0.000 | 0.000 | 0.000 | 518 | 2.7 |
| 29.0 | 0.000 | 0.000 | 0.000 | 0.000 | 0.000 | 0.071 | 5340 | 73.5 |
| 29.2 | 0.000 | 0.000 | 0.000 | 0.000 | 0.000 | 2.154 | 17500 | 241 |
| 29.4 | 0.001 | 0.001 | 0.001 | 0.000 | 0.000 | 11.126 | 30900 | 426 |
| 29.6 | 0.001 | 0.001 | 0.001 | 0.000 | 0.000 | 9.831 | 29600 | 408 |
| 29.8 | 0.000 | 0.000 | 0.000 | 0.000 | 0.000 | 1.485 | 15400 | 212 |
| 30.0 | 0.000 | 0.000 | 0.000 | 0.000 | 0.000 | 0.038 | 4300 | 59.3 |

The peaks at 1.5 keV are below. A peak's place in LAK is the energy that has the same share of the electrons above it.

| Phase | Binding energy (eV) | In LAK (eV) | Height (b/eV per atom) | Made of |
| --- | --- | --- | --- | --- |
| GaSb | 2.2 ± <0.1 | 2.2 | 415 | Sb p 63%, Ga p 22% |
| GaSb | 6.6 ± <0.1 | 6.6 | 350 | Ga s 53%, Sb p 27%, Sb s 10% |
| GaSb | 9.9 ± <0.1 | 9.9 | 372 | Sb s 79%, Ga s 11% |
| GaSb | 15.4 ± <0.1 | 15.4 | 10900 | Ga d 100% |
| GaSb | 29.5 ± 0.4 | 29.9 | 32700 | Sb d 100% |

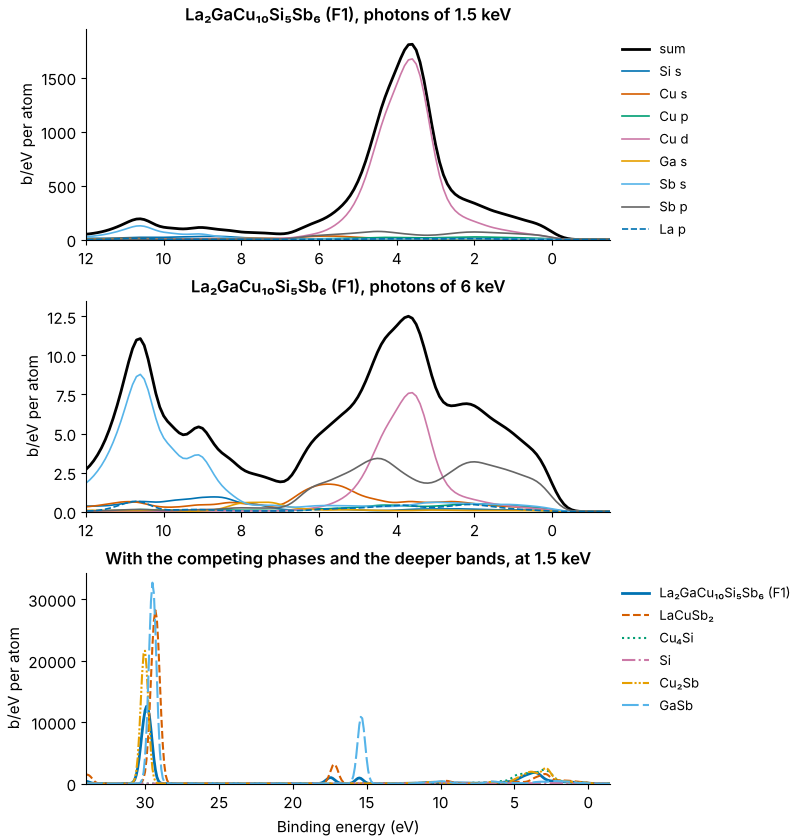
The valence photoemission of La2GaCu10Si5Sb6 (F1) in r²SCAN without spin–orbit coupling, by orbital at two photon energies, and beside its competing phases. Each crystal's energies are counted from its own valence top, or Fermi level if it has no gap, and lines are drawn 0.6 eV wide. The first two panels are scaled to the upper band, so a deeper peak may run off them.

Each is the whole time from the start to the converged result. Like runs can differ several times over from one machine to another.

```
```

## Surface energies, cleavage and equilibrium shape of La₂GaCu₁₀Si₅Sb₆, polymorph F1

### Set-up

The slabs are cut from polymorph F1, in its state F1-1, as DFT relaxed it. Miller indices refer to the conventional Cm cell with a = 11.557, b = 4.134 and c = 18.355 Å, α = 90.0°, β = 94.6° and γ = 90.0°.

A face's energy γ is what it costs to make a unit of its area, found from a slab with two faces: γ = (E_slab − N e_crystal)/2A, where the slab has N atoms and A is the area of one side. It sets which faces a crystal shows, where it cleaves, and how much small particles or thin films pay for their surface.

The many faces and cuts are ranked first in PET-MAD, an open machine-learned potential trained on r²SCAN, with the D3 dispersion correction added. The faces tried are the lattice's densest planes and those whose planes of atoms lie furthest apart. Each is cut between every two planes of atoms, through a plane whose atoms can be shared between the two sides, and along the path that breaks the weakest bonds, which needn't be flat. Every slab has the crystal's own composition. The lowest cuts are relaxed with their middle held, first in their own symmetry and then after a random shake of 0.1 Å.

### The ranking in PET-MAD

| Face | Spacing of lattice planes (Å) | Widest empty space between planes of atoms (Å) | Faces of its kind, with their opposites |
| --- | --- | --- | --- |
| (001) | 18.30 | 1.52 | 2 |
| (100) | 5.76 | 0.69 | 2 |
| (2 0 −1) | 5.63 | 0.71 | 2 |
| (201) | 5.37 | 0.64 | 2 |
| (1 0 −1) | 5.06 | 0.78 | 2 |
| (101) | 4.71 | 0.61 | 2 |
| (2 0 −3) | 4.37 | 0.85 | 2 |
| (203) | 4.03 | 0.89 | 2 |
| (110) | 3.89 | 0.34 | 4 |
| (1 1 −1) | 3.83 | 0.55 | 4 |
| (010) | 2.07 | 2.07 | 2 |
| (4 0 −3) | 2.69 | 0.87 | 2 |

For the cuts that were relaxed the program returned the following, with energies in J/m². Each relaxation has at most 90 steps, and a shake is kept only if it gains over 0.02 J/m² and 4%. A result is rejected if an atom moves over 3 Å, atoms come too close, the slab swells by 2.4 Å or its surface energy falls below −0.03 J/m², which may also drop a real reconstruction. Broken bonds are counted for one surface cell, whose area is given. A bond's cutoff is put in the widest gap among that pair's distances in the crystal, between 1.15 and 1.4 times the shortest, which gives 3.16 Å for Cu–Cu, 3.03 Å for Cu–Ga, 3.93 Å for Cu–La, 3.24 Å for Cu–Sb, 4.12 Å for Ga–La, 3.40 Å for Ga–Sb, 5.27 Å for La–La, 4.34 Å for La–Sb, 4.01 Å for Sb–Sb, 2.93 Å for Cu–Si, 4.37 Å for La–Si, 3.26 Å for Sb–Si and 3.10 Å for Si–Si.

| Face | Atoms | Area (Å²) | Like sides | Broken bonds | Largest move (Å) | As cut | Relaxed | Shaken |
| --- | --- | --- | --- | --- | --- | --- | --- | --- |
| (100) | 72 | 75.9 | no | 8 Sb–Sb, 1 Ga–Sb, 4 Cu–Sb, 4 La–Sb, 4 Cu–Si, 6 Cu–Cu, 5 Cu–La, 1 La–Si | 0.61 | 1.146 | 0.957 | 0.957 |
| (001) | 24 | 23.9 | no | 2 Cu–Sb, 1 La–Sb, 3 Sb–Sb, 1 Ga–Sb, 1 Cu–Cu, 1 Cu–Ga, 2 Ga–La | 0.48 | 1.120 | 0.981 | 0.980 |
| (100) | 144 | 151.8 | no | 13 Sb–Sb, 4 Ga–Sb, 10 Cu–Sb, 9 La–Sb, 8 Cu–Si, 12 Cu–Cu, 10 Cu–La, 2 La–Si | 1.49 | 1.264 | 1.010 | 1.010 |
| (100) | 144 | 151.8 | no | 9 La–Sb, 12 Cu–Sb, 13 Sb–Sb, 2 Ga–Sb, 8 Cu–Si, 12 Cu–Cu, 10 Cu–La, 2 La–Si | 2.60 | 1.316 | 1.013 | 1.013 |
| (201) | 72 | 81.4 | no | 4 Cu–Cu, 4 Cu–Sb, 4 Cu–La, 1 Cu–Ga, 6 Cu–Si, 2 La–Si, 1 Sb–Si, 4 La–Sb, 5 Sb–Sb, 1 La–La | 2.77 | 1.381 | 1.128 | 1.016 |
| (2 0 −1) | 72 | 77.7 | no | 4 La–Sb, 6 Cu–Sb, 8 Sb–Sb, 5 Cu–La, 1 La–Si, 2 Si–Si, 1 Ga–Sb | 0.55 | 1.151 | 1.028 | 1.028 |
| (201) | 144 | 162.7 | no | 7 Cu–Sb, 8 Cu–Cu, 3 Cu–Ga, 8 Cu–La, 12 Cu–Si, 4 La–Si, 2 Sb–Si, 8 La–Sb, 10 Sb–Sb, 2 La–La | 2.64 | 1.380 | 1.030 | 1.030 |
| (001) | 24 | 23.9 | no | 4 Sb–Sb, 5 Cu–Sb, 1 Cu–Cu, 1 Cu–Ga | 0.54 | 1.218 | 1.045 | 1.045 |
| (001) | 48 | 47.8 | no | 3 Cu–Ga, 3 Ga–Sb, 2 Ga–La, 4 Cu–Sb, 2 La–Sb, 6 Sb–Sb, 2 Cu–Cu | 0.63 | 1.218 | 1.061 | 1.061 |
| (2 0 −1) | 144 | 155.4 | no | 1 Sb–Si, 11 La–Sb, 9 Cu–Sb, 14 Sb–Sb, 10 Cu–La, 2 La–Si, 4 Si–Si, 2 Ga–Sb | 0.57 | 1.209 | 1.065 | 1.065 |
| (201) | 144 | 162.7 | no | 7 Cu–Sb, 8 Cu–Cu, 3 Cu–Ga, 8 Cu–La, 12 Cu–Si, 4 La–Si, 2 Sb–Si, 8 La–Sb, 10 Sb–Sb, 2 La–La | 2.77 | 1.380 | 1.125 | 1.069 |
| (2 0 −1) | 144 | 155.4 | no | 16 Cu–Sb, 16 Sb–Sb, 8 La–Sb, 10 Cu–La, 2 La–Si, 4 Si–Si, 2 Ga–Sb | 0.83 | 1.231 | 1.080 | 1.080 |
| (2 0 −1) | 144 | 155.4 | no | 1 Sb–Si, 11 La–Sb, 9 Cu–Sb, 14 Sb–Sb, 10 Cu–La, 2 La–Si, 4 Si–Si, 2 Ga–Sb | 0.57 | 1.231 | 1.089 | 1.088 |
| (001) | 24 | 23.9 | no | 3 Cu–Sb, 2 La–Sb, 3 Sb–Sb, 1 Cu–La | 0.46 | 1.222 | 1.089 | 1.089 |
| (1 0 −1) | 72 | 86.3 | no | 6 La–Sb, 7 Cu–La, 1 La–La, 3 La–Si, 1 Sb–Si, 8 Sb–Sb, 1 Ga–Sb, 4 Cu–Sb, 2 Si–Si | 0.80 | 1.300 | 1.103 | 1.103 |
| (100) | 72 | 75.9 | no | 4 Cu–Sb, 4 La–Sb, 3 Sb–Sb, 4 Cu–La, 1 La–La, 2 La–Si, 1 Sb–Si, 1 Cu–Cu, 2 Cu–Ga, 2 Si–Si | 0.61 | 1.294 | 1.104 | 1.104 |
| (201) | 72 | 81.4 | no | 3 Cu–Sb, 4 Cu–Cu, 2 Cu–Ga, 4 Cu–La, 6 Cu–Si, 2 La–Si, 1 Sb–Si, 4 La–Sb, 5 Sb–Sb, 1 La–La | 0.88 | 1.378 | 1.123 | 1.123 |
| (4 0 −3) | 96 | 162.5 | no | 4 Si–Si, 7 La–Sb, 17 Cu–Sb, 13 Sb–Sb, 1 Cu–Cu, 10 Cu–La, 2 La–Si, 2 Cu–Ga, 1 Ga–Sb | 0.59 | 1.225 | 1.124 | 1.124 |
| (1 0 −1) | 72 | 86.3 | no | 8 Sb–Sb, 1 Ga–Sb, 4 Cu–Sb, 4 La–Sb, 2 Ga–La, 6 Cu–La, 4 Cu–Si, 2 Si–Si, 1 La–Si | 1.21 | 1.380 | 1.140 | 1.140 |
| (2 0 −1) | 72 | 77.7 | no | 3 Cu–Sb, 7 La–Sb, 6 Sb–Sb, 5 Cu–La, 1 La–Si, 2 Si–Si, 1 Ga–Sb, 1 Sb–Si | 0.58 | 1.312 | 1.148 | 1.148 |
| (1 0 −1) | 72 | 86.3 | no | 2 Si–Si, 1 Cu–Cu, 11 Cu–Sb, 3 La–Sb, 5 Sb–Sb, 2 Cu–Ga, 5 Cu–La, 1 La–Si | 0.68 | 1.274 | 1.148 | 1.148 |
| (101) | 72 | 92.9 | no | 7 Cu–Sb, 4 Cu–Cu, 4 Cu–Si, 5 Cu–La, 1 Cu–Ga, 3 Si–Si, 5 La–Sb, 6 Sb–Sb, 2 La–Si, 1 Sb–Si, 1 La–La | 2.06 | 1.461 | 1.157 | 1.157 |
| (4 0 −3) | 96 | 162.5 | no | 13 La–Sb, 12 Cu–La, 1 La–La, 4 La–Si, 4 Si–Si, 2 Sb–Si, 14 Sb–Sb, 2 Ga–Sb, 7 Cu–Sb | 0.80 | 1.318 | 1.180 | 1.180 |
| (4 0 −3) | 192 | 325.0 | no | 22 Cu–La, 20 La–Sb, 4 La–La, 7 La–Si, 2 Ga–La, 14 Cu–Si, 8 Cu–Cu, 30 Cu–Sb, 4 Cu–Ga, 4 Si–Si, 2 Sb–Si, 20 Sb–Sb, 2 Ga–Sb | 2.55 | 1.452 | 1.182 | 1.182 |
| (4 0 −3) | 192 | 325.0 | no | 22 Cu–La, 20 La–Sb, 6 La–La, 7 La–Si, 2 Ga–La, 14 Cu–Si, 8 Cu–Cu, 30 Cu–Sb, 4 Cu–Ga, 4 Si–Si, 2 Sb–Si, 20 Sb–Sb, 2 Ga–Sb | 2.53 | 1.455 | 1.188 | 1.188 |
| (1 0 −1) | 72 | 86.3 | no | 1 Cu–Si, 2 Si–Si, 2 Cu–Cu, 9 Cu–Sb, 6 Cu–La, 3 Cu–Ga, 3 La–Sb, 5 Sb–Sb, 1 La–Si | 0.66 | 1.373 | 1.195 | 1.195 |
| (2 0 −3) | 72 | 100.1 | no | 2 Si–Si, 11 Cu–Sb, 6 La–Sb, 2 Sb–Sb, 1 Cu–Cu, 2 Cu–Ga, 7 Cu–La, 1 La–La, 3 La–Si, 1 Sb–Si | 1.17 | 1.422 | 1.210 | 1.210 |
| (101) | 144 | 185.8 | no | 15 Cu–Sb, 9 La–Sb, 11 Sb–Sb, 1 Ga–Sb, 6 Cu–Si, 4 La–Si, 2 Sb–Si, 4 Si–Si, 16 Cu–Cu, 6 Cu–La, 2 La–La | 2.41 | 1.489 | 1.222 | 1.222 |
| (1 0 −1) | 144 | 172.7 | no | 4 Cu–Cu, 4 Cu–Si, 12 Cu–La, 16 Cu–Sb, 4 Si–Si, 6 Cu–Ga, 6 La–Sb, 10 Sb–Sb, 2 La–Si | 0.66 | 1.400 | 1.224 | 1.224 |
| (2 0 −3) | 144 | 200.1 | no | 13 Cu–La, 14 La–Sb, 3 La–La, 4 La–Si, 4 Si–Si, 22 Cu–Sb, 4 Sb–Sb, 2 Cu–Cu, 4 Cu–Ga, 2 Sb–Si | 0.69 | 1.421 | 1.225 | 1.216 |
| (1 1 −1) | 72 | 114.2 | no | 7 La–Sb, 6 Cu–La, 3 La–La, 1 Ga–La, 3 La–Si, 6 Cu–Cu, 5 Cu–Si, 10 Cu–Sb, 3 Si–Si, 6 Sb–Sb, 1 Ga–Sb | 0.93 | 1.517 | 1.241 | 1.241 |
| (010) | 120 | 211.4 | yes | 10 Cu–Si, 12 Cu–Cu, 16 Cu–Sb, 4 Si–Si, 4 La–Si, 6 Cu–La, 2 Ga–Sb, 2 Ga–La, 10 La–Sb, 8 Sb–Sb, 4 La–La | 0.55 | 1.385 | 1.241 | 1.241 |
| (1 1 −1) | 72 | 114.2 | no | 5 Cu–Si, 3 Si–Si, 10 Cu–Sb, 6 Cu–Cu, 7 Sb–Sb, 5 La–Sb, 2 La–Si, 1 Sb–Si, 2 Ga–Sb, 1 Ga–La, 3 Cu–La, 2 La–La | 0.80 | 1.457 | 1.242 | 1.242 |
| (203) | 72 | 108.5 | no | 7 Cu–Si, 6 Cu–Cu, 5 Cu–Sb, 9 La–Sb, 5 Sb–Sb, 2 La–Si, 1 Sb–Si, 1 Cu–Ga, 3 Ga–Sb, 4 Cu–La, 1 La–La | 2.88 | 1.504 | 1.246 | 1.246 |
| (4 0 −3) | 96 | 162.5 | no | 8 La–Sb, 12 Cu–Sb, 16 Sb–Sb, 4 Cu–Si, 8 Si–Si, 10 Cu–La, 2 La–Si, 2 Ga–Sb | 0.69 | 1.343 | 1.258 | 1.221 |
| (203) | 144 | 217.0 | no | 16 Cu–Si, 9 Cu–Cu, 13 Cu–Sb, 16 La–Sb, 9 Sb–Sb, 4 La–Si, 2 Sb–Si, 2 Cu–Ga, 6 Ga–Sb, 8 Cu–La, 2 La–La | 2.89 | 1.516 | 1.260 | 1.260 |
| (1 1 −1) | 72 | 114.2 | no | 6 Cu–Cu, 5 Cu–Si, 5 Cu–La, 10 Cu–Sb, 3 Si–Si, 7 La–Sb, 5 Sb–Sb, 1 Ga–Sb, 2 La–Si, 1 Ga–La, 2 La–La | 1.20 | 1.551 | 1.260 | 1.260 |
| (1 1 −1) | 144 | 228.4 | no | 21 Cu–Sb, 11 La–Sb, 13 Sb–Sb, 3 Ga–Sb, 14 Cu–Si, 12 Cu–Cu, 4 Si–Si, 4 La–Si, 2 Sb–Si, 2 Ga–La, 6 Cu–La, 4 La–La | 1.77 | 1.473 | 1.261 | 1.261 |
| (1 1 −1) | 72 | 114.2 | no | 5 La–Sb, 10 Cu–Sb, 5 Sb–Sb, 5 Cu–Si, 2 La–Si, 1 Sb–Si, 2 Ga–Sb, 1 Ga–La, 6 Cu–Cu, 3 Cu–La, 3 Si–Si, 2 La–La | 0.94 | 1.472 | 1.261 | 1.261 |
| (101) | 144 | 185.8 | no | 15 Cu–Sb, 9 La–Sb, 11 Sb–Sb, 1 Ga–Sb, 6 Cu–Si, 4 La–Si, 2 Sb–Si, 4 Si–Si, 16 Cu–Cu, 6 Cu–La, 2 La–La | 2.41 | 1.496 | 1.326 | 1.265 |
| (203) | 72 | 108.5 | no | 9 Cu–Si, 2 La–Si, 1 Sb–Si, 8 Cu–Sb, 4 Sb–Sb, 3 Cu–Cu, 1 Cu–Ga, 3 Ga–Sb, 4 Cu–La, 7 La–Sb, 1 La–La | 2.92 | 1.529 | 1.268 | 1.268 |
| (203) | 144 | 217.0 | no | 16 Cu–Si, 9 Cu–Cu, 13 Cu–Sb, 16 La–Sb, 9 Sb–Sb, 4 La–Si, 2 Sb–Si, 2 Cu–Ga, 6 Ga–Sb, 8 Cu–La, 2 La–La | 2.90 | 1.507 | 1.269 | 1.269 |
| (110) | 72 | 112.3 | no | 5 Cu–La, 7 La–Sb, 3 La–La, 2 La–Si, 9 Cu–Sb, 5 Sb–Sb, 6 Cu–Cu, 5 Cu–Si, 3 Si–Si, 1 Ga–Sb, 1 Ga–La | 1.00 | 1.543 | 1.269 | 1.269 |
| (1 1 −1) | 72 | 114.2 | no | 10 Cu–Sb, 7 Sb–Sb, 2 Si–Si, 7 Cu–Si, 5 La–Sb, 2 La–Si, 1 Sb–Si, 2 Ga–Sb, 1 Ga–La, 6 Cu–Cu, 3 Cu–La, 2 La–La | 1.61 | 1.470 | 1.274 | 1.274 |
| (110) | 144 | 224.6 | no | 14 Cu–Si, 15 Cu–Cu, 17 Cu–Sb, 4 Ga–Sb, 2 Ga–La, 4 Si–Si, 10 La–Sb, 8 Sb–Sb, 4 La–Si, 2 Sb–Si, 6 Cu–La, 4 La–La | 2.37 | 1.484 | 1.277 | 1.277 |
| (110) | 144 | 224.6 | no | 14 Cu–Si, 15 Cu–Cu, 17 Cu–Sb, 4 Ga–Sb, 2 Ga–La, 4 Si–Si, 10 La–Sb, 8 Sb–Sb, 4 La–Si, 2 Sb–Si, 6 Cu–La, 4 La–La | 2.39 | 1.484 | 1.278 | 1.278 |
| (2 0 −3) | 72 | 100.1 | no | 11 La–Sb, 8 Cu–La, 1 La–La, 3 La–Si, 1 Sb–Si, 5 Cu–Sb, 1 Ga–Sb, 10 Sb–Sb, 2 Si–Si | 0.71 | 1.475 | 1.286 | 1.286 |
| (001) | 24 | 23.9 | no | 5 La–Sb, 1 Cu–Sb, 2 Sb–Sb, 1 Cu–La | 0.45 | 1.515 | 1.292 | 1.292 |
| (101) | 72 | 92.9 | no | 6 Sb–Sb, 1 Ga–Sb, 6 Cu–Sb, 5 La–Sb, 3 Cu–Si, 2 La–Si, 1 Sb–Si, 2 Si–Si, 8 Cu–Cu, 3 Cu–La, 1 La–La | 0.98 | 1.461 | 1.300 | 1.300 |
| (110) | 72 | 112.3 | no | 7 Cu–Si, 8 Cu–Cu, 8 Cu–Sb, 2 Ga–Sb, 1 Ga–La, 2 Si–Si, 5 La–Sb, 4 Sb–Sb, 2 La–Si, 1 Sb–Si, 3 Cu–La, 2 La–La | 0.95 | 1.470 | 1.313 | 1.313 |
| (110) | 72 | 112.3 | no | 7 La–Sb, 6 Cu–La, 2 La–La, 1 Ga–La, 3 La–Si, 9 Cu–Sb, 5 Sb–Sb, 6 Cu–Cu, 5 Cu–Si, 3 Si–Si, 1 Ga–Sb | 0.80 | 1.577 | 1.320 | 1.320 |
| (110) | 144 | 224.6 | no | 1 Sb–Si, 11 La–Sb, 17 Cu–Sb, 8 Sb–Sb, 14 Cu–Si, 16 Cu–Cu, 4 Ga–Sb, 2 Ga–La, 4 Si–Si, 4 La–Si, 6 Cu–La, 4 La–La | 0.64 | 1.495 | 1.336 | 1.336 |
| (100) | 72 | 75.9 | no | 4 Cu–Sb, 10 La–Sb, 8 Sb–Sb, 2 Si–Si, 6 Cu–La, 1 Ga–Sb, 1 La–Si, 1 Sb–Si | 0.70 | 1.609 | 1.397 | 1.397 |

A face's best cut is its lowest, though a tie within 5% goes to one with like sides, and then to the one with fewest atoms.

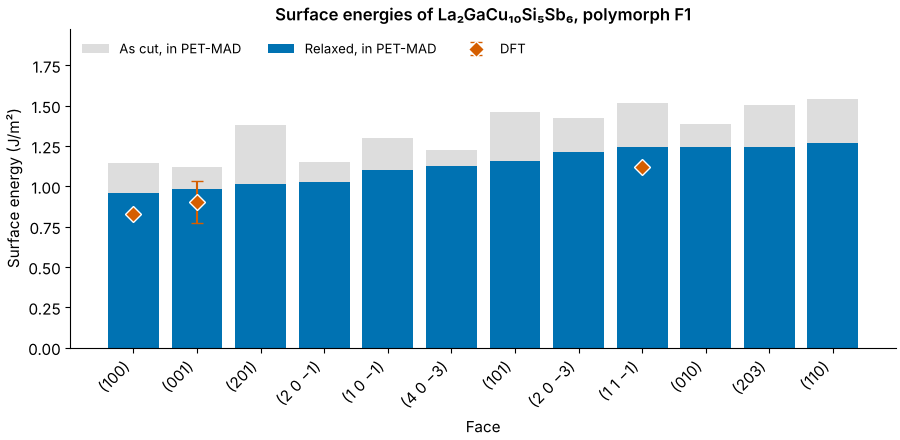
The energy of each face's best cut, before and after relaxing in PET-MAD, and in DFT for the faces that were run there, with their numerical errors where those are larger than the markers.

### The equilibrium shape

By Wulff's construction, the shape of least surface energy for its volume has each face at a distance from the centre in proportion to its γ. A face whose plane lies outside the others' doesn't appear. Where a slab's sides differ, both get their mean energy.

| Face | γ (J/m²) | Share of the area |
| --- | --- | --- |
| (100) | 0.957 | 13% |
| (001) | 0.981 | 29% |
| (201) | 1.016 | 12% |
| (2 0 −1) | 1.028 | 6% |
| (1 0 −1) | 1.103 | 6% |
| (4 0 −3) | 1.124 | none |
| (101) | 1.157 | none |
| (2 0 −3) | 1.210 | none |
| (1 1 −1) | 1.241 | 18% |
| (010) | 1.241 | 5% |
| (203) | 1.246 | none |
| (110) | 1.269 | 11% |

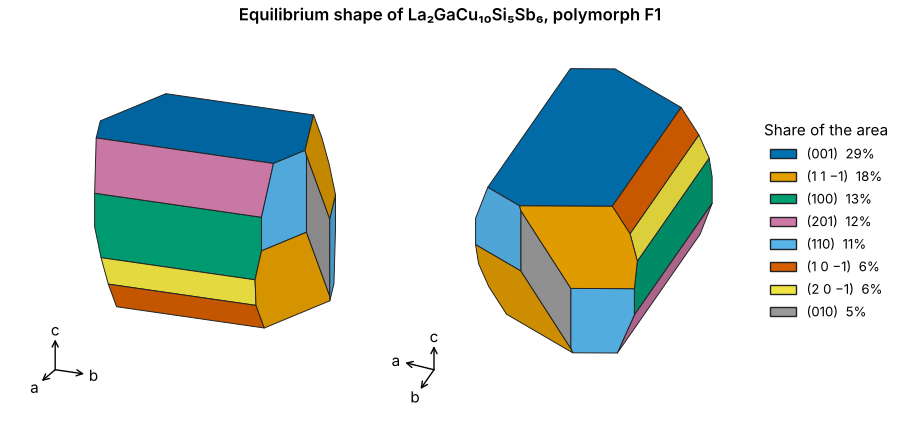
The equilibrium shape by Wulff's construction from PET-MAD's surface energies, seen from two directions. Faces that symmetry makes equal share a colour with their opposites, and the arrows are the cell's edges.

The mean over the area is Σ share × γ = 1.084 J/m², and the faces' spread about it is 11% of that. With the distances in units of γ, the shape has an area of 21.61 and a volume of 7.812, so its shape factor A/V^(2/3) is 5.49, against (36π)^(1/3) = 4.84 for a sphere. The crystal has 18.21 Å³ an atom, so a particle whose volume is that of a cube of side L has a surface energy per atom of 67.67 meV/Å² × 5.49 × 18.21 Å³/L, which is 135 meV for 5 nm, 34 meV for 20 nm and 7 meV for 100 nm.

### Slabs in DFT

The faces (100), (001) and (1 1 −1) are calculated in r²SCAN+rVV10, in VASP with a 600 eV cutoff. As it is calculated here, without spin or U, the crystal is a metal, so its levels are smeared by a Gaussian of 0.1 eV, and the energies used are energy(sigma->0). Each run starts from PET-MAD's slab. After each DFT point, the next geometry is the least of PET-MAD's energy with its slope corrected to DFT's forces, within 0.2 Å.

#### The (100) face

The slab has 72 atoms in 3 repeats of the crystal, and as cut is 16.6 Å thick between its outermost atoms, with 15.6 Å of vacuum. Its surface cell is 4.134 by 18.355 Å at 90.0°, with an area of 75.88 Å², and its k-mesh is 8×2×1. The cut breaks 8 Sb–Sb bonds, 1 Ga–Sb bond, 4 Cu–Sb bonds, 4 La–Sb bonds, 4 Cu–Si bonds, 6 Cu–Cu bonds, 5 Cu–La bonds and 1 La–Si bond in each surface cell. For speed the projectors are applied in real space, here and in the crystal's run. Its two sides differ, so a dipole correction is applied, and the energy is the mean of the two. The 24 atoms nearest the middle are held.

The crystal itself is calculated first, in a cell with the same surface vectors and a 8×2×6 mesh, so that errors of the mesh cancel. VASP printed:

```
  FREE ENERGIE OF THE ION-ELECTRON SYSTEM (eV)
  ---------------------------------------------------
  free  energy   TOTEN  =      -375.01370590 eV

  energy  without entropy=     -374.97750028  energy(sigma->0) =     -374.99560309

 POSITION                                       TOTAL-FORCE (eV/Angst)
 -----------------------------------------------------------------------------------
      2.06690     11.64814      1.74024        -0.000000     -0.044025      0.045295
      2.06691     11.95820      4.15387         0.000000     -0.017388     -0.029633
      4.13381      1.22162      2.93240         0.000000     -0.024869     -0.019402
      4.13381     10.51571      4.36931         0.000000      0.011252     -0.022932
      4.13381     10.18131      1.96029        -0.000000      0.003269      0.019003
      4.13381      7.72732      1.68737        -0.000000     -0.004524      0.000125
      4.13381      6.11163      3.69425        -0.000000      0.019595      0.006664
      2.06691      9.73842      5.31071        -0.000000     -0.001692      0.013458
      4.13381     18.30716      4.87814         0.000000     -0.003489     -0.006858
      2.06690      1.83356      3.91548        -0.000000     -0.003439      0.008013
      4.13381      3.50969      3.16458         0.000000      0.005429     -0.009407
      4.13381     12.39975      0.81175         0.000000      0.014577     -0.005717
      4.13381     12.93517      5.06410        -0.000000      0.011011      0.002219
      2.06691      9.20191      1.05316        -0.000000     -0.011428      0.000247
      2.06691     14.36045      4.41532        -0.000000     -0.000096      0.004962
      4.13381      5.10909      1.40317         0.000000      0.026690     -0.020533
      4.13381     14.41362      2.58011        -0.000000      0.002635      0.001922
      2.06691      6.54322      0.34597        -0.000000      0.008445      0.012820
      2.06690      4.48732      4.35376        -0.000000     -0.000036      0.001161
      4.13381     15.73999      5.41346         0.000000     -0.000458     -0.003051
      2.06691      7.83460      3.47569         0.000000     -0.014923     -0.062445
      4.13381      0.07632      0.53838        -0.000000     -0.009773      0.008595
      2.06691     17.03560      2.74031        -0.000000      0.009410      0.021372
      2.06691      2.68609      0.83878        -0.000000      0.023828      0.034122
 -----------------------------------------------------------------------------------
    total drift:                               -0.009729     -0.002156      0.008146
```

Its 24 atoms have −374.9956 eV, or −15.62482 eV each, and its largest force is 0.064 eV/Å. Those leftover forces are taken off the slab's, and the work that they do is added back to its energy, so that only the face moves the atoms.

The slab's point 1:

```
       N       E                     dE             d eps       ncg     rms          rms(c)
DAV:   1    -0.111711938979E+04   -0.11171E+04   -0.69529E-05  8745   0.726E-02    0.478E-02
DAV:   2    -0.111711938472E+04    0.50689E-05   -0.48376E-05  7185   0.807E-02    0.385E-02
DAV:   3    -0.111711940106E+04   -0.16343E-04   -0.19886E-04  7020   0.120E-01    0.314E-02
DAV:   4    -0.111711937864E+04    0.22427E-04   -0.11993E-04  6735   0.955E-02    0.117E-02
DAV:   5    -0.111711938301E+04   -0.43721E-05   -0.16898E-05  6900   0.358E-02
   1 F= -.11171194E+04 E0= -.11170723E+04  d E =-.941813E-01

  FREE ENERGIE OF THE ION-ELECTRON SYSTEM (eV)
  ---------------------------------------------------
  free  energy   TOTEN  =     -1117.11938301 eV

  energy  without entropy=    -1117.02520168  energy(sigma->0) =    -1117.07229234

 dipolmoment           0.000000      0.000000      0.109018 electrons x Angstroem

 POSITION                                       TOTAL-FORCE (eV/Angst)
 -----------------------------------------------------------------------------------
      2.06690     11.50009      9.35399        -0.000000     -0.088737     -0.062911
      0.00000      9.99301      9.58391        -0.000000      0.097510     -0.073444
      0.00000      1.25497     10.39210        -0.000000      0.001345      0.063881
      2.06690     11.89163     11.72277        -0.000000     -0.040979     -0.034582
      0.00000     10.47401     11.92879        -0.000000     -0.001872     -0.014601
      0.00000     12.11607     14.97371        -0.000000     -0.072221      0.102214
      2.06690     10.64924     15.19375        -0.000000      0.060094      0.060272
      2.06690      1.68956     16.16586        -0.000000     -0.047411      0.003505
      0.00000     12.42614     17.38733        -0.000000     -0.118666     -0.182649
      2.06690     10.98364     17.60277        -0.000000     -0.006562     -0.095575
      2.06690     12.50545     20.59164        -0.000000     -0.093100      0.149901
      0.00000     11.11284     20.87662        -0.000000      0.078126      0.127846
      0.00000      2.26736     22.01116        -0.000000     -0.132061     -0.018638
      2.06690     12.97646     22.91456        -0.000000     -0.140310      0.108739
      0.00000     11.53043     23.23216        -0.000000      0.070593      0.028392
      0.00000     12.27732      8.83109         0.000000      0.015545     -0.060624
      2.06690      9.07309      8.84975         0.000000     -0.017997     -0.090224
      0.00000      7.63429      9.16502        -0.000000      0.063877      0.036895
      0.00000      3.57369     10.56127        -0.000000     -0.049599     -0.024016
      0.00000      6.02323     11.16190        -0.000000      0.015468     -0.002328
      2.06690      1.82305     11.43917        -0.000000      0.000293      0.092737
      2.06690     14.36438     11.91639        -0.000000     -0.018317     -0.075425
      0.00000     18.34436     12.36217        -0.000000      0.049620     -0.034793
      0.00000     12.92621     12.54641        -0.000000      0.046596     -0.074334
      2.06690      9.66910     12.84097         0.000000     -0.024332     -0.088592
      2.06690     12.86768     14.04521        -0.000000      0.039961      0.060127
      0.00000      9.66984     14.28662        -0.000000     -0.086799      0.246819
      2.06690      8.19525     14.92083        -0.000000     -0.074847      0.097111
      2.06690      3.97763     16.39804         0.000000      0.026424     -0.022713
      2.06690      6.57957     16.92771         0.000000      0.032423      0.094969
      0.00000      2.30149     17.14894        -0.000000      0.104901     -0.137445
      0.00000     14.82839     17.64878        -0.000000      0.025540     -0.045015
      2.06690      0.41998     18.11160        -0.000000      0.004623     -0.002384
      2.06690     13.40311     18.29756        -0.000000      0.057700     -0.180750
      0.00000     10.20635     18.54417         0.000000     -0.162137     -0.079962
      0.00000     13.31683     19.73416        -0.000000      0.035473     -0.012802
      2.06690     10.07927     20.04694        -0.000000     -0.018646      0.034852
      0.00000      8.65797     20.78843         0.000000      0.069446     -0.004360
      0.00000      4.55364     22.28637         0.000000     -0.096577     -0.009101
      0.00000      6.95058     22.77748        -0.000000      0.001821      0.117928
      2.06690      3.07753     22.65153         0.000000     -0.012035     -0.027902
      2.06690     15.34980     23.03784        -0.000000     -0.063430      0.104683
      0.00000      0.54196     23.47681         0.000000      0.053616      0.105106
      0.00000     13.96477     23.45087        -0.000000     -0.068713     -0.004264
      2.06690     10.78036     23.85677        -0.000000     -0.082356      0.005997
      0.00000      5.21630      8.71878        -0.000000      0.024313     -0.199930
      2.06690      5.57703     14.63663         0.000000     -0.005428      0.040562
      0.00000      6.07372     20.44337         0.000000      0.056352      0.032095
      2.06690      6.59326      7.53100         0.000000     -0.090869     -0.015665
      0.00000      0.21944      8.05509        -0.000000     -0.054129     -0.143935
      0.00000     14.48878     10.09936        -0.000000     -0.049431      0.178350
      2.06690      7.67772     11.03990        -0.000000      0.024720     -0.006420
      2.06690      4.45593     11.81334        -0.000000      0.061943     -0.064165
      0.00000     15.75874     12.92093         0.000000      0.025348     -0.026341
      0.00000      7.01116     13.57943        -0.000000     -0.006781     -0.010485
      2.06690      0.54426     13.77184        -0.000000     -0.015262      0.144682
      2.06690     14.88156     15.81358        -0.000000      0.059829     -0.060517
      0.00000      8.30254     16.70916         0.000000      0.011409      0.062785
      0.00000      4.95525     17.58722        -0.000000      0.104339     -0.176160
      2.06690     16.20792     18.64692        -0.000000      0.163458     -0.274945
      2.06690      7.50513     19.35762        -0.000000     -0.047906      0.128729
      0.00000      1.14717     19.50380         0.000000      0.078019      0.062398
      0.00000     15.53984     21.23546        -0.000000      0.058366      0.050694
      2.06690      8.52665     22.69493        -0.000000      0.171577      0.015223
      2.06690      5.50769     23.71272        -0.000000      0.003320      0.073629
      0.00000     16.50349     24.24532        -0.000000      0.007882     -0.011543
      2.06690      2.75979      8.44180         0.000000      0.023977      0.060040
      2.06690     17.14747     10.28016         0.000000     -0.027458     -0.086334
      0.00000      3.15402     14.07225         0.000000      0.133259      0.025541
      0.00000     17.50353     15.97377         0.000000      0.004925      0.016175
      2.06690      3.74012     19.81272         0.000000     -0.103822      0.082696
      2.06690     18.05874     21.55251        -0.000000     -0.045239     -0.079702
 -----------------------------------------------------------------------------------
    total drift:                               -0.001151      0.008530      0.100297
```

The slab's point 2, which is its lowest:

```
       N       E                     dE             d eps       ncg     rms          rms(c)
DAV:   1    -0.111720820126E+04   -0.11172E+04   -0.45821E-05  7485   0.698E-02    0.115E+00
DAV:   2    -0.111720735418E+04    0.84708E-03   -0.19134E-03 12345   0.390E-01    0.811E-01
DAV:   3    -0.111720743954E+04   -0.85352E-04   -0.42752E-03 15780   0.285E-01    0.366E-01
DAV:   4    -0.111720763633E+04   -0.19680E-03   -0.53767E-03 15465   0.519E-01    0.116E-01
DAV:   5    -0.111720758659E+04    0.49747E-04   -0.93294E-03 12765   0.828E-01    0.140E-01
DAV:   6    -0.111720718064E+04    0.40595E-03   -0.23007E-03 12165   0.386E-01    0.427E-02
DAV:   7    -0.111720721095E+04   -0.30317E-04   -0.13244E-04  9960   0.837E-02    0.392E-02
DAV:   8    -0.111720721455E+04   -0.35989E-05   -0.56205E-05  8310   0.586E-02
   1 F= -.11172072E+04 E0= -.11171618E+04  d E =-.908126E-01

  FREE ENERGIE OF THE ION-ELECTRON SYSTEM (eV)
  ---------------------------------------------------
  free  energy   TOTEN  =     -1117.20721455 eV

  energy  without entropy=    -1117.11640191  energy(sigma->0) =    -1117.16180823

 dipolmoment           0.000000      0.000000      0.103547 electrons x Angstroem

 POSITION                                       TOTAL-FORCE (eV/Angst)
 -----------------------------------------------------------------------------------
      2.06690     11.50162      9.30104         0.000000     -0.051758      0.026067
      0.00000     10.00820      9.53146         0.000000      0.003827      0.018791
      0.00000      1.26034     10.35868         0.000000     -0.022550     -0.016655
      2.06690     11.88651     11.68859         0.000000     -0.032199     -0.042133
      0.00000     10.46292     11.89663         0.000000      0.008899     -0.034697
      0.00000     12.11607     14.97371         0.000000     -0.045875      0.022635
      2.06690     10.64924     15.19375         0.000000      0.031960      0.017919
      2.06690      1.68956     16.16586         0.000000     -0.024529      0.013545
      0.00000     12.42614     17.38733         0.000000     -0.091413     -0.131776
      2.06690     10.98364     17.60277         0.000000     -0.047549     -0.018160
      2.06690     12.49358     20.65052         0.000000     -0.047307      0.070415
      0.00000     11.10166     20.92979         0.000000     -0.012903      0.056017
      0.00000      2.20802     22.04189         0.000000     -0.015554     -0.016377
      2.06690     12.91325     22.99862         0.000000     -0.018831     -0.024626
      0.00000     11.48455     23.29891         0.000000      0.016676     -0.021708
      0.00000     12.28007      8.75855        -0.000000      0.027541      0.001111
      2.06690      9.06731      8.79210         0.000000     -0.005711      0.007947
      0.00000      7.64641      9.14827         0.000000     -0.018430     -0.002497
      0.00000      3.57941     10.51212        -0.000000      0.000194     -0.012872
      0.00000      6.02961     11.13289        -0.000000     -0.005613      0.010015
      2.06690      1.80175     11.44515         0.000000     -0.005444     -0.007214
      2.06690     14.36128     11.90470         0.000000      0.010713      0.003610
      0.00000      0.02412     12.33262         0.000000     -0.001690     -0.029957
      0.00000     12.92132     12.52025         0.000000      0.010594      0.016666
      2.06690      9.65982     12.80827         0.000000      0.005175      0.014762
      2.06690     12.86768     14.04521         0.000000      0.018255      0.000485
      0.00000      9.66984     14.28662         0.000000     -0.055020      0.175247
      2.06690      8.19525     14.92083         0.000000     -0.046553      0.085053
      2.06690      3.97763     16.39804         0.000000      0.016451     -0.006955
      2.06690      6.57957     16.92771         0.000000      0.066308      0.223497
      0.00000      2.30149     17.14894         0.000000      0.091004     -0.118695
      0.00000     14.82839     17.64878        -0.000000      0.002058      0.003560
      2.06690      0.41998     18.11160         0.000000      0.004213      0.023427
      2.06690     13.40311     18.29756         0.000000      0.000445     -0.047469
      0.00000     10.20635     18.54417        -0.000000     -0.129192      0.027705
      0.00000     13.29971     19.75635         0.000000      0.012201     -0.002861
      2.06690     10.06660     20.07273         0.000000     -0.007290     -0.011287
      0.00000      8.65432     20.82917        -0.000000     -0.004499      0.004400
      0.00000      4.49775     22.33338        -0.000000      0.009546     -0.000654
      0.00000      6.90804     22.87116         0.000000      0.016472      0.015152
      2.06690      3.03309     22.67472         0.000000     -0.007514      0.000096
      2.06690     15.29033     23.12495         0.000000     -0.012107      0.006078
      0.00000      0.51310     23.53899        -0.000000     -0.005538     -0.017872
      0.00000     13.91010     23.51318         0.000000     -0.005701      0.006022
      2.06690     10.71987     23.92657         0.000000      0.005200      0.001868
      0.00000      5.21881      8.64240         0.000000      0.036370     -0.055238
      2.06690      5.57703     14.63663         0.000000     -0.011692      0.006251
      0.00000      6.05756     20.51886         0.000000      0.029794     -0.014215
      2.06690      6.57458      7.48157         0.000000     -0.022533      0.012176
      0.00000      0.21534      8.00478        -0.000000      0.009234      0.006454
      0.00000     14.44959     10.12435         0.000000      0.045712      0.005849
      2.06690      7.68900     11.01387         0.000000     -0.017173     -0.046605
      2.06690      4.45928     11.77230         0.000000      0.003367      0.024531
      0.00000     15.79253     12.89445         0.000000     -0.032103      0.000507
      0.00000      7.01116     13.57943         0.000000     -0.055119     -0.146354
      2.06690      0.54426     13.77184         0.000000     -0.067546      0.132282
      2.06690     14.88156     15.81358         0.000000      0.041178     -0.063679
      0.00000      8.30254     16.70916         0.000000     -0.014729      0.112330
      0.00000      4.95525     17.58722         0.000000      0.074936     -0.011088
      2.06690     16.20792     18.64692         0.000000      0.103810     -0.234086
      2.06690      7.47041     19.40593        -0.000000      0.004293      0.000190
      0.00000      1.14431     19.51988         0.000000     -0.020609      0.013199
      0.00000     15.50272     21.30637         0.000000      0.030512     -0.003082
      2.06690      8.50094     22.74432         0.000000     -0.014773     -0.050002
      2.06690      5.45701     23.77856         0.000000     -0.009997     -0.016819
      0.00000     16.47003     24.28958         0.000000     -0.007649     -0.018391
      2.06690      2.76300      8.42246        -0.000000      0.027387      0.033794
      2.06690     17.13383     10.21869         0.000000     -0.007259      0.010720
      0.00000      3.15402     14.07225        -0.000000      0.181944     -0.040645
      0.00000     17.50353     15.97377        -0.000000     -0.011772      0.021893
      2.06690      3.70651     19.84170        -0.000000      0.060639     -0.000327
      2.06690     18.01079     21.55864        -0.000000      0.006817      0.032729
 -----------------------------------------------------------------------------------
    total drift:                               -0.001996      0.016256     -0.042185
```

For each point the relaxation's driver returned the following. Its force is the largest on a free atom, after the crystal's are taken off.

| Point | Energy (eV) | Work added back (eV) | Largest force (eV/Å) | Surface energy (J/m²) | Expected further fall (J/m²) | Electronic cycles |
| --- | --- | --- | --- | --- | --- | --- |
| 1 | −1117.0723 | −0.0002 | 0.200 | 0.8356 | 0.0091 | 5 |
| 2 | −1117.1618 | −0.0032 | 0.051 | 0.8258 | 0.0003 | 8 |

At the lowest point, γ = (E_slab + W − N e_crystal)/2A = (−1117.1618 + (−0.0032) − 72 × (−15.62482))/(2 × 75.88) = 0.05154 eV/Å², or 0.826 J/m². PET-MAD gave 0.957. The largest force on a held atom is 0.26 eV/Å. The relaxation ends here, since a further step is expected to gain under 0.004 J/m².

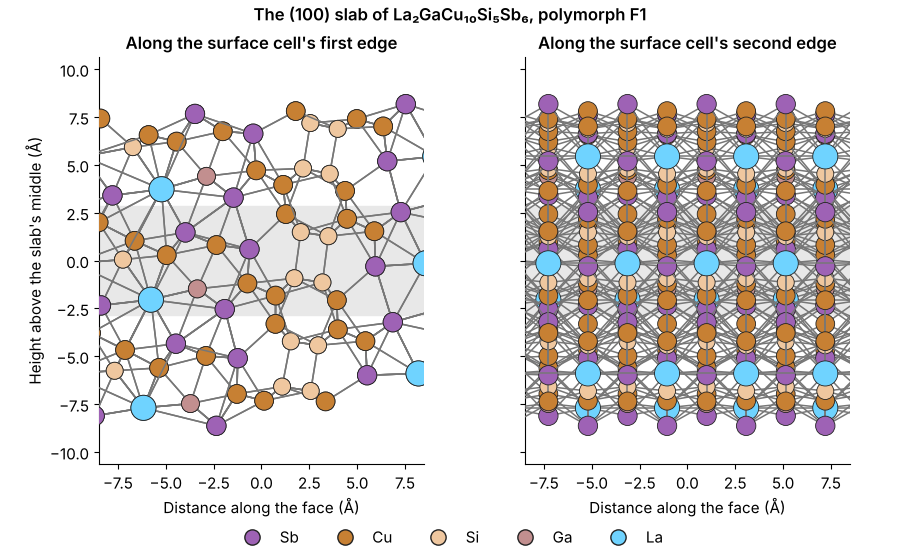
The (100) slab at its lowest point in DFT, seen edge on from two directions, with vacuum above and below. The grey band spans the atoms that were held where the crystal has them.

To test the thickness, the same cut is relaxed in PET-MAD with more repeats and a deeper skin of free atoms, in the cut's own symmetry. It returned:

| Atoms | Thickness (Å) | Energy (eV) | Crystal's energy per atom (eV) | γ (J/m²) |
| --- | --- | --- | --- | --- |
| 72 | 16.59 | −360.5488 | −5.133457 | 0.9565 |
| 96 | 22.35 | −483.8124 | −5.133457 | 0.9501 |

To test the mesh, the first point is run again on 11×3×1, with the crystal on 11×3×8. The crystal's energy and then the slab's:

```
  FREE ENERGIE OF THE ION-ELECTRON SYSTEM (eV)
  ---------------------------------------------------
  free  energy   TOTEN  =      -375.01613441 eV

  energy  without entropy=     -374.97973857  energy(sigma->0) =     -374.99793649

  FREE ENERGIE OF THE ION-ELECTRON SYSTEM (eV)
  ---------------------------------------------------
  free  energy   TOTEN  =     -1117.10618607 eV

  energy  without entropy=    -1117.00121083  energy(sigma->0) =    -1117.05369845
```

With −0.0116 eV of work added back, they give 0.8371 J/m² against 0.8356, a change of +0.0015.

Once relaxed it has Sb and Cu outermost on top and Sb below. The atom that moved most is Cu 44, by 0.55 Å. The atoms are numbered in the order of VASP's output. In the table x and y lie in the face and z is the height above the slab's middle, all in Å. The move is from the atom's place in the crystal, and a positive outward move is away from the middle. Neighbours are counted out to the bonds' cutoffs.

| Atom | x | y | z | Move | Outward | Neighbours in the crystal, as cut and relaxed |
| --- | --- | --- | --- | --- | --- | --- |
| Si 1 | 2.067 | 11.502 | −6.812 | 0.170 | −0.087 | 7, 6, 6 |
| Si 2 | 0.000 | 10.008 | −6.582 | 0.199 | −0.097 | 8, 7, 7 |
| Si 3 | 0.000 | 1.260 | −5.754 | 0.061 | +0.048 | 10, 10, 10 |
| Si 4 | 2.067 | 11.887 | −4.425 | 0.094 | −0.061 | 8, 8, 8 |
| Si 5 | 0.000 | 10.463 | −4.217 | 0.075 | −0.053 | 7, 7, 7 |
| Si 6 | 0.000 | 12.116 | −1.139 | held |  | 7, 7, 7 |
| Si 7 | 2.067 | 10.649 | −0.919 | held |  | 8, 8, 8 |
| Si 8 | 2.067 | 1.690 | 0.053 | held |  | 10, 10, 10 |
| Si 9 | 0.000 | 12.426 | 1.274 | held |  | 8, 8, 8 |
| Si 10 | 2.067 | 10.984 | 1.490 | held |  | 7, 7, 7 |
| Si 11 | 2.067 | 12.494 | 4.537 | 0.122 | −0.083 | 7, 7, 7 |
| Si 12 | 0.000 | 11.102 | 4.817 | 0.028 | −0.023 | 8, 8, 8 |
| Si 13 | 0.000 | 2.208 | 5.929 | 0.127 | +0.117 | 10, 9, 9 |
| Si 14 | 2.067 | 12.913 | 6.885 | 0.149 | −0.148 | 8, 7, 7 |
| Si 15 | 0.000 | 11.485 | 7.186 | 0.071 | −0.063 | 7, 6, 6 |
| Cu 16 | 0.000 | 12.280 | −7.355 | 0.488 | −0.473 | 8, 4, 4 |
| Cu 17 | 2.067 | 9.067 | −7.321 | 0.297 | −0.265 | 10, 7, 7 |
| Cu 18 | 0.000 | 7.646 | −6.965 | 0.082 | +0.013 | 10, 9, 9 |
| Cu 19 | 0.000 | 3.579 | −5.601 | 0.144 | +0.126 | 10, 10, 10 |
| Cu 20 | 0.000 | 6.030 | −4.980 | 0.089 | +0.035 | 8, 8, 8 |
| Cu 21 | 2.067 | 1.802 | −4.668 | 0.064 | −0.056 | 12, 12, 12 |
| Cu 22 | 2.067 | 14.361 | −4.208 | 0.015 | −0.015 | 9, 9, 9 |
| Cu 23 | 0.000 | 18.379 | −3.781 | 0.075 | +0.020 | 10, 10, 10 |
| Cu 24 | 0.000 | 12.921 | −3.593 | 0.023 | +0.018 | 10, 10, 10 |
| Cu 25 | 2.067 | 9.660 | −3.305 | 0.082 | −0.024 | 8, 8, 8 |
| Cu 26 | 2.067 | 12.868 | −2.068 | held |  | 8, 8, 8 |
| Cu 27 | 0.000 | 9.670 | −1.827 | held |  | 10, 10, 10 |
| Cu 28 | 2.067 | 8.195 | −1.192 | held |  | 10, 10, 10 |
| Cu 29 | 2.067 | 3.978 | 0.285 | held |  | 10, 10, 10 |
| Cu 30 | 2.067 | 6.580 | 0.815 | held |  | 8, 8, 8 |
| Cu 31 | 0.000 | 2.301 | 1.036 | held |  | 12, 12, 12 |
| Cu 32 | 0.000 | 14.828 | 1.536 | held |  | 9, 9, 9 |
| Cu 33 | 2.067 | 0.420 | 1.998 | held |  | 10, 10, 10 |
| Cu 34 | 2.067 | 13.403 | 2.184 | held |  | 10, 10, 10 |
| Cu 35 | 0.000 | 10.206 | 2.431 | held |  | 8, 8, 8 |
| Cu 36 | 0.000 | 13.300 | 3.643 | 0.060 | −0.048 | 8, 8, 8 |
| Cu 37 | 2.067 | 10.067 | 3.960 | 0.076 | +0.027 | 10, 10, 10 |
| Cu 38 | 0.000 | 8.654 | 4.716 | 0.149 | +0.149 | 10, 10, 10 |
| Cu 39 | 0.000 | 4.498 | 6.220 | 0.183 | +0.176 | 10, 9, 9 |
| Cu 40 | 0.000 | 6.908 | 6.758 | 0.231 | +0.184 | 8, 7, 7 |
| Cu 41 | 2.067 | 3.033 | 6.562 | 0.352 | −0.234 | 12, 9, 7 |
| Cu 42 | 2.067 | 15.290 | 7.012 | 0.283 | −0.283 | 9, 8, 8 |
| Cu 43 | 0.000 | 0.513 | 7.426 | 0.501 | −0.332 | 10, 6, 4 |
| Cu 44 | 0.000 | 13.910 | 7.400 | 0.545 | −0.544 | 10, 7, 7 |
| Cu 45 | 2.067 | 10.720 | 7.813 | 0.380 | −0.377 | 8, 4, 4 |
| Ga 46 | 0.000 | 5.219 | −7.471 | 0.259 | +0.235 | 8, 7, 7 |
| Ga 47 | 2.067 | 5.577 | −1.477 | held |  | 8, 8, 8 |
| Ga 48 | 0.000 | 6.058 | 4.406 | 0.123 | +0.123 | 8, 8, 8 |
| Sb 49 | 2.067 | 6.575 | −8.632 | 0.340 | +0.338 | 12, 7, 7 |
| Sb 50 | 0.000 | 0.215 | −8.108 | 0.139 | +0.008 | 11, 5, 5 |
| Sb 51 | 0.000 | 14.450 | −5.989 | 0.079 | −0.070 | 9, 7, 7 |
| Sb 52 | 2.067 | 7.689 | −5.099 | 0.159 | −0.064 | 10, 10, 10 |
| Sb 53 | 2.067 | 4.459 | −4.341 | 0.062 | +0.055 | 12, 12, 12 |
| Sb 54 | 0.000 | 15.793 | −3.219 | 0.053 | −0.007 | 12, 12, 12 |
| Sb 55 | 0.000 | 7.011 | −2.534 | held |  | 12, 12, 12 |
| Sb 56 | 2.067 | 0.544 | −2.341 | held |  | 11, 11, 11 |
| Sb 57 | 2.067 | 14.882 | −0.300 | held |  | 9, 9, 9 |
| Sb 58 | 0.000 | 8.303 | 0.596 | held |  | 10, 10, 10 |
| Sb 59 | 0.000 | 4.955 | 1.474 | held |  | 12, 12, 12 |
| Sb 60 | 2.067 | 16.208 | 2.534 | held |  | 12, 12, 12 |
| Sb 61 | 2.067 | 7.470 | 3.293 | 0.068 | +0.067 | 12, 12, 12 |
| Sb 62 | 0.000 | 1.144 | 3.407 | 0.133 | −0.011 | 11, 11, 11 |
| Sb 63 | 0.000 | 15.503 | 5.193 | 0.308 | −0.267 | 9, 9, 9 |
| Sb 64 | 2.067 | 8.501 | 6.631 | 0.386 | +0.276 | 10, 8, 8 |
| Sb 65 | 2.067 | 5.457 | 7.665 | 0.433 | +0.432 | 12, 7, 7 |
| Sb 66 | 0.000 | 16.470 | 8.176 | 0.237 | −0.117 | 12, 7, 7 |
| La 67 | 2.067 | 2.763 | −7.691 | 0.134 | −0.110 | 21, 14, 14 |
| La 68 | 2.067 | 17.134 | −5.894 | 0.098 | −0.004 | 18, 16, 16 |
| La 69 | 0.000 | 3.154 | −2.041 | held |  | 21, 21, 21 |
| La 70 | 0.000 | 17.504 | −0.139 | held |  | 18, 18, 18 |
| La 71 | 2.067 | 3.707 | 3.729 | 0.085 | +0.010 | 21, 21, 21 |
| La 72 | 2.067 | 18.011 | 5.445 | 0.179 | −0.175 | 18, 17, 17 |

These are the cut slab's bonds that have an atom within 2 Å of the outermost ones, with the same pairs of atoms after relaxing.

| Bond | Count | Mean and range as cut (Å) | Relaxed (Å) |
| --- | --- | --- | --- |
| Cu–Cu | 11 | 2.697 (2.58 to 2.96) | 2.697 (2.47 to 3.37) |
| Cu–Ga | 5 | 2.479 (2.38 to 2.63) | 2.496 (2.39 to 2.62) |
| Cu–La | 10 | 3.225 (3.16 to 3.36) | 3.152 (2.91 to 3.56) |
| Cu–Sb | 25 | 2.717 (2.58 to 2.89) | 2.717 (2.51 to 3.10) |
| Ga–La | 2 | 3.234 (3.23) | 3.217 (3.22) |
| Ga–Sb | 2 | 2.729 (2.73) | 2.731 (2.73) |
| La–La | 2 | 4.284 (4.13 to 4.43) | 4.252 (4.13 to 4.37) |
| La–Sb | 9 | 3.596 (3.33 to 3.95) | 3.647 (3.31 to 4.31) |
| Sb–Sb | 4 | 3.340 (3.13 to 3.46) | 3.387 (3.14 to 3.70) |
| Cu–Si | 18 | 2.429 (2.30 to 2.54) | 2.349 (2.26 to 2.49) |
| La–Si | 2 | 3.286 (3.29) | 3.206 (3.21) |
| Sb–Si | 1 | 2.654 (2.65) | 2.575 (2.58) |
| Si–Si | 7 | 2.492 (2.43 to 2.54) | 2.484 (2.39 to 2.56) |

The surface stress f is the face's pull on the crystal along it. VASP printed these stresses for the slab's lowest point and then for the crystal, where a negative one is tension. x and y are those of the coordinates above, in which the surface cell's edges are (4.134, 0.000) and (0.000, 18.355) Å.

```
  Direction    XX          YY          ZZ          XY          YZ          ZX
  in kB      -4.62817    -6.99534    -3.20678     0.00000    -0.23503     0.00000

  Direction    XX          YY          ZZ          XY          YZ          ZX
  in kB      -3.99540    -5.64635    -6.02127    -0.00000     0.35393     0.00000
```

With the slab's cell of 2445.2 Å³, and the 1311.0 Å³ that its atoms fill in the crystal, f = −0.01 (σ_slab V_slab − σ_crystal V_crystal)/2A in N/m. So f_xx = −0.01 × (−4.628 × 2445.2 − (−3.995) × 1311.0)/(2 × 75.88) = 0.40 N/m, and likewise f_yy = 0.64 and f_xy = 0.00. Its principal values are 0.40 and 0.64 N/m. A positive value means that the face would shrink, and each is the mean of the slab's two sides.

At point 1, one step from the lowest, the slab's stress was:

```
  Direction    XX          YY          ZZ          XY          YZ          ZX
  in kB      -2.00690    -5.20239     1.59329     0.00000    -0.46554     0.00000
```

That step changes a principal value by at most 0.42 N/m.

At the starting geometry the slab's stress and the crystal's on the finer mesh were:

```
  Direction    XX          YY          ZZ          XY          YZ          ZX
  in kB      -2.39264    -5.10688     1.85977     0.00000    -0.41726     0.00000

  Direction    XX          YY          ZZ          XY          YZ          ZX
  in kB      -6.93718    -7.48395    -6.91831    -0.00000     0.23384     0.00000
```

There f_xx, f_yy and f_xy are −0.02, 0.35 and 0.00 N/m on the usual mesh, and −0.21, 0.18 and 0.00 on the finer. The largest change of a principal value is 0.19 N/m.

The error bar of this face's principal stresses, in N/m, is 0.422 for the last step and 0.192 for the mesh, which combine as √(0.422² + 0.192²) = 0.464. It leaves out the thickness and the held atoms.

By Tersoff and Hamann's rule, an STM's current follows the density of the states between the Fermi level and the bias, at the tip. The tip is set to follow the density that those states have on average 2.5 Å above the outermost atom, or 8 times their largest near 5 Å if that is more. From VASP's partial densities the program returned:

| States | Window on the slab's zero (eV) | Levels in it | Density followed (e/Å³) | Lowest and highest tip (Å) | Corrugation (Å) |
| --- | --- | --- | --- | --- | --- |
| filled | 1.41 to 1.91 | 55 | 1.00e−04 | 1.61 and 3.24 | 1.63 |
| empty | 1.91 to 2.41 | 66 | 1.69e−04 | 1.37 and 3.28 | 1.91 |

The tip is kept between −2.0 and 5 Å. An image that rests on few levels depends on the k-mesh.

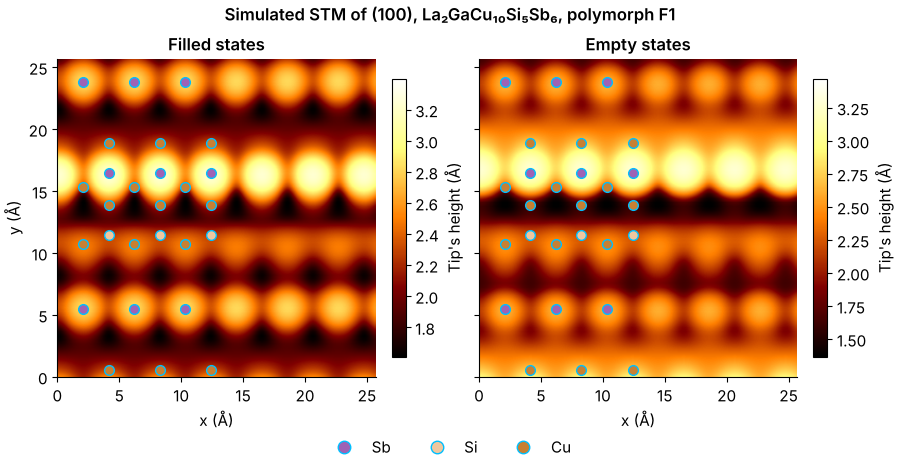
The (100) slab's upper side in a simulated constant-current STM, from its filled and empty states within 0.5 eV of the Fermi level. Heights are from the outermost atom, and the atoms within 1.2 Å of that are marked in the left half.

#### The (001) face

The slab has 24 atoms in 1 repeat of the crystal, and as cut is 17.4 Å thick between its outermost atoms, with 15.6 Å of vacuum. Its surface cell is 4.134 by 6.137 Å at 109.7°, with an area of 23.89 Å², and its k-mesh is 13×9×1. The cut breaks 2 Cu–Sb bonds, 1 La–Sb bond, 3 Sb–Sb bonds, 1 Ga–Sb bond, 1 Cu–Cu bond, 1 Cu–Ga bond and 2 Ga–La bonds in each surface cell. Its two sides differ, so a dipole correction is applied, and the energy is the mean of the two. The 8 atoms nearest the middle are held.

The crystal itself is calculated first, in a cell with the same surface vectors and a 13×9×3 mesh, so that errors of the mesh cancel. VASP printed:

```
  FREE ENERGIE OF THE ION-ELECTRON SYSTEM (eV)
  ---------------------------------------------------
  free  energy   TOTEN  =      -375.00998598 eV

  energy  without entropy=     -374.97481209  energy(sigma->0) =     -374.99239904

 POSITION                                       TOTAL-FORCE (eV/Angst)
 -----------------------------------------------------------------------------------
      2.06690      2.24932     15.15173        -0.000000      0.037246      0.030846
      0.00000     -1.09829     15.03813         0.000000     -0.042150      0.005725
     -0.00000      4.07961      7.34570         0.000000     -0.015375      0.039751
      2.06690     -1.00037     16.49334         0.000000     -0.027377     -0.010934
     -0.00000      2.34985     16.63156        -0.000000      0.039130      0.016352
      0.00000      3.36550      0.76055        -0.000000      0.015708      0.000722
      0.00000      5.23495      2.53345        -0.000000      0.012281     -0.015080
      0.00000     -0.12501     17.34431        -0.000000      0.011917      0.004546
      2.06691      0.13774      8.76868         0.000000     -0.015482      0.001618
      2.06690      5.10901      6.81539        -0.000000      0.015529      0.007956
     -0.00000      4.49631      5.08395         0.000000      0.000335     -0.011830
     -0.00000      1.38473     14.32740        -0.000000      0.002075     -0.020573
      2.06691     -0.11193     14.13808        -0.000000      0.002202     -0.009357
      2.06691      1.36639     17.53428         0.000000     -0.001320      0.012398
      0.00000     -0.64316     12.66495        -0.000000      0.004806      0.005947
     -0.00000      2.87021      3.34717         0.000000     -0.030777     -0.031071
      0.00000      3.31037     12.46334         0.000000     -0.015341     -0.004422
      2.06691      1.93262      1.83214        -0.000000      0.014629      0.035012
     -0.00000     -0.01765      4.20584        -0.000000      0.009824      0.014412
      2.06690      0.46341     11.37077        -0.000000      0.020655     -0.014182
      2.06691      5.15664      0.79844         0.000000     -0.079343     -0.020331
      0.00000      1.60071      8.29338         0.000000     -0.008118      0.012739
      2.06691      3.68237      9.86295        -0.000000      0.020430      0.009178
      2.06691      2.11146      5.71651        -0.000000      0.028516     -0.059422
 -----------------------------------------------------------------------------------
    total drift:                               -0.011639     -0.005306     -0.000947
```

Its 24 atoms have −374.9924 eV, or −15.62468 eV each, and its largest force is 0.082 eV/Å. Those leftover forces are taken off the slab's, and the work that they do is added back to its energy, so that only the face moves the atoms.

The slab's point 1:

```
       N       E                     dE             d eps       ncg     rms          rms(c)
DAV:   1    -0.372320097878E+03   -0.37232E+03   -0.32909E-05 21270   0.801E-02    0.202E-01
DAV:   2    -0.372320144162E+03   -0.46283E-04   -0.10879E-03 20325   0.269E-01    0.166E-01
DAV:   3    -0.372320550087E+03   -0.40593E-03   -0.67995E-03 23910   0.629E-01    0.154E-01
DAV:   4    -0.372320070263E+03    0.47982E-03   -0.44414E-03 35160   0.501E-01    0.169E-02
DAV:   5    -0.372320096436E+03   -0.26173E-04   -0.22800E-04 31590   0.107E-01    0.234E-02
DAV:   6    -0.372320098466E+03   -0.20309E-05   -0.23376E-05 21150   0.513E-02
   1 F= -.37232010E+03 E0= -.37229988E+03  d E =-.404282E-01

  FREE ENERGIE OF THE ION-ELECTRON SYSTEM (eV)
  ---------------------------------------------------
  free  energy   TOTEN  =      -372.32009847 eV

  energy  without entropy=     -372.27967025  energy(sigma->0) =     -372.29988436

 dipolmoment           0.000000      0.000000     -0.029939 electrons x Angstroem

 POSITION                                       TOTAL-FORCE (eV/Angst)
 -----------------------------------------------------------------------------------
      0.00000      4.00264     10.98912         0.000000     -0.016665     -0.210002
      2.06691      4.68012     18.65230         0.000000     -0.174079     -0.056235
      2.06691      2.24932     18.76589        -0.000000      0.152035     -0.009634
      0.00000      4.75870     20.10667         0.000000     -0.127352     -0.023501
      0.00000      2.33104     20.23734        -0.000000      0.117480     -0.002840
      0.00000      4.66084      8.83706        -0.000000      0.044015     -0.039577
      2.06691      5.11819     10.43844        -0.000000      0.024941     -0.058477
      2.06691      0.09544     12.36373        -0.000000      0.020811      0.007165
      2.06691      5.13525     16.27911         0.000000     -0.010803     -0.008245
      0.00000      5.66648     17.75225         0.000000     -0.069155     -0.002986
      0.00000      1.38473     17.94156         0.000000     -0.056362     -0.026672
      2.06690      5.63377     20.92842        -0.000000      0.007508     -0.004355
      2.06691      1.34389     21.15287         0.000000     -0.064322     -0.025193
      0.00000      1.77443     22.61710        -0.000000      0.010445     -0.051778
      0.00000      3.88490     24.13466         0.000000     -0.088842     -0.042396
      0.00000      1.86179     25.33683        -0.000000      0.084073      0.106188
      2.06690      5.63920      7.75750         0.000000     -0.054769      0.315250
      0.00000      1.56847     11.95743         0.000000     -0.005243      0.029862
      2.06691      0.46341     14.98493         0.000000     -0.044103     -0.084832
      0.00000      3.31037     16.07750        -0.000000      0.062944     -0.020595
      2.06691      3.65647     22.72009        -0.000000      0.043748      0.054340
      2.06691      0.56341     23.91627        -0.000000      0.113014      0.139587
      2.06691      2.13281      9.34359        -0.000000      0.032716     -0.146807
      2.06691      3.68237     13.47711         0.000000     -0.002037      0.161734
 -----------------------------------------------------------------------------------
    total drift:                               -0.007776      0.014976      0.013462
```

For each point the relaxation's driver returned the following. Its force is the largest on a free atom, after the crystal's are taken off.

| Point | Energy (eV) | Work added back (eV) | Largest force (eV/Å) | Surface energy (J/m²) | Expected further fall (J/m²) | Electronic cycles |
| --- | --- | --- | --- | --- | --- | --- |
| 1 | −372.2999 | 0.0004 | 0.308 | 0.9031 | 0.0135 | 6 |

At the lowest point, γ = (E_slab + W − N e_crystal)/2A = (−372.2999 + (0.0004) − 24 × (−15.62468))/(2 × 23.89) = 0.05637 eV/Å², or 0.903 J/m². PET-MAD gave 0.981. The largest force on a held atom is 0.18 eV/Å. No step was taken in DFT, so this is its energy at PET-MAD's geometry, and a step is expected to gain 0.0135 J/m².

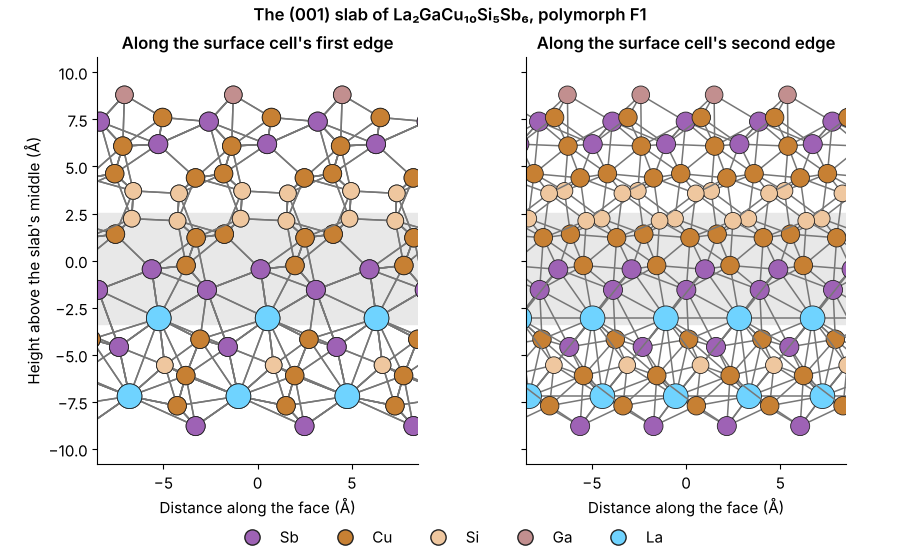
The (001) slab as PET-MAD relaxed it, seen edge on from two directions, with vacuum above and below. The grey band spans the atoms that were held where the crystal has them.

To test the thickness, the same cut is relaxed in PET-MAD with more repeats and a deeper skin of free atoms, in the cut's own symmetry. It returned:

| Atoms | Thickness (Å) | Energy (eV) | Crystal's energy per atom (eV) | γ (J/m²) |
| --- | --- | --- | --- | --- |
| 24 | 17.44 | −120.2770 | −5.133357 | 0.9805 |
| 48 | 35.73 | −243.4854 | −5.133357 | 0.9778 |
| 72 | 54.03 | −366.6931 | −5.133357 | 0.9754 |

In the search for molecules' sites, one side of this face fell by 0.775 eV in 95.5 Å² of PET-MAD's slab, or 0.130 J/m². That is added to its error bar.

Once relaxed it has Ga outermost on top and Sb below. The atom that moved most is Ga 16, by 0.48 Å. The atoms are numbered in the order of VASP's output. In the table x and y lie in the face and z is the height above the slab's middle, all in Å. The move is from the atom's place in the crystal, and a positive outward move is away from the middle. Neighbours are counted out to the bonds' cutoffs.

| Atom | x | y | z | Move | Outward | Neighbours in the crystal, as cut and relaxed |
| --- | --- | --- | --- | --- | --- | --- |
| Si 1 | 0.000 | 4.003 | −5.549 | 0.082 | −0.029 | 10, 10, 10 |
| Si 2 | 2.067 | 4.680 | 2.114 | held |  | 8, 8, 8 |
| Si 3 | 2.067 | 2.249 | 2.228 | held |  | 7, 7, 7 |
| Si 4 | 0.000 | 4.759 | 3.569 | 0.019 | −0.001 | 7, 7, 7 |
| Si 5 | 0.000 | 2.331 | 3.699 | 0.021 | −0.008 | 8, 8, 8 |
| Cu 6 | 0.000 | 4.661 | −7.701 | 0.215 | −0.139 | 10, 8, 8 |
| Cu 7 | 2.067 | 5.118 | −6.100 | 0.013 | −0.009 | 12, 12, 12 |
| Cu 8 | 2.067 | 0.095 | −4.174 | 0.046 | +0.019 | 10, 10, 10 |
| Cu 9 | 2.067 | 5.135 | −0.259 | held |  | 9, 9, 9 |
| Cu 10 | 0.000 | 5.666 | 1.214 | held |  | 10, 10, 10 |
| Cu 11 | 0.000 | 1.385 | 1.403 | held |  | 8, 8, 8 |
| Cu 12 | 2.067 | 5.634 | 4.390 | 0.036 | −0.030 | 8, 8, 8 |
| Cu 13 | 2.067 | 1.344 | 4.615 | 0.023 | +0.004 | 10, 10, 10 |
| Cu 14 | 0.000 | 1.774 | 6.079 | 0.117 | −0.052 | 10, 10, 10 |
| Cu 15 | 0.000 | 3.885 | 7.597 | 0.337 | −0.308 | 8, 5, 5 |
| Ga 16 | 0.000 | 1.862 | 8.799 | 0.485 | +0.081 | 8, 4, 4 |
| Sb 17 | 2.067 | 5.639 | −8.781 | 0.137 | +0.062 | 12, 6, 6 |
| Sb 18 | 0.000 | 1.568 | −4.581 | 0.059 | −0.050 | 11, 11, 11 |
| Sb 19 | 2.067 | 0.463 | −1.553 | held |  | 12, 12, 12 |
| Sb 20 | 0.000 | 3.310 | −0.461 | held |  | 9, 9, 9 |
| Sb 21 | 2.067 | 3.656 | 6.182 | 0.019 | +0.013 | 10, 9, 9 |
| Sb 22 | 2.067 | 0.563 | 7.378 | 0.211 | +0.175 | 12, 9, 9 |
| La 23 | 2.067 | 2.133 | −7.194 | 0.025 | −0.013 | 21, 18, 18 |
| La 24 | 2.067 | 3.682 | −3.061 | held |  | 18, 18, 18 |

These are the cut slab's bonds that have an atom within 2 Å of the outermost ones, with the same pairs of atoms after relaxing.

| Bond | Count | Mean and range as cut (Å) | Relaxed (Å) |
| --- | --- | --- | --- |
| Cu–Cu | 3 | 2.702 (2.58 to 2.77) | 2.636 (2.60 to 2.65) |
| Cu–Ga | 2 | 2.567 (2.50 to 2.63) | 2.537 (2.35 to 2.72) |
| Cu–La | 7 | 3.427 (3.19 to 3.63) | 3.430 (3.18 to 3.64) |
| Cu–Sb | 9 | 2.671 (2.57 to 2.75) | 2.623 (2.47 to 2.87) |
| Ga–Sb | 2 | 2.729 (2.73) | 2.824 (2.82) |
| La–La | 2 | 4.284 (4.13 to 4.43) | 4.274 (4.13 to 4.41) |
| La–Sb | 5 | 3.459 (3.33 to 3.95) | 3.504 (3.38 to 3.85) |
| Sb–Sb | 3 | 3.425 (3.39 to 3.44) | 3.501 (3.32 to 3.59) |
| Cu–Si | 1 | 2.300 (2.30) | 2.250 (2.25) |
| La–Si | 3 | 3.572 (3.29 to 4.14) | 3.571 (3.24 to 4.24) |

The surface stress f is the face's pull on the crystal along it. VASP printed these stresses for the slab's lowest point and then for the crystal, where a negative one is tension. x and y are those of the coordinates above, in which the surface cell's edges are (4.134, 0.000) and (−2.067, 5.778) Å.

```
  Direction    XX          YY          ZZ          XY          YZ          ZX
  in kB     -13.05921   -16.97775    -1.59355     0.00000     1.20754    -0.00000

  Direction    XX          YY          ZZ          XY          YZ          ZX
  in kB      -8.09344    -8.57373    -8.99816     0.00000    -0.07368     0.00000
```

With the slab's cell of 790.1 Å³, and the 437.0 Å³ that its atoms fill in the crystal, f = −0.01 (σ_slab V_slab − σ_crystal V_crystal)/2A in N/m. So f_xx = −0.01 × (−13.059 × 790.1 − (−8.093) × 437.0)/(2 × 23.89) = 1.42 N/m, and likewise f_yy = 2.02 and f_xy = 0.00. Its principal values are 1.42 and 2.02 N/m. A positive value means that the face would shrink, and each is the mean of the slab's two sides.

The error bar of this face's principal stresses, in N/m, is 0.192 for the mesh, as tested on (100). It leaves out the thickness and the held atoms.

By Tersoff and Hamann's rule, an STM's current follows the density of the states between the Fermi level and the bias, at the tip. The tip is set to follow the density that those states have on average 2.5 Å above the outermost atom, or 8 times their largest near 5 Å if that is more. From VASP's partial densities the program returned:

| States | Window on the slab's zero (eV) | Levels in it | Density followed (e/Å³) | Lowest and highest tip (Å) | Corrugation (Å) |
| --- | --- | --- | --- | --- | --- |
| filled | 1.33 to 1.83 | 135 | 1.28e−04 | 1.87 and 2.93 | 1.06 |
| empty | 1.83 to 2.33 | 97 | 1.56e−04 | 1.65 and 2.93 | 1.28 |

The tip is kept between −2.0 and 5 Å. An image that rests on few levels depends on the k-mesh.

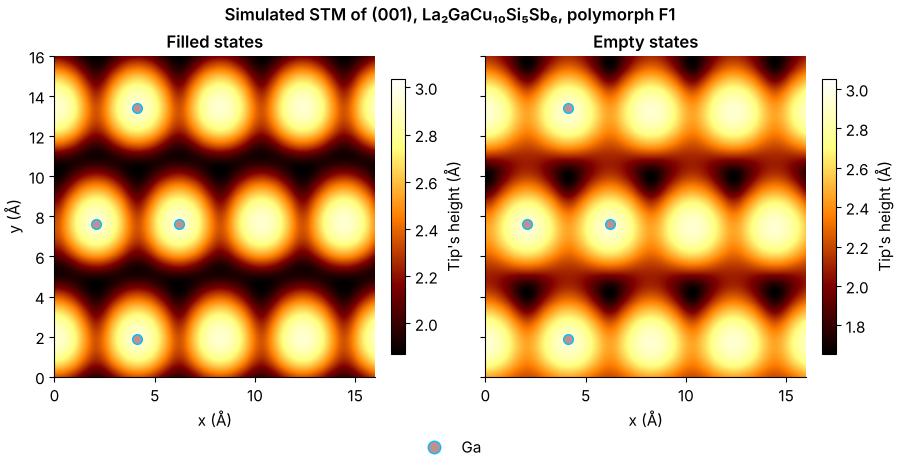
The (001) slab's upper side in a simulated constant-current STM, from its filled and empty states within 0.5 eV of the Fermi level. Heights are from the outermost atom, and the atoms within 1.2 Å of that are marked in the left half.

#### The (1 1 −1) face

The slab has 72 atoms in 3 repeats of the crystal, and as cut is 12.6 Å thick between its outermost atoms, with 15.6 Å of vacuum. Its surface cell is 6.137 by 18.815 Å at 98.5°, with an area of 114.19 Å², and its k-mesh is 6×2×1. The cut breaks 7 La–Sb bonds, 6 Cu–La bonds, 3 La–La bonds, 1 Ga–La bond, 3 La–Si bonds, 6 Cu–Cu bonds, 5 Cu–Si bonds, 10 Cu–Sb bonds, 3 Si–Si bonds, 6 Sb–Sb bonds and 1 Ga–Sb bond in each surface cell. For speed the projectors are applied in real space, here and in the crystal's run. Its two sides differ, so a dipole correction is applied, and the energy is the mean of the two. The 28 atoms nearest the middle are held.

The crystal itself is calculated first, in a cell with the same surface vectors and a 6×2×9 mesh, so that errors of the mesh cancel. VASP printed:

```
  FREE ENERGIE OF THE ION-ELECTRON SYSTEM (eV)
  ---------------------------------------------------
  free  energy   TOTEN  =      -375.01351992 eV

  energy  without entropy=     -374.97604545  energy(sigma->0) =     -374.99478269

 POSITION                                       TOTAL-FORCE (eV/Angst)
 -----------------------------------------------------------------------------------
      1.42907      8.20837      1.77680         0.029387      0.035750      0.004063
      3.71786      8.24591      2.60248        -0.035892      0.006155     -0.014198
      1.05676     18.89732      1.89228        -0.015074      0.033123     -0.011625
      4.50619      9.32800      0.45610        -0.019535     -0.013806     -0.004547
      0.82761     10.02433      3.45389         0.034749      0.012548      0.010315
      0.38437     12.37865      2.85617         0.009521      0.006417      0.002274
      2.14460     14.23662      3.15208         0.006153     -0.009501      0.004000
     -1.50266     10.57320      2.50441         0.023437      0.007690      0.007100
     -0.55914      1.80263      2.24108        -0.014794     -0.003858     -0.004667
      2.72215     18.08433      0.41630         0.022870      0.001824      0.007982
      1.44912     16.69904      2.44256        -0.012017     -0.027152      0.000662
     -0.08112      7.69952      3.55430        -0.007454     -0.032590      0.003330
     -0.79422      7.06674      1.17964         0.008281     -0.018836      0.006505
      0.59774     10.49680      1.05012        -0.005030      0.002528     -0.002298
      4.14640      5.94043      3.18579         0.011715      0.012039      0.002030
     -0.08199     14.89152      2.22065        -0.015477     -0.016715     -0.002532
      3.12427      5.27541      0.70468        -0.011620     -0.003697     -0.003542
     -0.26867     12.98956      0.27279         0.010441      0.031205     -0.001987
      3.33582     15.55851      1.10781        -0.005915      0.008349     -0.003700
     -0.25249      4.38112      1.87460         0.010402      0.013731      0.001239
      2.76699     12.17111      1.52887        -0.065069     -0.002964     -0.023122
      1.51449      1.07035      0.89864        -0.006856     -0.001332     -0.002247
      2.77840      3.09618      3.21543         0.022127     -0.002677      0.008546
     -1.49253     17.52934      3.45104         0.025649     -0.038231      0.016418
 -----------------------------------------------------------------------------------
    total drift:                               -0.014057      0.035417     -0.023884
```

Its 24 atoms have −374.9948 eV, or −15.62478 eV each, and its largest force is 0.069 eV/Å. Those leftover forces are taken off the slab's, and the work that they do is added back to its energy, so that only the face moves the atoms.

The slab's point 1:

```
       N       E                     dE             d eps       ncg     rms          rms(c)
DAV:   1    -0.110897176115E+04   -0.11090E+04   -0.51798E-05  6060   0.596E-02    0.425E-01
DAV:   2    -0.110897148897E+04    0.27218E-03   -0.62632E-04  9240   0.230E-01    0.313E-01
DAV:   3    -0.110897151039E+04   -0.21419E-04   -0.11924E-03 10290   0.160E-01    0.217E-01
DAV:   4    -0.110897144208E+04    0.68306E-04   -0.10257E-03  9255   0.237E-01    0.969E-02
DAV:   5    -0.110897135154E+04    0.90547E-04   -0.54768E-04  8910   0.212E-01    0.364E-02
DAV:   6    -0.110897134571E+04    0.58307E-05   -0.57945E-05  5385   0.807E-02
   1 F= -.11089713E+04 E0= -.11089090E+04  d E =-.124611E+00

  FREE ENERGIE OF THE ION-ELECTRON SYSTEM (eV)
  ---------------------------------------------------
  free  energy   TOTEN  =     -1108.97134571 eV

  energy  without entropy=    -1108.84673454  energy(sigma->0) =    -1108.90904012

 dipolmoment           0.000000      0.000000      0.324795 electrons x Angstroem

 POSITION                                       TOTAL-FORCE (eV/Angst)
 -----------------------------------------------------------------------------------
     -0.93176      9.04864      8.94630         0.085247      0.083297     -0.003740
      1.34765      8.44051     10.02791        -0.023931     -0.062756     -0.060961
      3.76636      0.31576     10.09349         0.149375      0.145332      0.141269
      3.70621      8.25857     10.73401        -0.069574     -0.143115     -0.040424
      0.84932     10.09198     11.75057         0.069414      0.075760     -0.068741
      3.11394     10.03750     12.47923         0.167199      0.064156     -0.001404
      0.03682      8.91787     13.79993        -0.143149      0.154025      0.352949
      2.45631      1.00025     13.91542        -0.083323      0.085327     -0.024721
      2.32561      8.95542     14.62561         0.099505     -0.106873     -0.216997
     -0.56464     10.73384     15.47702         0.200565      0.197617     -0.383600
      1.72169     10.74701     16.30632        -0.158997     -0.096301     -0.406160
     -1.33158      9.66019     17.63880        -0.061373     -0.049373     -0.080541
      1.05129      1.65792     17.85027         0.050450     -0.059971     -0.107878
      0.97667      9.69745     18.34432        -0.124444     -0.154001      0.051357
      4.18040     11.42060     19.21031        -0.157358      0.122962     -0.104910
      2.93623     18.10710      9.13830         0.050813     -0.078837      0.041902
      0.65256     10.65499      9.44905        -0.084346      0.024737     -0.017186
     -0.55213      6.88239      9.56895        -0.055271     -0.053563      0.057849
      5.63655      1.76853     10.37138        -0.036675     -0.043240     -0.041747
      1.44933     16.66010     10.64472        -0.065435      0.043512     -0.071047
     -1.59988     10.66707     10.66861         0.070683      0.023447      0.004507
      0.38715     12.44600     11.11618         0.008412      0.045676      0.012107
      2.20729     14.31598     11.28826        -0.032255     -0.010165     -0.012740
      4.13348      5.99362     11.47595         0.031556      0.062186     -0.013496
     -0.08112      7.69952     11.75034         0.078796      0.190143      0.541574
      4.12170      0.18727     12.43943        -0.039899      0.105093      0.016596
     -0.79452     11.20631     13.07325        -0.171313      0.004622     -0.066860
      3.95047      7.77625     13.20277        -0.027061      0.319264     -0.050512
      4.18555      2.51213     14.26421         0.055353      0.013771      0.159126
      0.05686     17.40854     14.46569         0.113105      0.016714      0.109781
      3.24203     11.28271     14.52754         0.012013     -0.094748     -0.043253
     -1.00789     13.08816     14.87931        -0.091730     -0.082548     -0.083170
      0.75235     14.94612     15.17521         0.086984     -0.000152      0.034525
      2.75415      6.64993     15.20893         0.068279     -0.033630      0.051610
      4.66357      8.40903     15.57743        -0.099843      0.065614      0.043056
      2.72945      0.89677     16.26652        -0.083203     -0.247132      0.117891
      3.86989     11.91666     16.79591         0.080947     -0.029830      0.077031
      2.50478      8.39006     16.96137         0.097617      0.075845      0.068321
      2.69552      3.27376     17.97893        -0.048002     -0.024127      0.058202
     -1.38981     17.98862     18.09827         0.019895      0.014720      0.138166
      1.97839     11.80643     18.53481         0.054739      0.045670      0.127036
      3.46626     13.76667     18.64921         0.000161     -0.024591      0.038701
     -0.71345     15.59132     18.65757        -0.023560     -0.049646      0.001425
      0.94825      7.43277     18.79846         0.039431      0.037902      0.107940
      3.12014      9.23814     19.27869        -0.034012     -0.071516      0.057184
     -0.08465     14.71905     10.25949        -0.131461     -0.086686      0.123299
     -1.47424     15.60103     14.24379         0.057626     -0.276049      0.343267
      3.06006     16.27724     18.46712        -0.022292      0.058965      0.013851
      1.59661      1.08938      8.81691        -0.032948      0.040899      0.004426
      3.08573     15.51725      8.80974         0.223146      0.117050      0.122288
      2.61615     12.29852      9.63335        -0.140696     -0.296337     -0.012074
     -0.34198      4.42160     10.26883        -0.001892     -0.014588     -0.040681
     -1.66093     13.69907     12.29593         0.105162      0.182495     -0.377708
      1.73202      5.98492     12.72782        -0.145206     -0.171934     -0.664691
      0.12223      1.77986     12.92177         0.208085     -0.041009     -0.132186
      1.94356     16.26802     13.13094        -0.037139     -0.017060     -0.348019
      1.37474     12.88062     13.55200        -0.199997      0.348632      0.607831
      4.49220      5.09062     13.89773        -0.038202     -0.081921      0.527896
      3.08377     14.40857     16.12301         0.320075      0.176231      0.094853
      0.29675      6.62485     16.32098        -0.047392     -0.032597      0.102488
      4.84614      2.39756     16.83391         0.039234      0.038246      0.039044
      0.68401     16.92927     16.99097        -0.014421      0.108572      0.109661
     -0.15485     13.14148     18.18274        -0.057575      0.050553     -0.067557
      2.93701      5.82979     18.29166        -0.106797     -0.063543     -0.069901
      1.52000     14.70745     20.10532         0.029156      0.096901     -0.148576
      4.77721      7.34594     20.05500         0.013642     -0.007712     -0.049321
     -0.09460     16.81241      8.11319        -0.061250     -0.217251     -0.417488
      2.70503      3.10450     11.32969         0.071675     -0.008028     -0.166612
     -1.49792     17.48843     11.67053        -0.015776     -0.070666     -0.105296
      1.38615      3.80568     15.23856        -0.076860     -0.332068     -0.270206
      3.25216     18.23885     15.47418        -0.046538     -0.127088      0.280449
     -0.17026      4.53775     18.89997         0.132857      0.124712     -0.009054
 -----------------------------------------------------------------------------------
    total drift:                                0.002591      0.043755     -0.021893
```

The slab's point 2, which is its lowest:

```
       N       E                     dE             d eps       ncg     rms          rms(c)
DAV:   1    -0.110914235406E+04   -0.11091E+04   -0.66631E-05  7035   0.566E-02    0.116E-01
DAV:   2    -0.110914237650E+04   -0.22443E-04   -0.55451E-05  6525   0.791E-02    0.902E-02
DAV:   3    -0.110914252150E+04   -0.14500E-03   -0.30656E-04 10410   0.126E-01    0.567E-02
DAV:   4    -0.110914253155E+04   -0.10048E-04   -0.15013E-04  8790   0.979E-02    0.364E-02
DAV:   5    -0.110914256559E+04   -0.34038E-04   -0.42407E-05  6075   0.472E-02    0.275E-02
DAV:   6    -0.110914265336E+04   -0.87775E-04   -0.30900E-05  5700   0.575E-02    0.116E-02
DAV:   7    -0.110914271003E+04   -0.56673E-04   -0.23953E-05  5835   0.461E-02    0.857E-03
DAV:   8    -0.110914278923E+04   -0.79193E-04   -0.18646E-05  5790   0.411E-02    0.567E-03
DAV:   9    -0.110914287818E+04   -0.88955E-04   -0.40522E-05  6135   0.370E-02    0.642E-03
DAV:  10    -0.110914291059E+04   -0.32410E-04   -0.19252E-05  5805   0.374E-02    0.667E-03
DAV:  11    -0.110914290391E+04    0.66817E-05   -0.93985E-06  5535   0.306E-02
   1 F= -.11091429E+04 E0= -.11090827E+04  d E =-.120397E+00

  FREE ENERGIE OF THE ION-ELECTRON SYSTEM (eV)
  ---------------------------------------------------
  free  energy   TOTEN  =     -1109.14290391 eV

  energy  without entropy=    -1109.02250736  energy(sigma->0) =    -1109.08270563

 dipolmoment           0.000000      0.000000      0.344010 electrons x Angstroem

 POSITION                                       TOTAL-FORCE (eV/Angst)
 -----------------------------------------------------------------------------------
     -0.95460      8.99124      8.91689         0.005920      0.002564      0.007141
      1.32129      8.38625     10.00498         0.018842      0.041878     -0.010251
      3.84269      0.29519     10.09362        -0.017714      0.003712     -0.030626
      3.67889      8.19043     10.70759        -0.033801     -0.025452      0.001882
      0.85719     10.08467     11.72468         0.017544     -0.010878      0.025819
      3.11394     10.03750     12.47923         0.118457     -0.021284     -0.028860
      0.03682      8.91787     13.79993        -0.138031      0.170968      0.342334
      2.45631      1.00025     13.91542        -0.067294      0.099535     -0.056425
      2.32561      8.95542     14.62561         0.068396     -0.130508     -0.205498
     -0.56464     10.73384     15.47702         0.192703      0.152032     -0.431577
      1.72169     10.74701     16.30632        -0.230137     -0.119250     -0.284506
     -1.39306      9.65351     17.63337         0.022012      0.034086      0.032183
      1.05371      1.63963     17.82294        -0.027982      0.030665      0.003741
      0.92354      9.67917     18.34614        -0.052651     -0.002682     -0.011022
      4.10150     11.44263     19.18491         0.034643      0.003889     -0.000890
      3.00355     18.04622      9.12587         0.022536     -0.013533      0.017595
      0.59530     10.59907      9.42001         0.002437     -0.015417      0.002733
     -0.58979      6.83151      9.58493         0.006907     -0.019974      0.008733
      5.70587      1.72207     10.33742        -0.015543      0.025679      0.014304
      1.44858     16.62300     10.60842        -0.019217     -0.006576     -0.011238
     -1.57449     10.57957     10.69025         0.016608      0.022182     -0.004060
      0.36628     12.42836     11.10650         0.017529     -0.020974      0.032372
      2.20150     14.26136     11.20080         0.031902     -0.007388      0.009174
      4.14672      5.96889     11.48438        -0.002779      0.031635      0.004951
     -0.08112      7.69952     11.75034         0.029815      0.166677      0.554150
      4.12170      0.18727     12.43943        -0.024437      0.086828      0.066174
     -0.79452     11.20631     13.07325        -0.101131     -0.050659     -0.075517
      3.95047      7.77625     13.20277        -0.027144      0.275566     -0.073723
      4.18555      2.51213     14.26421         0.052876      0.022364      0.158838
      0.05686     17.40854     14.46569         0.121390      0.005478      0.118693
      3.24203     11.28271     14.52754        -0.010655     -0.084494     -0.098469
     -1.00789     13.08816     14.87931        -0.080055     -0.081152     -0.030277
      0.75235     14.94612     15.17521         0.078271      0.068785      0.073310
      2.75415      6.64993     15.20893         0.029557     -0.016645      0.137384
      4.66357      8.40903     15.57743        -0.086012      0.052545     -0.015800
      2.72945      0.89677     16.26652        -0.014243     -0.193757      0.077714
      3.85099     11.90814     16.79652        -0.008642     -0.006725      0.005473
      2.52827      8.42851     16.97249         0.002315     -0.011602      0.010547
      2.69092      3.23685     18.00184        -0.014640      0.013299     -0.010679
     -1.38898     18.00082     18.15865        -0.007119     -0.014353     -0.004360
      1.90383     11.81222     18.56535        -0.006120      0.031102      0.009057
      3.41050     13.76909     18.65639         0.009455      0.006361     -0.014440
     -0.77936     15.58574     18.59866        -0.006135     -0.006736      0.021000
      1.01548      7.44230     18.84986         0.010005      0.005681     -0.009495
      3.07207      9.23602     19.31361         0.002922     -0.047153     -0.006814
     -0.13811     14.72554     10.29440        -0.019394     -0.009840     -0.042164
     -1.47424     15.60103     14.24379         0.021234     -0.249731      0.274229
      3.02678     16.33572     18.47750         0.004589     -0.014468      0.008244
      1.66750      1.04867      8.78101        -0.003509     -0.015069      0.012459
      3.28573     15.48415      8.89965         0.011528      0.053950      0.075919
      2.60109     12.09852      9.68578        -0.058854     -0.033832     -0.033032
     -0.36279      4.36583     10.23202         0.038924      0.034094      0.006907
     -1.66093     13.69907     12.29593        -0.064040      0.171957     -0.329930
      1.73202      5.98492     12.72782        -0.092063     -0.221644     -0.656258
      0.12223      1.77986     12.92177         0.280071     -0.023469     -0.232073
      1.94356     16.26802     13.13094         0.010343     -0.071084     -0.509693
      1.37474     12.88062     13.55200        -0.264628      0.334527      0.482691
      4.49220      5.09062     13.89773        -0.033402     -0.116852      0.533535
      3.08377     14.40857     16.12301         0.278223      0.241893      0.098252
      0.30143      6.63961     16.35863        -0.004525      0.034619     -0.048719
      4.85564      2.41400     16.84204         0.001543      0.011239      0.000988
      0.67519     16.97377     17.01443         0.028608     -0.016336     -0.014537
     -0.20924     13.15125     18.11487        -0.030210      0.003008     -0.010450
      2.93526      5.79780     18.21891         0.030751     -0.008512     -0.018542
      1.45060     14.78522     20.03481         0.008510      0.007972     -0.032412
      4.78246      7.35462     20.00043        -0.007143      0.012474      0.039681
     -0.02801     16.76678      8.05605         0.058883     -0.068862     -0.039094
      2.72991      3.08822     11.26806        -0.017170     -0.000419      0.029752
     -1.48294     17.49864     11.64736        -0.004914     -0.053655      0.033587
      1.38615      3.80568     15.23856        -0.077686     -0.307417     -0.290796
      3.25216     18.23885     15.47418        -0.033538     -0.122446      0.305072
     -0.13302      4.56117     18.89947         0.016309     -0.018413      0.035611
 -----------------------------------------------------------------------------------
    total drift:                                0.030955     -0.002075     -0.025329
```

For each point the relaxation's driver returned the following. Its force is the largest on a free atom, after the crystal's are taken off.

| Point | Energy (eV) | Work added back (eV) | Largest force (eV/Å) | Surface energy (J/m²) | Expected further fall (J/m²) | Electronic cycles |
| --- | --- | --- | --- | --- | --- | --- |
| 1 | −1108.9090 | 0.0243 | 0.472 | 1.1295 | 0.0121 | 6 |
| 2 | −1109.0827 | 0.0201 | 0.092 | 1.1170 | 0.0006 | 11 |

At the lowest point, γ = (E_slab + W − N e_crystal)/2A = (−1109.0827 + (0.0201) − 72 × (−15.62478))/(2 × 114.19) = 0.06972 eV/Å², or 1.117 J/m². PET-MAD gave 1.241. The largest force on a held atom is 0.70 eV/Å. The relaxation ends here, since a further step is expected to gain under 0.004 J/m².

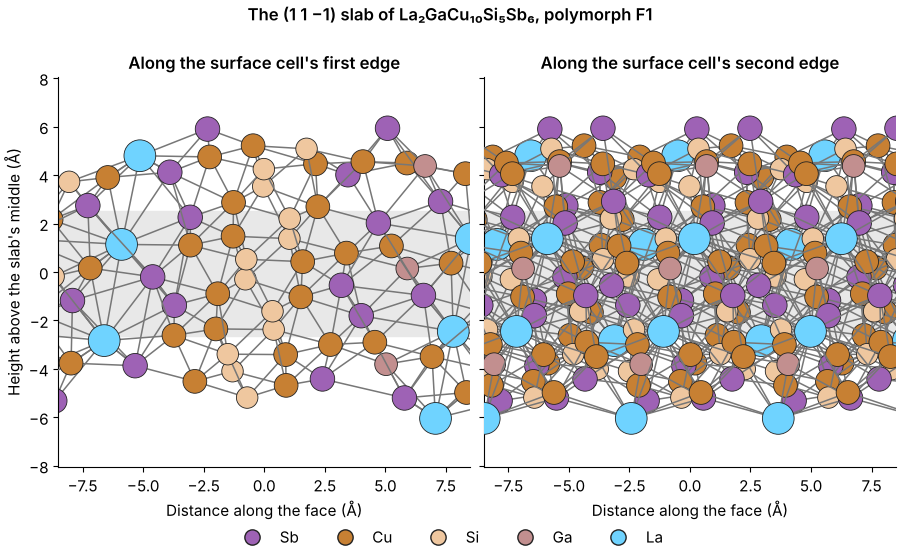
The (1 1 −1) slab at its lowest point in DFT, seen edge on from two directions, with vacuum above and below. The grey band spans the atoms that were held where the crystal has them.

To test the thickness, the same cut is relaxed in PET-MAD with more repeats and a deeper skin of free atoms, in the cut's own symmetry. It returned:

| Atoms | Thickness (Å) | Energy (eV) | Crystal's energy per atom (eV) | γ (J/m²) |
| --- | --- | --- | --- | --- |
| 72 | 12.56 | −351.8533 | −5.132454 | 1.2406 |
| 96 | 16.39 | −475.1844 | −5.132454 | 1.2299 |

Once relaxed it has Sb outermost on top and La below. The atom that moved most is Sb 63, by 0.88 Å. The atoms are numbered in the order of VASP's output. In the table x and y lie in the face and z is the height above the slab's middle, all in Å. The move is from the atom's place in the crystal, and a positive outward move is away from the middle. Neighbours are counted out to the bonds' cutoffs.

| Atom | x | y | z | Move | Outward | Neighbours in the crystal, as cut and relaxed |
| --- | --- | --- | --- | --- | --- | --- |
| Si 1 | 5.182 | 8.991 | −5.184 | 0.800 | −0.265 | 7, 4, 5 |
| Si 2 | 1.321 | 8.386 | −4.096 | 0.210 | −0.032 | 7, 5, 6 |
| Si 3 | 3.843 | 0.295 | −4.007 | 0.009 | −0.005 | 10, 9, 9 |
| Si 4 | 3.679 | 8.190 | −3.393 | 0.113 | +0.091 | 8, 8, 8 |
| Si 5 | 0.857 | 10.085 | −2.376 | 0.101 | −0.075 | 8, 8, 8 |
| Si 6 | 3.114 | 10.037 | −1.622 | held |  | 7, 7, 7 |
| Si 7 | 0.037 | 8.918 | −0.301 | held |  | 7, 7, 7 |
| Si 8 | 2.456 | 1.000 | −0.186 | held |  | 10, 10, 10 |
| Si 9 | 2.326 | 8.955 | 0.525 | held |  | 8, 8, 8 |
| Si 10 | −0.565 | 10.734 | 1.376 | held |  | 8, 8, 8 |
| Si 11 | 1.722 | 10.747 | 2.205 | held |  | 7, 7, 7 |
| Si 12 | −1.393 | 9.654 | 3.532 | 0.046 | +0.006 | 7, 7, 7 |
| Si 13 | 1.054 | 1.640 | 3.722 | 0.107 | +0.080 | 10, 7, 7 |
| Si 14 | 0.924 | 9.679 | 4.245 | 0.108 | −0.107 | 8, 6, 6 |
| Si 15 | 4.101 | 11.443 | 5.084 | 0.143 | −0.119 | 8, 5, 6 |
| Cu 16 | 3.004 | 18.046 | −4.975 | 0.587 | −0.514 | 12, 8, 8 |
| Cu 17 | 0.595 | 10.599 | −4.681 | 0.202 | −0.174 | 10, 6, 6 |
| Cu 18 | −0.590 | 6.832 | −4.516 | 0.375 | −0.209 | 10, 6, 6 |
| Cu 19 | 5.706 | 1.722 | −3.764 | 0.181 | +0.100 | 10, 9, 9 |
| Cu 20 | 1.449 | 16.623 | −3.493 | 0.082 | +0.030 | 10, 10, 10 |
| Cu 21 | −1.574 | 10.580 | −3.411 | 0.073 | +0.010 | 8, 8, 8 |
| Cu 22 | 0.366 | 12.428 | −2.994 | 0.076 | −0.054 | 10, 9, 9 |
| Cu 23 | 2.201 | 14.261 | −2.900 | 0.160 | +0.147 | 8, 8, 8 |
| Cu 24 | 4.147 | 5.969 | −2.617 | 0.106 | −0.103 | 9, 8, 8 |
| Cu 25 | −0.081 | 7.700 | −2.351 | held |  | 8, 8, 8 |
| Cu 26 | 4.122 | 0.187 | −1.662 | held |  | 12, 12, 12 |
| Cu 27 | −0.795 | 11.206 | −1.028 | held |  | 10, 10, 10 |
| Cu 28 | 3.950 | 7.776 | −0.898 | held |  | 10, 10, 10 |
| Cu 29 | 4.186 | 2.512 | 0.163 | held |  | 10, 10, 10 |
| Cu 30 | 0.057 | 17.409 | 0.365 | held |  | 10, 10, 10 |
| Cu 31 | 3.242 | 11.283 | 0.427 | held |  | 8, 8, 8 |
| Cu 32 | −1.008 | 13.088 | 0.778 | held |  | 10, 10, 9 |
| Cu 33 | 0.752 | 14.946 | 1.074 | held |  | 8, 8, 7 |
| Cu 34 | 2.754 | 6.650 | 1.108 | held |  | 9, 9, 9 |
| Cu 35 | 4.664 | 8.409 | 1.476 | held |  | 8, 8, 8 |
| Cu 36 | 2.729 | 0.897 | 2.166 | held |  | 12, 11, 11 |
| Cu 37 | 3.851 | 11.908 | 2.696 | 0.144 | −0.104 | 10, 10, 10 |
| Cu 38 | 2.528 | 8.429 | 2.871 | 0.086 | −0.057 | 10, 10, 10 |
| Cu 39 | 2.691 | 3.237 | 3.901 | 0.137 | −0.089 | 10, 7, 7 |
| Cu 40 | −1.389 | 18.001 | 4.058 | 0.186 | −0.134 | 10, 6, 6 |
| Cu 41 | 1.904 | 11.812 | 4.464 | 0.282 | +0.211 | 8, 6, 7 |
| Cu 42 | 3.410 | 13.769 | 4.555 | 0.331 | −0.050 | 10, 8, 8 |
| Cu 43 | −0.779 | 15.586 | 4.498 | 0.433 | −0.404 | 8, 6, 6 |
| Cu 44 | 1.015 | 7.442 | 4.749 | 0.402 | −0.186 | 9, 7, 7 |
| Cu 45 | 3.072 | 9.236 | 5.213 | 0.249 | −0.091 | 8, 6, 7 |
| Ga 46 | −0.138 | 14.726 | −3.807 | 0.214 | +0.122 | 8, 7, 7 |
| Ga 47 | −1.474 | 15.601 | 0.143 | held |  | 8, 8, 8 |
| Ga 48 | 3.027 | 16.336 | 4.377 | 0.475 | +0.407 | 8, 7, 7 |
| Sb 49 | 1.667 | 1.049 | −5.320 | 0.350 | +0.314 | 11, 7, 6 |
| Sb 50 | 3.286 | 15.484 | −5.201 | 0.414 | +0.404 | 12, 9, 8 |
| Sb 51 | 2.601 | 12.099 | −4.415 | 0.185 | +0.039 | 10, 6, 6 |
| Sb 52 | −0.363 | 4.366 | −3.869 | 0.196 | −0.161 | 12, 8, 8 |
| Sb 53 | −1.661 | 13.699 | −1.805 | held |  | 12, 12, 11 |
| Sb 54 | 1.732 | 5.985 | −1.373 | held |  | 9, 9, 10 |
| Sb 55 | 0.122 | 1.780 | −1.179 | held |  | 11, 11, 11 |
| Sb 56 | 1.944 | 16.268 | −0.970 | held |  | 12, 12, 12 |
| Sb 57 | 1.375 | 12.881 | −0.549 | held |  | 10, 10, 10 |
| Sb 58 | 4.492 | 5.091 | −0.203 | held |  | 12, 12, 13 |
| Sb 59 | 3.084 | 14.409 | 2.022 | held |  | 12, 12, 11 |
| Sb 60 | 0.301 | 6.640 | 2.258 | 0.207 | −0.196 | 9, 9, 9 |
| Sb 61 | 4.856 | 2.414 | 2.741 | 0.120 | +0.093 | 11, 10, 9 |
| Sb 62 | 0.675 | 16.974 | 2.913 | 0.136 | +0.056 | 12, 11, 10 |
| Sb 63 | −0.209 | 13.151 | 4.014 | 0.878 | +0.736 | 10, 10, 7 |
| Sb 64 | 2.935 | 5.798 | 4.118 | 0.521 | +0.494 | 12, 11, 9 |
| Sb 65 | 1.451 | 14.785 | 5.934 | 0.420 | +0.085 | 12, 5, 5 |
| Sb 66 | −1.354 | 7.355 | 5.899 | 0.489 | −0.382 | 9, 4, 4 |
| La 67 | −0.028 | 16.767 | −6.045 | 0.253 | −0.236 | 21, 9, 9 |
| La 68 | 2.730 | 3.088 | −2.833 | 0.152 | +0.143 | 18, 16, 16 |
| La 69 | −1.483 | 17.499 | −2.454 | 0.032 | 0.000 | 21, 21, 21 |
| La 70 | 1.386 | 3.806 | 1.138 | held |  | 18, 18, 18 |
| La 71 | 3.252 | 18.239 | 1.373 | held |  | 21, 20, 20 |
| La 72 | −0.133 | 4.561 | 4.798 | 0.214 | −0.166 | 18, 10, 10 |

These are the cut slab's bonds that have an atom within 2 Å of the outermost ones, with the same pairs of atoms after relaxing.

| Bond | Count | Mean and range as cut (Å) | Relaxed (Å) |
| --- | --- | --- | --- |
| Cu–Cu | 15 | 2.642 (2.56 to 2.96) | 2.580 (2.39 to 2.77) |
| Cu–Ga | 3 | 2.505 (2.38 to 2.63) | 2.490 (2.42 to 2.60) |
| Cu–La | 8 | 3.375 (3.16 to 3.71) | 3.264 (2.95 to 3.68) |
| Cu–Sb | 28 | 2.700 (2.57 to 2.83) | 2.726 (2.52 to 3.58) |
| Ga–La | 2 | 3.234 (3.23) | 3.297 (3.03 to 3.56) |
| Ga–Sb | 4 | 2.871 (2.73 to 3.01) | 2.933 (2.70 to 3.14) |
| La–La | 2 | 4.134 (4.13) | 3.989 (3.94 to 4.03) |
| La–Sb | 12 | 3.452 (3.33 to 3.95) | 3.425 (3.17 to 3.91) |
| Sb–Sb | 13 | 3.561 (3.13 to 3.88) | 3.728 (3.00 to 4.15) |
| Cu–Si | 20 | 2.467 (2.30 to 2.59) | 2.398 (2.29 to 2.57) |
| La–Si | 2 | 3.284 (3.28 to 3.29) | 3.237 (3.14 to 3.33) |
| Sb–Si | 1 | 2.654 (2.65) | 2.650 (2.65) |
| Si–Si | 6 | 2.502 (2.43 to 2.54) | 2.453 (2.42 to 2.47) |

No surface stress is taken from this slab, since a held atom is under more than 0.5 eV/Å or has lost a neighbour.

By Tersoff and Hamann's rule, an STM's current follows the density of the states between the Fermi level and the bias, at the tip. The tip is set to follow the density that those states have on average 2.5 Å above the outermost atom, or 8 times their largest near 5 Å if that is more. From VASP's partial densities the program returned:

| States | Window on the slab's zero (eV) | Levels in it | Density followed (e/Å³) | Lowest and highest tip (Å) | Corrugation (Å) |
| --- | --- | --- | --- | --- | --- |
| filled | 0.01 to 0.51 | 57 | 1.25e−04 | −0.32 and 3.30 | 3.62 |
| empty | 0.51 to 1.01 | 49 | 1.59e−04 | 0.00 and 3.39 | 3.39 |

The tip is kept between −2.0 and 5 Å. An image that rests on few levels depends on the k-mesh.

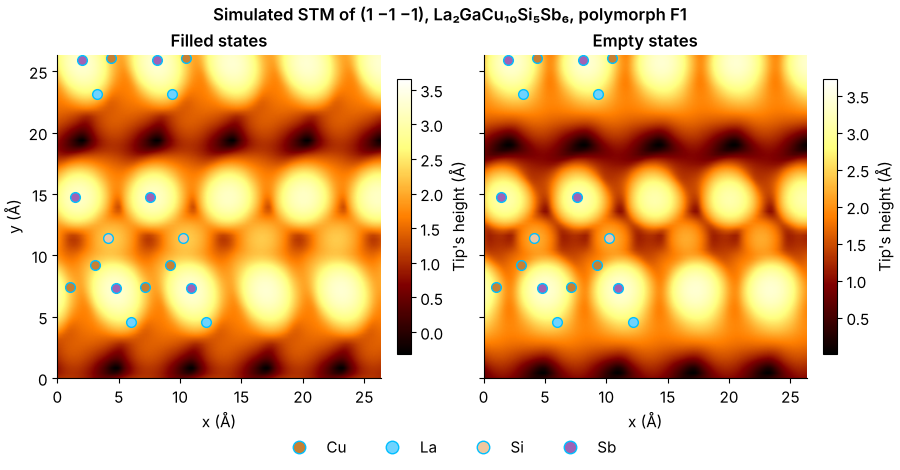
The (1 1 −1) slab's upper side, which is (1 −1 −1), in a simulated constant-current STM, from its filled and empty states within 0.5 eV of the Fermi level. Heights are from the outermost atom, and the atoms within 1.2 Å of that are marked in the left half.

### What the slabs give

| Face | DFT (J/m²) | PET-MAD (J/m²) | Ratio | 2γ in DFT (meV/Å²) |
| --- | --- | --- | --- | --- |
| (100) | 0.826 | 0.957 | 0.86 | 103.1 |
| (001) | 0.903 | 0.981 | 0.92 | 112.7 |
| (1 1 −1) | 1.117 | 1.241 | 0.90 | 139.4 |

The errors of (100) in J/m² are 0.000 for further relaxation, 0.006 for the thickness and 0.001 for the mesh, which combine as √(0.000² + 0.006² + 0.001²) = 0.006. The errors of (001) in J/m² are 0.013 for further relaxation, 0.005 for the thickness, 0.130 for a rearrangement that molecules set off and 0.001 for the mesh, which combine as √(0.013² + 0.005² + 0.130² + 0.001²) = 0.131. The errors of (1 1 −1) in J/m² are 0.001 for further relaxation, 0.011 for the thickness and 0.001 for the mesh, which combine as √(0.001² + 0.011² + 0.001²) = 0.011. The mesh's was found on (100), and is taken for every face. The error bars cover further relaxation, the thickness and the mesh, and on (001) alone a rearrangement that molecules set off. They don't cover the functional's own error.

The least work that parts the crystal along (100) is that of making two faces, 2γ = 1.652 J/m². A real crack takes more.

### Result

Of the 3 faces calculated in r²SCAN+rVV10, the lowest is (100) at 0.83 ± 0.01 J/m², with Sb and Cu outermost on top and Sb below. Its cut breaks 8 Sb–Sb bonds, 1 Ga–Sb bond, 4 Cu–Sb bonds, 4 La–Sb bonds, 4 Cu–Si bonds, 6 Cu–Cu bonds, 5 Cu–La bonds and 1 La–Si bond in each surface cell. Making two such faces takes 2γ = 1.65 J/m², or 103 meV/Å². Next come (001) at 0.90 ± 0.13 and (1 1 −1) at 1.12 ± 0.01 J/m². Within the error bars (100) ties with (001). PET-MAD gives 0.96, 0.98 and 1.24 for these. The error bars cover further relaxation, the thickness and the mesh, and on (001) alone a rearrangement that molecules set off. They don't cover the functional's own error. In PET-MAD the 12 faces run from 0.96 to 1.27 J/m².

By PET-MAD's energies the equilibrium crystal has the most area on (001) (29% of its area), (1 1 −1) (18%) and (100) (13%), with a mean of 1.08 J/m².

### Limits

The faces are clean, in vacuum and at 0 K, and have the crystal's own composition. A rearrangement that one shake missed, a reconstruction in a larger cell, another termination or adsorbed molecules could lower them. The relaxation of (001) ended with forces of up to 0.31 eV/Å. Its next step was expected to gain 0.013 J/m², and later ones could gain more. (001) has one DFT point, at PET-MAD's geometry. The two sides of (100) differ, so its energy is their mean. The two sides of (001) differ, so its energy is their mean. The two sides of (1 1 −1) differ, so its energy is their mean. In PET-MAD an atom moves over 2 Å on (201), (101) and (203), which may be a reaction. DFT didn't check that, and the ranking depends on it.

Further known sources of error: the slab's atoms that were held still.

## Native point defects in polymorph F1 of La₂GaCu₁₀Si₅Sb₆

### The set-up

The host is state F1-1, which belongs to polymorph F1. Its space group is Cm, with 24 atoms in its smallest cell.

Each defect is put in a supercell of 120 atoms, whose edges are 11.56, 11.84 and 18.36 Å and whose angles are 92.3°, 85.4° and 119.2°. A defect lies 11.56 Å from its nearest image. The supercell's vectors are the rows (−1, −2, 0), (3, 1, 0) and (0, 0, 1) in the small cell's. The cell is held at the perfect crystal's size and shape, as suits a dilute defect, and all the atoms move, with no symmetry imposed.

The energies are from VASP in r²SCAN+rVV10, with plane waves to 330 eV and lighter PAW datasets than the crystal's own relaxation had, as is usual for supercells. The supercell's k-mesh is 2×2×1, with a Gaussian smearing of 0.1 eV. The atoms are relaxed on it. A mesh with one more point along each axis then gives the energies that are used, and the difference measures their error. VASP's output for the small cell, with these settings, ended as follows.

```
       N       E                     dE             d eps       ncg     rms          rms(c)
...
DAV:   9    -0.376918089337E+03   -0.26060E-01   -0.23566E-01 21378   0.427E+00    0.102E+00
DAV:  10    -0.376904745638E+03    0.13344E-01   -0.54094E-02 16536   0.398E+00    0.478E-01
DAV:  11    -0.376902131947E+03    0.26137E-02   -0.53833E-02 22278   0.343E+00    0.237E-01
DAV:  12    -0.376903130500E+03   -0.99855E-03   -0.14183E-02 20505   0.127E+00    0.170E-01
DAV:  13    -0.376902674648E+03    0.45585E-03   -0.33736E-03 17931   0.108E+00    0.511E-02
DAV:  14    -0.376902805063E+03   -0.13042E-03   -0.13615E-03 19533   0.333E-01    0.316E-02
DAV:  15    -0.376902824379E+03   -0.19316E-04   -0.21470E-04 16860   0.163E-01    0.191E-02
DAV:  16    -0.376902829272E+03   -0.48933E-05   -0.54186E-05 11955   0.872E-02
   1 F= -.37690283E+03 E0= -.37688492E+03  d E =-.358185E-01

  free  energy   TOTEN  =      -376.90282927 eV
  energy  without entropy=     -376.86701075  energy(sigma->0) =     -376.88492001
```

VASP's last iterations for it, and its energy in eV, were these.

```
       N       E                     dE             d eps       ncg     rms          rms(c)
...
DAV:   5    -0.188443668060E+04   -0.80283E-03   -0.37479E-02  6624   0.127E+00    0.140E-01
DAV:   6    -0.188443762766E+04   -0.94706E-03   -0.13364E-02  5600   0.773E-01    0.138E-01
DAV:   7    -0.188443783792E+04   -0.21027E-03   -0.59692E-03  4976   0.534E-01    0.814E-02
DAV:   8    -0.188443837644E+04   -0.53851E-03   -0.75521E-03  6608   0.321E-01    0.714E-02
DAV:   9    -0.188443807713E+04    0.29931E-03   -0.52647E-03  6144   0.217E-01    0.295E-02
DAV:  10    -0.188443813579E+04   -0.58667E-04   -0.60852E-04  2848   0.871E-02
   1 F= -.18844381E+04 E0= -.18843460E+04  d E =-.184333E+00

  free  energy   TOTEN  =     -1884.43813579 eV
  energy  without entropy=    -1884.25380311  energy(sigma->0) =    -1884.34596945
```

With the second sampling of k, which measures the error of the first, it gave this.

```
   1 F= -.18844846E+04 E0= -.18843950E+04  d E =-.179124E+00
```

With these settings the largest force in the small cell was 0.044 eV/Å, so its atoms were relaxed again, which left 0.076 eV/Å on a 9×6×2 mesh. The perfect supercell's energy is −1884.3460 eV, or −15.7029 eV per atom, against −376.8849/24 = −15.7035 from the small cell on that mesh. On the denser mesh the supercell's is −1884.3950 eV, which is the one that the defects are compared with. The runs have no spin.

A defect's formation energy is

E_f = E_defect − E_perfect − Σ n_i μ_i,

where n_i atoms of element i are added from a reservoir at the chemical potential μ_i. With no gap to speak of in these runs, the electrons screen any charge, so only neutral cells are needed.

### The chemical potentials

The potentials must add up to the crystal's energy, and mustn't be so high that another phase would grow instead. From the competing phases that the structure search had relaxed in its learned potential, those that bound this region were picked, with the pure elements, and calculated with the supercells' settings. Each takes the form that that potential puts lowest at 0 K, or a nearly equal one, so molecular elements are solids or lone molecules with no thermal energy. A phase whose cell had already been relaxed in DFT, for the crystal's stability, keeps that cell, and only its atoms move. A large or difficult phase's cell was relaxed in the machine-learned potential that the table names, and only its atoms in DFT.

VASP's last line for each phase is this, with the cell that it's for.

```
La4             1 F= -.11818223E+03 E0= -.11816702E+03  d E =-.304259E-01
Ga16Cu36        1 F= -.56284120E+03 E0= -.56282931E+03  d E =-.237858E-01
Ga1Sb1          1 F= -.36969764E+02 E0= -.36969764E+02  d E =-.371029E-34
Cu2Sb4La2       1 F= -.18909128E+03 E0= -.18908524E+03  d E =-.120848E-01
Sb2             1 F= -.51084000E+02 E0= -.51083653E+02  d E =-.693604E-03
Si2             1 F= -.17403130E+02 E0= -.17403130E+02  d E =-.161723E-09
Ga4             1 F= -.44131000E+02 E0= -.44128874E+02  d E =-.425191E-02
Cu1             1 F= -.10538473E+02 E0= -.10537720E+02  d E =-.150611E-02
Ga2Cu6          1 F= -.86251801E+02 E0= -.86246200E+02  d E =-.112036E-01
Cu16Si4         1 F= -.20518809E+03 E0= -.20518206E+03  d E =-.120640E-01
La2Cu18Si8      1 F= -.32720615E+03 E0= -.32719069E+03  d E =-.309161E-01
Cu4Sb2          1 F= -.93124926E+02 E0= -.93119811E+02  d E =-.102291E-01
Sb2Cu2          1 F= -.72053681E+02 E0= -.72048141E+02  d E =-.110806E-01
```

A phase's energy is its E0 over its atoms, and its formation energy is that less the pure elements' in the same proportions. For the crystal that is −15.7035 − (0.2083 × (−8.7016) + 0.4167 × (−10.5377) + 0.0417 × (−11.0322) + 0.2500 × (−25.5418) + 0.0833 × (−29.5418)) = −0.193 eV per atom.

| Phase | Space group | Energy (eV/atom) | Formation energy (eV/atom) | In the learned potential | Source |
|---|---|---|---|---|---|
| La | P6_3/mmc | −29.5418 | 0.000 | 0.000 | DFT |
| Ga₄Cu₉ | P-43m | −10.8236 | −0.134 | −0.155 | DFT, in PET-MAD's cell |
| GaSb | F-43m | −18.4849 | −0.198 | −0.225 | DFT |
| LaCuSb₂ | P4/nmm | −23.6357 | −0.845 | −0.869 | DFT |
| Sb | R-3m | −25.5418 | 0.000 | 0.000 | DFT |
| Si | Fd-3m | −8.7016 | 0.000 | 0.000 | DFT |
| Ga | Cmce | −11.0322 | 0.000 | 0.000 | DFT |
| Cu | Fm-3m | −10.5377 | 0.000 | 0.000 | DFT |
| GaCu₃ | Pmmn | −10.7808 | −0.119 | −0.145 | DFT |
| Cu₄Si | P2_13 | −10.2591 | −0.089 | −0.088 | DFT |
| LaCu₉Si₄ | I4/mcm | −11.6854 | −0.315 | −0.293 | DFT |
| Cu₂Sb | P4/nmm | −15.5200 | 0.019 | −0.087 | DFT |
| CuSb | P6_3/mmc | −18.0120 | 0.028 | −0.066 | DFT |
| La₂GaCu₁₀Si₅Sb₆ | Cm | −15.7035 | −0.193 |  | DFT |

With these settings the crystal lies 148 meV per atom above a mixture of GaSb, LaCuSb₂, Sb, Si and LaCu₉Si₄, so no chemical potentials make it stable. A choice has to be made, and the one made here is to raise every other phase by those 148 meV per atom. The crystal then just touches that mixture, and the potentials can move only as far as the mixture's own can. This describes a metastable crystal that is kept from splitting, and a potential can exceed its pure element's by that much.

Writing Δμ for a potential less the pure element's, the crystal requires 0.2083 Δμ(Si) + 0.4167 Δμ(Cu) + 0.0417 Δμ(Ga) + 0.2500 Δμ(Sb) + 0.0833 Δμ(La) = −0.193 eV. The region's corners are these, in eV.

| Δμ(Si) | Δμ(Cu) | Δμ(Ga) | Δμ(Sb) | Δμ(La) | Phases that it touches |
|---|---|---|---|---|---|
| 0.15 | 0.02 | −0.25 | 0.15 | −3.10 | GaSb, LaCuSb₂, Sb, Si, LaCu₉Si₄ |

So the neighbouring phases leave the potentials no room, and there is only one condition, fixed by those rival phases.

### Choosing each defect's site

The small cell has 24 distinct sites. Its vectors are (0.000, −4.134, 0.000), (−5.778, 2.067, 0.000) and (1.486, 0.000, −18.295) Å.

| Site | Fractional coordinates | In the small cell | Nearest atom (Å) |
|---|---|---|---|
| Si1 | 0.873 0.745 0.384 | 1 |  |
| Si2 | 0.082 0.164 0.378 | 1 |  |
| Si3 | 0.476 0.952 0.958 | 1 |  |
| Si4 | 0.601 0.202 0.458 | 1 |  |
| Si5 | 0.392 0.784 0.465 | 1 |  |
| Cu1 | 0.368 0.736 0.598 | 1 |  |
| Cu2 | 0.542 0.085 0.695 | 1 |  |
| Cu3 | 0.183 0.365 0.504 | 1 |  |
| Cu4 | 0.645 0.290 0.036 | 1 |  |
| Cu5 | 0.062 0.123 0.929 | 1 |  |
| Cu6 | 0.496 0.993 0.834 | 1 |  |
| Cu7 | 0.292 0.584 0.339 | 1 |  |
| Cu8 | 0.661 0.322 0.329 | 1 |  |
| Cu9 | 0.813 0.626 0.515 | 1 |  |
| Cu10 | 0.105 0.210 0.248 | 1 |  |
| Ga1 | 0.343 0.687 0.739 | 1 |  |
| Sb1 | 0.446 0.891 0.237 | 1 |  |
| Sb2 | 0.752 0.503 0.656 | 1 |  |
| Sb3 | 0.100 0.199 0.786 | 1 |  |
| Sb4 | 0.692 0.383 0.178 | 1 |  |
| Sb5 | 0.023 0.047 0.600 | 1 |  |
| Sb6 | 0.268 0.537 0.010 | 1 |  |
| La1 | 0.960 0.919 0.095 | 1 |  |
| La2 | 0.794 0.589 0.869 | 1 |  |

No interstitial was tried. Every vacancy and antisite was first relaxed, shaken and neutral, in the potential PET-MAD, with the far atoms held, and the lowest site of each kind went on to DFT. The table gives the energy that it returned for each, in eV, with a star where the relaxation hadn't ended. The perfect supercell's was −588.799.

| Defect | Sites | Chosen |
|---|---|---|
| Si vacancy | Si1 −581.575; Si2 −581.522; Si3 −581.846; Si4 −581.625; Si5 −581.684 | Si3 |
| Si-on-Cu antisite | Cu1 −588.913; Cu2 −589.379; Cu3 −589.302; Cu4 −589.043; Cu5 −589.174; Cu6 −589.121; Cu7 −589.448; Cu8 −589.224; Cu9 −589.038; Cu10 −589.412 | Cu7 |
| Si-on-Ga antisite | Ga1 −590.937 | Ga1 |
| Si-on-Sb antisite | Sb1 −589.350; Sb2 −589.986; Sb3 −590.004; Sb4 −589.428; Sb5 −589.764; Sb6 −590.037 | Sb6 |
| Si-on-La antisite | La1 −584.633; La2 −585.078 | La2 |
| Cu vacancy | Cu1 −584.078; Cu2 −584.434; Cu3 −583.913; Cu4 −584.187; Cu5 −583.887; Cu6 −584.095; Cu7 −583.817; Cu8 −583.668; Cu9 −583.697; Cu10 −583.645 | Cu2 |
| Cu-on-Si antisite | Si1 −586.847; Si2 −586.940; Si3 −586.389; Si4 −586.934; Si5 −587.168 | Si5 |
| Cu-on-Ga antisite | Ga1 −589.436 | Ga1 |
| Cu-on-Sb antisite | Sb1 −587.544; Sb2 −588.591; Sb3 −587.974; Sb4 −587.423; Sb5 −588.031; Sb6 −587.599 | Sb2 |
| Cu-on-La antisite | La1 −583.533; La2 −583.852 | La2 |
| Ga vacancy | Ga1 −584.842 | Ga1 |
| Ga-on-Si antisite | Si1 −586.508; Si2 −586.442; Si3 −586.164; Si4 −586.463; Si5 −586.507 | Si1 |
| Ga-on-Cu antisite | Cu1 −587.035; Cu2 −587.477; Cu3 −587.316; Cu4 −587.299; Cu5 −587.331; Cu6 −587.161; Cu7 −587.471; Cu8 −587.243; Cu9 −587.030; Cu10 −587.490 | Cu10 |
| Ga-on-Sb antisite | Sb1 −587.451; Sb2 −587.938; Sb3 −587.791; Sb4 −587.382; Sb5 −587.960; Sb6 −587.383 | Sb5 |
| Ga-on-La antisite | La1 −582.874; La2 −583.316 | La2 |
| Sb vacancy | Sb1 −583.479; Sb2 −583.994; Sb3 −583.028; Sb4 −583.171; Sb5 −583.955; Sb6 −582.550 | Sb2 |
| Sb-on-Si antisite | Si1 −586.919; Si2 −586.629; Si3 −586.933; Si4 −586.835; Si5 −586.612 | Si3 |
| Sb-on-Cu antisite | Cu1 −586.526; Cu2 −587.389; Cu3 −586.907; Cu4 −586.993; Cu5 −586.950; Cu6 −586.503; Cu7 −587.279; Cu8 −586.688; Cu9 −586.413; Cu10 −587.682 | Cu10 |
| Sb-on-Ga antisite | Ga1 −589.055 | Ga1 |
| Sb-on-La antisite | La1 −583.979; La2 −584.045 | La2 |
| La vacancy | La1 −579.437; La2 −579.976 | La2 |
| La-on-Si antisite | Si1 −588.930; Si2 −588.815; Si3 −585.730; Si4 −588.429; Si5 −588.493 | Si1 |
| La-on-Cu antisite | Cu1 −589.237; Cu2 −589.580; Cu3 −589.266*; Cu4 −588.687; Cu5 −587.605; Cu6 −586.558; Cu7 −590.483; Cu8 −589.541*; Cu9 −589.581; Cu10 −589.907 | Cu7 |
| La-on-Ga antisite | Ga1 −589.986 | Ga1 |
| La-on-Sb antisite | Sb1 −591.619; Sb2 −590.678; Sb3 −589.388; Sb4 −590.905; Sb5 −592.201; Sb6 −588.284 | Sb5 |

Together these 120 relaxations took 3 min of wall time on 60 CPU cores.

### The defects, one by one

Each energy's error bar adds these in quadrature, in this order: its change with the second sampling of k, and the energy that the optimiser still expected to gain, or that of the last three steps where a large force was left. The sum goes up to the next 0.01 eV, unless it's within 0.003 eV of the one below, and is never under 0.01 eV. In VASP's lines F is the free energy and E0 the energy without smearing, which is the one used, and the count of steps starts again whenever the program did.

#### The Si vacancy, on site Si3

##### Charge 0

VASP printed this energy after each step of the relaxation, in eV, and then these last iterations.

```
   1 F= -.18746279E+04 E0= -.18745391E+04  d E =-.177454E+00
   1 F= -.18747949E+04 E0= -.18747113E+04  d E =-.187479E+04
   2 F= -.18748285E+04 E0= -.18747456E+04  d E =-.187483E+04
   3 F= -.18748477E+04 E0= -.18747645E+04  d E =-.187485E+04
   4 F= -.18748538E+04 E0= -.18747713E+04  d E =-.187485E+04
   5 F= -.18748577E+04 E0= -.18747752E+04  d E =-.187486E+04
   6 F= -.18748586E+04 E0= -.18747764E+04  d E =-.187486E+04
   7 F= -.18748599E+04 E0= -.18747776E+04  d E =-.187486E+04
   8 F= -.18748598E+04 E0= -.18747773E+04  d E =-.187486E+04
   9 F= -.18748596E+04 E0= -.18747772E+04  d E =-.187486E+04
  10 F= -.18748602E+04 E0= -.18747778E+04  d E =-.187486E+04
   1 F= -.18748601E+04 E0= -.18747779E+04  d E =-.164455E+00

       N       E                     dE             d eps       ncg     rms          rms(c)
...
DAV:   4    -0.187485732659E+04    0.77887E-02   -0.70625E-02  6056   0.307E+00    0.318E-01
DAV:   5    -0.187485862976E+04   -0.13032E-02   -0.31626E-02  6144   0.145E+00    0.193E-01
DAV:   6    -0.187485945948E+04   -0.82972E-03   -0.15767E-02  5656   0.111E+00    0.154E-01
DAV:   7    -0.187485967284E+04   -0.21335E-03   -0.75984E-03  4704   0.642E-01    0.860E-02
DAV:   8    -0.187485995465E+04   -0.28181E-03   -0.41186E-03  4496   0.317E-01    0.602E-02
DAV:   9    -0.187486009139E+04   -0.13674E-03   -0.20423E-03  4176   0.209E-01
   1 F= -.18748601E+04 E0= -.18747779E+04  d E =-.164455E+00

  free  energy   TOTEN  =     -1874.86009139 eV
  energy  without entropy=    -1874.69563646  energy(sigma->0) =    -1874.77786392
```

It started from PET-MAD's structure, slightly shaken. In 12 steps F fell by 0.23 eV, E0 ended at −1874.7779 eV, and the largest force ended at 0.050 eV/Å.

Its atoms are Si 1 to 24, Cu 25 to 74, Ga 75 to 79, Sb 80 to 109 and La 110 to 119. These are the relaxed atoms nearest to the defect, and any others that moved far.

| Atom | From the defect (Å) | Offset x, y, z (Å) | Moved (Å) |
|---|---|---|---|
| Cu40 | 0.68 | −0.10 0.00 0.68 | 1.62 |
| Cu68 | 2.10 | −1.72 0.00 −1.21 | 0.25 |
| Sb91 | 2.35 | 2.23 0.00 −0.74 | 0.33 |
| Cu69 | 2.46 | −1.12 2.17 0.26 | 0.30 |
| Cu29 | 2.46 | −1.12 −2.17 0.26 | 0.29 |
| La112 | 3.29 | 0.44 −2.08 −2.52 | 0.07 |
| La114 | 3.29 | 0.44 2.08 −2.52 | 0.07 |
| La115 | 3.39 | 2.00 2.14 1.71 | 0.13 |
| La113 | 3.40 | 2.00 −2.15 1.71 | 0.13 |
| Sb106 | 3.59 | −1.28 1.79 2.83 | 0.59 |
| Sb82 | 3.59 | −1.28 −1.79 2.84 | 0.59 |
| Ga76 | 3.81 | 0.92 0.00 3.70 | 0.42 |
| Sb109 | 4.06 | −3.34 2.04 −1.07 | 0.11 |
| Sb85 | 4.06 | −3.34 −2.04 −1.07 | 0.11 |

Cu40 has moved to within 0.68 Å of the emptied site, so the defect has ended as Cu on the Si site. Its own old place is the empty one.

E_defect − E_perfect = −1874.7779 − (−1884.3460) = 9.568 eV.

With the second sampling of k the same atoms gave this.

```
   1 F= -.18747464E+04 E0= -.18746623E+04  d E =-.168202E+00
```

There the difference is −1874.6623 − (−1884.3950) = 9.733 eV, which is the one used, as that mesh is denser. The error bar is √(0.165² + 0.001²), which is rounded to 0.17 eV.

Against the pure elements, E_f = 9.733 + (−8.702) = 1.03 ± 0.17 eV. It becomes 1.03 + (0.15) = 1.18 eV when fixed by the rival phases.

#### The Si-on-Cu antisite, on site Cu7

##### Charge 0

VASP printed this energy after each step of the relaxation, in eV, and then these last iterations.

```
   1 F= -.18814425E+04 E0= -.18813310E+04  d E =-.223035E+00
   1 F= -.18815297E+04 E0= -.18814239E+04  d E =-.188153E+04
   2 F= -.18815449E+04 E0= -.18814391E+04  d E =-.188154E+04
   3 F= -.18815537E+04 E0= -.18814481E+04  d E =-.188155E+04
   4 F= -.18815559E+04 E0= -.18814507E+04  d E =-.188156E+04
   5 F= -.18815571E+04 E0= -.18814515E+04  d E =-.188156E+04
   6 F= -.18815582E+04 E0= -.18814528E+04  d E =-.188156E+04
   7 F= -.18815576E+04 E0= -.18814524E+04  d E =-.188156E+04
   8 F= -.18815570E+04 E0= -.18814521E+04  d E =-.188156E+04
   9 F= -.18815604E+04 E0= -.18814554E+04  d E =-.188156E+04
  10 F= -.18815605E+04 E0= -.18814555E+04  d E =-.188156E+04
  11 F= -.18815615E+04 E0= -.18814564E+04  d E =-.188156E+04
  12 F= -.18815609E+04 E0= -.18814559E+04  d E =-.188156E+04
   1 F= -.18815578E+04 E0= -.18814530E+04  d E =-.209490E+00

       N       E                     dE             d eps       ncg     rms          rms(c)
...
DAV:   7    -0.188155524619E+04   -0.33669E-02   -0.58384E-02  5232   0.152E+00    0.225E-01
DAV:   8    -0.188155629475E+04   -0.10486E-02   -0.21315E-02  5248   0.956E-01    0.129E-01
DAV:   9    -0.188155758046E+04   -0.12857E-02   -0.14921E-02  5936   0.495E-01    0.143E-01
DAV:  10    -0.188155780912E+04   -0.22866E-03   -0.31500E-03  5280   0.152E-01    0.125E-01
DAV:  11    -0.188155794694E+04   -0.13782E-03   -0.28789E-03  4960   0.199E-01    0.886E-02
DAV:  12    -0.188155777939E+04    0.16755E-03   -0.20923E-03  4504   0.211E-01
   1 F= -.18815578E+04 E0= -.18814530E+04  d E =-.209490E+00

  free  energy   TOTEN  =     -1881.55777939 eV
  energy  without entropy=    -1881.34828895  energy(sigma->0) =    -1881.45303417
```

It started from PET-MAD's structure, slightly shaken. In 14 steps F fell by 0.12 eV, E0 ended at −1881.4530 eV, and the largest force ended at 0.043 eV/Å.

Its atoms are Si 1 to 26, Cu 27 to 75, Ga 76 to 80, Sb 81 to 110 and La 111 to 120. These are the relaxed atoms nearest to the defect, and any others that moved far.

| Atom | From the defect (Å) | Offset x, y, z (Å) | Moved (Å) |
|---|---|---|---|
| Si11 (the defect's) | 0.00 | 0.00 0.00 0.00 | 0.21 |
| Cu45 | 2.48 | 2.00 0.00 1.46 | 0.07 |
| Si12 | 2.48 | −0.79 2.10 −1.07 | 0.05 |
| Si6 | 2.49 | −0.79 −2.10 −1.08 | 0.05 |
| Cu43 | 2.57 | 1.55 −2.05 −0.01 | 0.02 |
| Cu53 | 2.58 | 1.55 2.05 −0.01 | 0.01 |
| Sb87 | 2.64 | −1.97 0.00 1.75 | 0.14 |
| Si10 | 2.67 | −0.89 0.00 −2.52 | 0.02 |
| Si7 | 2.80 | 2.64 0.00 −0.92 | 0.09 |
| Cu39 | 3.57 | 1.58 0.00 −3.21 | 0.03 |
| Sb96 | 3.63 | 0.94 2.10 2.81 | 0.05 |
| Sb90 | 3.63 | 0.94 −2.10 2.81 | 0.04 |
| Si23 | 3.92 | −3.22 2.05 −0.90 | 0.02 |
| Si2 | 3.92 | −3.22 −2.06 −0.90 | 0.03 |

E_defect − E_perfect = −1881.4530 − (−1884.3460) = 2.893 eV.

With the second sampling of k the same atoms gave this.

```
   1 F= -.18816745E+04 E0= -.18815725E+04  d E =-.204096E+00
```

There the difference is −1881.5725 − (−1884.3950) = 2.822 eV, which is the one used, as that mesh is denser. The error bar is √(0.070² + 0.008²), which is rounded to 0.07 eV.

Against the pure elements, E_f = 2.822 − (−8.702) + (−10.538) = 0.99 ± 0.07 eV. It becomes 0.99 − (0.15) + (0.02) = 0.86 eV when fixed by the rival phases.

#### The Si-on-Ga antisite, on site Ga1

##### Charge 0

VASP printed this energy after each step of the relaxation, in eV, and then these last iterations.

```
   1 F= -.18814298E+04 E0= -.18813154E+04  d E =-.228832E+00
   1 F= -.18815206E+04 E0= -.18814113E+04  d E =-.188152E+04
   2 F= -.18815336E+04 E0= -.18814247E+04  d E =-.188153E+04
   3 F= -.18815388E+04 E0= -.18814310E+04  d E =-.188154E+04
   4 F= -.18815412E+04 E0= -.18814346E+04  d E =-.188154E+04
   5 F= -.18815425E+04 E0= -.18814362E+04  d E =-.188154E+04
   6 F= -.18815429E+04 E0= -.18814364E+04  d E =-.188154E+04
   7 F= -.18815342E+04 E0= -.18814279E+04  d E =-.188153E+04
   8 F= -.18815431E+04 E0= -.18814370E+04  d E =-.188154E+04
   9 F= -.18815423E+04 E0= -.18814362E+04  d E =-.188154E+04
  10 F= -.18815436E+04 E0= -.18814374E+04  d E =-.188154E+04
  11 F= -.18815432E+04 E0= -.18814372E+04  d E =-.188154E+04
  12 F= -.18815374E+04 E0= -.18814316E+04  d E =-.188154E+04
   1 F= -.18815375E+04 E0= -.18814316E+04  d E =-.211718E+00

       N       E                     dE             d eps       ncg     rms          rms(c)
DAV:   1    -0.188153814401E+04   -0.18815E+04   -0.50573E-03  5496   0.448E-01    0.939E-02
DAV:   2    -0.188153811524E+04    0.28771E-04   -0.78505E-03  5488   0.100E+00    0.123E-01
DAV:   3    -0.188153745055E+04    0.66469E-03   -0.20131E-03  3840   0.663E-01    0.230E-02
DAV:   4    -0.188153748504E+04   -0.34495E-04   -0.40716E-04  3304   0.115E-01
   1 F= -.18815375E+04 E0= -.18814316E+04  d E =-.211718E+00

  free  energy   TOTEN  =     -1881.53748504 eV
  energy  without entropy=    -1881.32576739  energy(sigma->0) =    -1881.43162622
```

It started from PET-MAD's structure, slightly shaken. In 14 steps F fell by 0.11 eV, E0 ended at −1881.4316 eV, and the largest force ended at 0.079 eV/Å.

Its atoms are Si 1 to 26, Cu 27 to 76, Ga 77 to 80, Sb 81 to 110 and La 111 to 120. These are the relaxed atoms nearest to the defect, and any others that moved far.

| Atom | From the defect (Å) | Offset x, y, z (Å) | Moved (Å) |
|---|---|---|---|
| Si11 (the defect's) | 0.00 | 0.00 0.00 0.00 | 0.14 |
| Cu42 | 2.30 | −1.51 −0.01 −1.74 | 0.07 |
| Cu68 | 2.37 | −2.25 0.01 0.75 | 0.01 |
| Cu37 | 2.51 | −0.41 0.00 2.48 | 0.04 |
| Sb94 | 2.65 | 1.05 2.02 1.36 | 0.08 |
| Sb88 | 2.66 | 1.05 −2.03 1.35 | 0.09 |
| Sb89 | 3.19 | 3.03 −0.01 −1.00 | 0.09 |
| La116 | 3.26 | 0.85 2.03 −2.40 | 0.06 |
| La114 | 3.26 | 0.84 −2.05 −2.40 | 0.06 |
| Sb107 | 3.62 | −2.81 2.08 −0.95 | 0.03 |
| Sb83 | 3.63 | −2.81 −2.09 −0.96 | 0.03 |
| Sb85 | 3.91 | −2.18 −2.09 2.48 | 0.04 |
| Sb109 | 3.92 | −2.18 2.10 2.49 | 0.05 |
| Cu38 | 4.13 | 3.52 −2.04 0.72 | 0.04 |

E_defect − E_perfect = −1881.4316 − (−1884.3460) = 2.914 eV.

With the second sampling of k the same atoms gave this.

```
   1 F= -.18816098E+04 E0= -.18815112E+04  d E =-.197134E+00
```

There the difference is −1881.5112 − (−1884.3950) = 2.884 eV, which is the one used, as that mesh is denser. The error bar is √(0.031² + 0.012²), which is rounded to 0.03 eV.

Against the pure elements, E_f = 2.884 − (−8.702) + (−11.032) = 0.55 ± 0.03 eV. It becomes 0.55 − (0.15) + (−0.25) = 0.16 eV when fixed by the rival phases.

#### The Si-on-Sb antisite, on site Sb6

##### Charge 0

VASP printed this energy after each step of the relaxation, in eV, and then these last iterations.

```
   1 F= -.18674258E+04 E0= -.18673336E+04  d E =-.184287E+00
   1 F= -.18674940E+04 E0= -.18674046E+04  d E =-.186749E+04
   2 F= -.18675080E+04 E0= -.18674187E+04  d E =-.186751E+04
   3 F= -.18675121E+04 E0= -.18674231E+04  d E =-.186751E+04
   4 F= -.18675135E+04 E0= -.18674248E+04  d E =-.186751E+04
   5 F= -.18675135E+04 E0= -.18674252E+04  d E =-.186751E+04
   6 F= -.18675155E+04 E0= -.18674270E+04  d E =-.186752E+04
   7 F= -.18675152E+04 E0= -.18674266E+04  d E =-.186752E+04
   8 F= -.18675161E+04 E0= -.18674278E+04  d E =-.186752E+04
   9 F= -.18675157E+04 E0= -.18674275E+04  d E =-.186752E+04
  10 F= -.18675165E+04 E0= -.18674282E+04  d E =-.186752E+04
  11 F= -.18675166E+04 E0= -.18674282E+04  d E =-.186752E+04
  12 F= -.18675168E+04 E0= -.18674285E+04  d E =-.186752E+04
   1 F= -.18675165E+04 E0= -.18674283E+04  d E =-.176375E+00

       N       E                     dE             d eps       ncg     rms          rms(c)
...
DAV:   4    -0.186751432560E+04    0.20114E-02   -0.69746E-02  6392   0.211E+00    0.289E-01
DAV:   5    -0.186751548810E+04   -0.11625E-02   -0.24898E-02  6296   0.132E+00    0.188E-01
DAV:   6    -0.186751634446E+04   -0.85636E-03   -0.16181E-02  6032   0.104E+00    0.141E-01
DAV:   7    -0.186751608615E+04    0.25830E-03   -0.11649E-02  5824   0.561E-01    0.788E-02
DAV:   8    -0.186751640898E+04   -0.32283E-03   -0.54059E-03  6144   0.273E-01    0.669E-02
DAV:   9    -0.186751652640E+04   -0.11742E-03   -0.15911E-03  3904   0.153E-01
   1 F= -.18675165E+04 E0= -.18674283E+04  d E =-.176375E+00

  free  energy   TOTEN  =     -1867.51652640 eV
  energy  without entropy=    -1867.34015097  energy(sigma->0) =    -1867.42833869
```

It started from PET-MAD's structure, slightly shaken. In 14 steps F fell by 0.09 eV, E0 ended at −1867.4283 eV, and the largest force ended at 0.055 eV/Å.

Its atoms are Si 1 to 26, Cu 27 to 76, Ga 77 to 81, Sb 82 to 110 and La 111 to 120. These are the relaxed atoms nearest to the defect, and any others that moved far.

| Atom | From the defect (Å) | Offset x, y, z (Å) | Moved (Å) |
|---|---|---|---|
| Si11 (the defect's) | 0.00 | 0.00 0.00 0.00 | 0.10 |
| Cu50 | 2.36 | 1.34 1.88 −0.48 | 0.27 |
| Cu40 | 2.36 | 1.34 −1.88 −0.48 | 0.27 |
| Si8 | 2.37 | −2.22 0.00 0.83 | 0.20 |
| Cu41 | 2.43 | 2.10 0.00 1.23 | 0.30 |
| La114 | 3.23 | −0.42 −2.05 2.46 | 0.06 |
| La116 | 3.23 | −0.42 2.05 2.46 | 0.06 |
| La115 | 3.27 | −1.97 2.04 −1.62 | 0.07 |
| La113 | 3.27 | −1.97 −2.04 −1.62 | 0.07 |
| Sb91 | 3.89 | 1.18 −2.04 −3.09 | 0.05 |
| Sb96 | 3.89 | 1.18 2.05 −3.09 | 0.04 |
| Si3 | 3.97 | 3.27 −2.06 0.88 | 0.09 |
| Si24 | 3.97 | 3.27 2.06 0.88 | 0.09 |
| La119 | 4.07 | 3.72 0.00 −1.64 | 0.02 |

E_defect − E_perfect = −1867.4283 − (−1884.3460) = 16.918 eV.

With the second sampling of k the same atoms gave this.

```
   1 F= -.18675359E+04 E0= -.18674527E+04  d E =-.166454E+00
```

There the difference is −1867.4527 − (−1884.3950) = 16.942 eV, which is the one used, as that mesh is denser. The error bar is √(0.025² + 0.001²), which is rounded to 0.03 eV.

Against the pure elements, E_f = 16.942 − (−8.702) + (−25.542) = 0.10 ± 0.03 eV. It becomes 0.10 − (0.15) + (0.15) = 0.10 eV when fixed by the rival phases.

#### The Si-on-La antisite, on site La2

##### Charge 0

VASP printed this energy after each step of the relaxation, in eV, and then these last iterations.

```
   1 F= -.18590892E+04 E0= -.18590112E+04  d E =-.156090E+00
   1 F= -.18591884E+04 E0= -.18591184E+04  d E =-.185919E+04
   2 F= -.18592074E+04 E0= -.18591369E+04  d E =-.185921E+04
   3 F= -.18592176E+04 E0= -.18591469E+04  d E =-.185922E+04
   4 F= -.18592088E+04 E0= -.18591380E+04  d E =-.185921E+04
   5 F= -.18592206E+04 E0= -.18591505E+04  d E =-.185922E+04
   6 F= -.18592199E+04 E0= -.18591500E+04  d E =-.185922E+04
   7 F= -.18592212E+04 E0= -.18591509E+04  d E =-.185922E+04
   8 F= -.18592216E+04 E0= -.18591515E+04  d E =-.185922E+04
   9 F= -.18592244E+04 E0= -.18591543E+04  d E =-.185922E+04
  10 F= -.18592249E+04 E0= -.18591549E+04  d E =-.185922E+04
  11 F= -.18592253E+04 E0= -.18591552E+04  d E =-.185923E+04
  12 F= -.18592255E+04 E0= -.18591553E+04  d E =-.185923E+04
   1 F= -.18592260E+04 E0= -.18591559E+04  d E =-.140134E+00

       N       E                     dE             d eps       ncg     rms          rms(c)
...
DAV:   4    -0.185922443535E+04   -0.50393E-02   -0.88291E-02  7144   0.156E+00    0.233E-01
DAV:   5    -0.185922546627E+04   -0.10309E-02   -0.21701E-02  5936   0.100E+00    0.155E-01
DAV:   6    -0.185922587961E+04   -0.41335E-03   -0.14166E-02  5728   0.692E-01    0.103E-01
DAV:   7    -0.185922579318E+04    0.86435E-04   -0.74426E-03  5912   0.351E-01    0.513E-02
DAV:   8    -0.185922607889E+04   -0.28571E-03   -0.27683E-03  5288   0.178E-01    0.566E-02
DAV:   9    -0.185922599137E+04    0.87524E-04   -0.12284E-03  3624   0.126E-01
   1 F= -.18592260E+04 E0= -.18591559E+04  d E =-.140134E+00

  free  energy   TOTEN  =     -1859.22599137 eV
  energy  without entropy=    -1859.08585781  energy(sigma->0) =    -1859.15592459
```

It started from PET-MAD's structure, slightly shaken. In 14 steps F fell by 0.14 eV, E0 ended at −1859.1559 eV, and the largest force ended at 0.033 eV/Å.

Its atoms are Si 1 to 26, Cu 27 to 76, Ga 77 to 81, Sb 82 to 111 and La 112 to 120. These are the relaxed atoms nearest to the defect, and any others that moved far.

| Atom | From the defect (Å) | Offset x, y, z (Å) | Moved (Å) |
|---|---|---|---|
| Si11 (the defect's) | 0.00 | 0.00 0.00 0.00 | 0.97 |
| Cu31 | 2.41 | −2.26 −0.07 −0.86 | 0.19 |
| Cu42 | 2.63 | −1.47 1.97 0.93 | 0.05 |
| Si8 | 2.63 | −1.04 2.01 −1.34 | 0.02 |
| Si19 | 2.69 | −1.02 −2.11 −1.33 | 0.02 |
| Cu62 | 2.70 | −1.47 −2.07 0.93 | 0.05 |
| Ga78 | 3.14 | 0.26 1.81 2.55 | 0.24 |
| Ga80 | 3.21 | 0.26 −1.93 2.55 | 0.24 |
| Sb93 | 3.30 | 1.47 1.96 −2.21 | 0.10 |
| Sb84 | 3.35 | −2.80 −0.05 1.82 | 0.08 |
| Sb105 | 3.40 | 1.47 −2.10 −2.23 | 0.08 |
| La114 | 3.88 | −0.62 −0.06 −3.83 | 0.04 |
| Sb90 | 3.98 | 2.97 1.95 1.80 | 0.10 |
| Sb102 | 4.05 | 2.98 −2.06 1.81 | 0.10 |

E_defect − E_perfect = −1859.1559 − (−1884.3460) = 25.190 eV.

With the second sampling of k the same atoms gave this.

```
   1 F= -.18592015E+04 E0= -.18591217E+04  d E =-.159492E+00
```

There the difference is −1859.1217 − (−1884.3950) = 25.273 eV, which is the one used, as that mesh is denser. The error bar is √(0.083² + 0.000²), which is rounded to 0.09 eV.

Against the pure elements, E_f = 25.273 − (−8.702) + (−29.542) = 4.43 ± 0.09 eV. It becomes 4.43 − (0.15) + (−3.10) = 1.18 eV when fixed by the rival phases.

#### The Cu vacancy, on site Cu2

##### Charge 0

VASP printed this energy after each step of the relaxation, in eV, and then these last iterations.

```
   1 F= -.18739227E+04 E0= -.18738305E+04  d E =-.184379E+00
   1 F= -.18740225E+04 E0= -.18739364E+04  d E =-.187402E+04
   2 F= -.18740327E+04 E0= -.18739474E+04  d E =-.187403E+04
   3 F= -.18740415E+04 E0= -.18739566E+04  d E =-.187404E+04
   4 F= -.18740377E+04 E0= -.18739530E+04  d E =-.187404E+04
   5 F= -.18739064E+04 E0= -.18738249E+04  d E =-.187391E+04
   6 F= -.18740317E+04 E0= -.18739464E+04  d E =-.187403E+04
   7 F= -.18740342E+04 E0= -.18739486E+04  d E =-.187403E+04
   8 F= -.18740364E+04 E0= -.18739504E+04  d E =-.187404E+04
   9 F= -.18740366E+04 E0= -.18739505E+04  d E =-.187404E+04
  10 F= -.18740377E+04 E0= -.18739519E+04  d E =-.187404E+04
   1 F= -.18740379E+04 E0= -.18739521E+04  d E =-.171532E+00

       N       E                     dE             d eps       ncg     rms          rms(c)
...
DAV:   4    -0.187403452377E+04    0.37684E-03   -0.13127E-01  6872   0.283E+00    0.404E-01
DAV:   5    -0.187403606752E+04   -0.15438E-02   -0.43433E-02  6304   0.175E+00    0.226E-01
DAV:   6    -0.187403703089E+04   -0.96337E-03   -0.15936E-02  5568   0.117E+00    0.175E-01
DAV:   7    -0.187403719053E+04   -0.15964E-03   -0.86480E-03  5232   0.817E-01    0.928E-02
DAV:   8    -0.187403774849E+04   -0.55796E-03   -0.67459E-03  5720   0.346E-01    0.615E-02
DAV:   9    -0.187403785704E+04   -0.10855E-03   -0.15025E-03  3536   0.181E-01
   1 F= -.18740379E+04 E0= -.18739521E+04  d E =-.171532E+00

  free  energy   TOTEN  =     -1874.03785704 eV
  energy  without entropy=    -1873.86632481  energy(sigma->0) =    -1873.95209093
```

It started from PET-MAD's structure, slightly shaken. In 12 steps F fell by 0.12 eV, E0 ended at −1873.9521 eV, and the largest force ended at 0.049 eV/Å.

Its atoms are Si 1 to 25, Cu 26 to 74, Ga 75 to 79, Sb 80 to 109 and La 110 to 119. These are the relaxed atoms nearest to the defect, and any others that moved far.

| Atom | From the defect (Å) | Offset x, y, z (Å) | Moved (Å) |
|---|---|---|---|
| Ga75 | 2.26 | 2.13 0.00 −0.76 | 0.24 |
| Sb87 | 2.42 | −2.30 0.01 0.74 | 0.17 |
| Sb90 | 2.56 | 0.09 1.98 1.62 | 0.14 |
| Sb102 | 2.56 | 0.08 −1.99 1.61 | 0.13 |
| Cu26 | 2.57 | 1.86 0.00 1.77 | 0.03 |
| Sb100 | 2.64 | −0.51 −2.02 −1.62 | 0.08 |
| Sb88 | 2.65 | −0.51 2.03 −1.63 | 0.07 |
| Cu31 | 2.68 | 0.68 0.00 −2.59 | 0.06 |
| Sb81 | 3.92 | 3.27 −2.05 0.68 | 0.04 |
| Sb105 | 3.93 | 3.27 2.06 0.68 | 0.04 |
| Ga78 | 4.02 | −3.39 −2.01 −0.80 | 0.07 |
| Ga76 | 4.03 | −3.39 2.02 −0.80 | 0.06 |
| Cu46 | 4.14 | −0.02 4.14 0.00 | 0.02 |
| La113 | 4.15 | −2.65 0.01 −3.19 | 0.02 |

E_defect − E_perfect = −1873.9521 − (−1884.3460) = 10.394 eV.

With the second sampling of k the same atoms gave this.

```
   1 F= -.18740577E+04 E0= -.18739807E+04  d E =-.154006E+00
```

There the difference is −1873.9807 − (−1884.3950) = 10.414 eV, which is the one used, as that mesh is denser. The error bar is √(0.020² + 0.004²), which is rounded to 0.02 eV.

Against the pure elements, E_f = 10.414 + (−10.538) = −0.12 ± 0.02 eV. It becomes −0.12 + (0.02) = −0.10 eV when fixed by the rival phases.

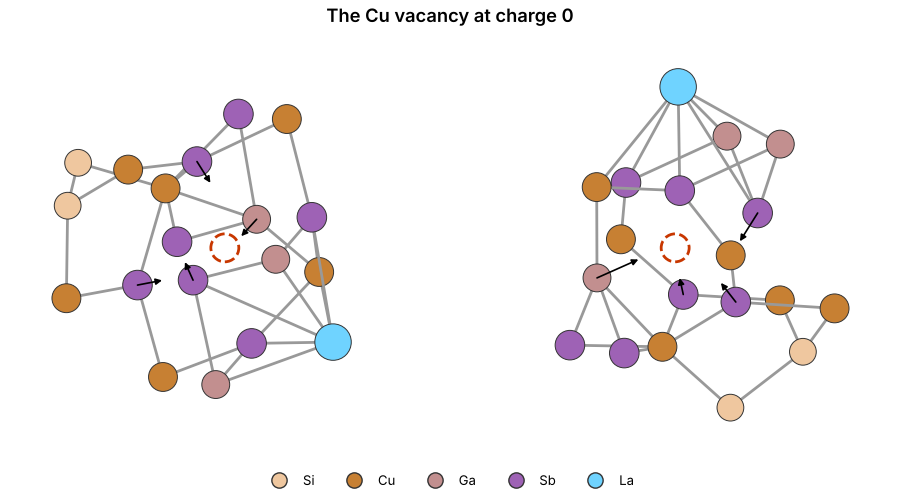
The relaxed atoms within 4.5 Å of the Cu vacancy at charge 0, in two views. The dashed ring is the site that was emptied. An arrow starts at an atom's new place and shows the move that brought it there, 5 times enlarged, where that is over 0.1 Å.

#### The Cu-on-Si antisite, on site Si5

##### Charge 0

VASP printed this energy after each step of the relaxation, in eV, and then these last iterations.

```
   1 F= -.18862896E+04 E0= -.18862175E+04  d E =-.144313E+00
   1 F= -.18863769E+04 E0= -.18863087E+04  d E =-.188638E+04
   2 F= -.18863984E+04 E0= -.18863311E+04  d E =-.188640E+04
   3 F= -.18864048E+04 E0= -.18863365E+04  d E =-.188640E+04
   4 F= -.18864082E+04 E0= -.18863401E+04  d E =-.188641E+04
   5 F= -.18864096E+04 E0= -.18863414E+04  d E =-.188641E+04
   6 F= -.18864092E+04 E0= -.18863409E+04  d E =-.188641E+04
   7 F= -.18864116E+04 E0= -.18863431E+04  d E =-.188641E+04
   8 F= -.18864066E+04 E0= -.18863378E+04  d E =-.188641E+04
   9 F= -.18864093E+04 E0= -.18863408E+04  d E =-.188641E+04
  10 F= -.18864039E+04 E0= -.18863354E+04  d E =-.188640E+04
  11 F= -.18864121E+04 E0= -.18863436E+04  d E =-.188641E+04
   1 F= -.18864116E+04 E0= -.18863430E+04  d E =-.137118E+00

       N       E                     dE             d eps       ncg     rms          rms(c)
...
DAV:   5    -0.188640713415E+04   -0.16653E-02   -0.80571E-02  6488   0.211E+00    0.227E-01
DAV:   6    -0.188641025606E+04   -0.31219E-02   -0.45221E-02  6064   0.108E+00    0.225E-01
DAV:   7    -0.188641089861E+04   -0.64255E-03   -0.16042E-02  5296   0.734E-01    0.118E-01
DAV:   8    -0.188641144934E+04   -0.55073E-03   -0.74845E-03  6064   0.384E-01    0.859E-02
DAV:   9    -0.188641159591E+04   -0.14657E-03   -0.24188E-03  4528   0.369E-01    0.585E-02
DAV:  10    -0.188641156600E+04    0.29907E-04   -0.14195E-03  3816   0.245E-01
   1 F= -.18864116E+04 E0= -.18863430E+04  d E =-.137118E+00

  free  energy   TOTEN  =     -1886.41156600 eV
  energy  without entropy=    -1886.27444836  energy(sigma->0) =    -1886.34300718
```

It started from PET-MAD's structure, slightly shaken. In 13 steps F fell by 0.12 eV, E0 ended at −1886.3430 eV, and the largest force ended at 0.059 eV/Å.

Its atoms are Si 1 to 24, Cu 25 to 75, Ga 76 to 80, Sb 81 to 110 and La 111 to 120. These are the relaxed atoms nearest to the defect, and any others that moved far.

| Atom | From the defect (Å) | Offset x, y, z (Å) | Moved (Å) |
|---|---|---|---|
| Cu35 (the defect's) | 0.00 | 0.00 0.00 0.00 | 0.11 |
| Si23 | 2.38 | −2.37 0.00 0.23 | 0.01 |
| Si6 | 2.47 | 0.15 −1.99 1.47 | 0.12 |
| Si10 | 2.48 | 0.15 1.99 1.47 | 0.12 |
| Cu36 | 2.52 | 0.66 0.00 −2.43 | 0.16 |
| Cu54 | 2.52 | 1.14 2.09 −0.84 | 0.09 |
| Cu44 | 2.52 | 1.14 −2.09 −0.84 | 0.10 |
| Cu42 | 2.59 | 1.04 0.00 2.38 | 0.03 |
| Cu38 | 2.60 | 2.53 0.00 −0.59 | 0.05 |
| Sb109 | 3.15 | −1.16 1.95 −2.19 | 0.24 |
| Sb85 | 3.15 | −1.16 −1.95 −2.19 | 0.23 |
| Si2 | 3.51 | −2.26 −2.07 1.71 | 0.03 |
| Si21 | 3.51 | −2.26 2.07 1.71 | 0.03 |
| Si7 | 3.91 | 3.53 0.00 1.70 | 0.03 |

E_defect − E_perfect = −1886.3430 − (−1884.3460) = −1.997 eV.

With the second sampling of k the same atoms gave this.

```
   1 F= -.18863043E+04 E0= -.18862277E+04  d E =-.153213E+00
```

There the difference is −1886.2277 − (−1884.3950) = −1.833 eV, which is the one used, as that mesh is denser. The error bar is √(0.164² + 0.002²), which is rounded to 0.17 eV.

Against the pure elements, E_f = −1.833 + (−8.702) − (−10.538) = 0.00 ± 0.17 eV. It becomes 0.00 + (0.15) − (0.02) = 0.13 eV when fixed by the rival phases.

#### The Cu-on-Ga antisite, on site Ga1

##### Charge 0

VASP printed this energy after each step of the relaxation, in eV, and then these last iterations.

```
   1 F= -.18837795E+04 E0= -.18836971E+04  d E =-.164650E+00
   1 F= -.18838698E+04 E0= -.18837927E+04  d E =-.188387E+04
   2 F= -.18838811E+04 E0= -.18838044E+04  d E =-.188388E+04
   3 F= -.18838845E+04 E0= -.18838079E+04  d E =-.188388E+04
   4 F= -.18838871E+04 E0= -.18838106E+04  d E =-.188389E+04
   5 F= -.18838879E+04 E0= -.18838116E+04  d E =-.188389E+04
   6 F= -.18838885E+04 E0= -.18838121E+04  d E =-.188389E+04
   7 F= -.18838889E+04 E0= -.18838125E+04  d E =-.188389E+04
   8 F= -.18838830E+04 E0= -.18838065E+04  d E =-.188388E+04
   9 F= -.18838893E+04 E0= -.18838128E+04  d E =-.188389E+04
   1 F= -.18838889E+04 E0= -.18838123E+04  d E =-.153079E+00

       N       E                     dE             d eps       ncg     rms          rms(c)
...
DAV:   8    -0.188388762149E+04   -0.10210E-02   -0.17295E-02  5264   0.791E-01    0.116E-01
DAV:   9    -0.188388949999E+04   -0.18785E-02   -0.22755E-02  7640   0.454E-01    0.137E-01
DAV:  10    -0.188388881683E+04    0.68316E-03   -0.11864E-02  7520   0.248E-01    0.844E-02
DAV:  11    -0.188388935962E+04   -0.54280E-03   -0.70161E-03  6424   0.161E-01    0.736E-02
DAV:  12    -0.188388881246E+04    0.54716E-03   -0.64379E-03  6016   0.173E-01    0.297E-02
DAV:  13    -0.188388886944E+04   -0.56982E-04   -0.65981E-04  3200   0.936E-02
   1 F= -.18838889E+04 E0= -.18838123E+04  d E =-.153079E+00

  free  energy   TOTEN  =     -1883.88886944 eV
  energy  without entropy=    -1883.73579018  energy(sigma->0) =    -1883.81232981
```

It started from PET-MAD's structure, slightly shaken. In 11 steps F fell by 0.11 eV, E0 ended at −1883.8123 eV, and the largest force ended at 0.043 eV/Å.

Its atoms are Si 1 to 25, Cu 26 to 76, Ga 77 to 80, Sb 81 to 110 and La 111 to 120. These are the relaxed atoms nearest to the defect, and any others that moved far.

| Atom | From the defect (Å) | Offset x, y, z (Å) | Moved (Å) |
|---|---|---|---|
| Cu46 (the defect's) | 0.00 | 0.00 0.00 0.00 | 0.18 |
| Cu41 | 2.47 | −1.77 0.00 −1.72 | 0.05 |
| Cu68 | 2.52 | −2.40 0.01 0.78 | 0.16 |
| Sb88 | 2.61 | 0.71 −2.03 1.48 | 0.08 |
| Sb94 | 2.61 | 0.71 2.03 1.48 | 0.08 |
| Cu36 | 2.68 | −0.64 0.00 2.60 | 0.03 |
| Sb89 | 2.72 | 2.59 0.00 −0.81 | 0.10 |
| La116 | 3.16 | 0.50 2.07 −2.33 | 0.06 |
| La114 | 3.16 | 0.51 −2.07 −2.33 | 0.06 |
| Sb83 | 3.77 | −3.05 −2.04 −0.85 | 0.05 |
| Sb107 | 3.77 | −3.05 2.04 −0.85 | 0.05 |
| Cu37 | 3.91 | 3.22 −2.05 0.85 | 0.03 |
| Cu48 | 3.91 | 3.22 2.06 0.85 | 0.02 |
| Sb85 | 4.08 | −2.42 −2.05 2.56 | 0.03 |

E_defect − E_perfect = −1883.8123 − (−1884.3460) = 0.534 eV.

With the second sampling of k the same atoms gave this.

```
   1 F= -.18838430E+04 E0= -.18837662E+04  d E =-.153540E+00
```

There the difference is −1883.7662 − (−1884.3950) = 0.629 eV, which is the one used, as that mesh is denser. The error bar is √(0.095² + 0.001²), which is rounded to 0.10 eV.

Against the pure elements, E_f = 0.629 − (−10.538) + (−11.032) = 0.13 ± 0.10 eV. It becomes 0.13 − (0.02) + (−0.25) = −0.13 eV when fixed by the rival phases.

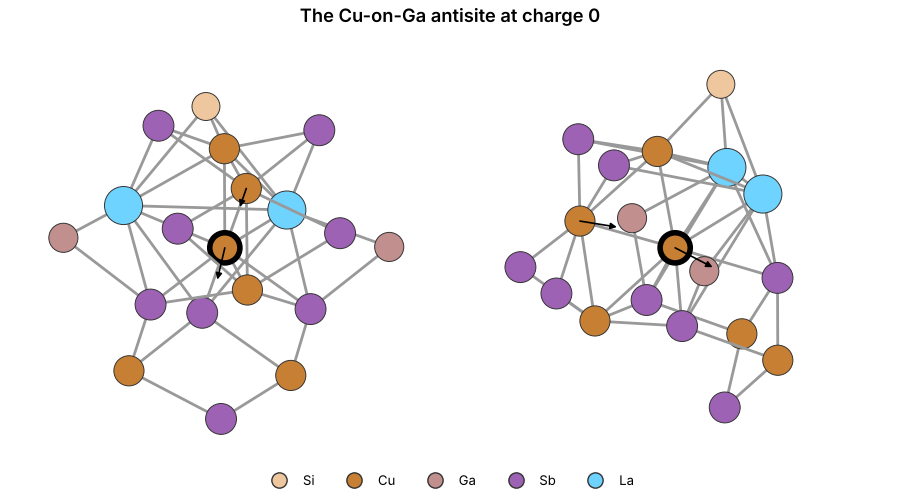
The relaxed atoms within 4.3 Å of the Cu-on-Ga antisite at charge 0, in two views. The defect's own atom has a thick black ring. An arrow starts at an atom's new place and shows the move that brought it there, 6 times enlarged, where that is over 0.1 Å.

#### The Cu-on-Sb antisite, on site Sb2

##### Charge 0

VASP printed this energy after each step of the relaxation, in eV, and then these last iterations.

```
   1 F= -.18695001E+04 E0= -.18694257E+04  d E =-.148908E+00
   1 F= -.18696599E+04 E0= -.18695884E+04  d E =-.186966E+04
   2 F= -.18696961E+04 E0= -.18696246E+04  d E =-.186970E+04
   3 F= -.18697028E+04 E0= -.18696311E+04  d E =-.186970E+04
   4 F= -.18697024E+04 E0= -.18696308E+04  d E =-.186970E+04
   5 F= -.18697100E+04 E0= -.18696382E+04  d E =-.186971E+04
   6 F= -.18697103E+04 E0= -.18696384E+04  d E =-.186971E+04
   7 F= -.18697117E+04 E0= -.18696397E+04  d E =-.186971E+04
   8 F= -.18697093E+04 E0= -.18696370E+04  d E =-.186971E+04
   9 F= -.18697125E+04 E0= -.18696399E+04  d E =-.186971E+04
  10 F= -.18697110E+04 E0= -.18696378E+04  d E =-.186971E+04
  11 F= -.18697141E+04 E0= -.18696413E+04  d E =-.186971E+04
  12 F= -.18697135E+04 E0= -.18696411E+04  d E =-.186971E+04
   1 F= -.18697142E+04 E0= -.18696417E+04  d E =-.144858E+00

       N       E                     dE             d eps       ncg     rms          rms(c)
...
DAV:   4    -0.186971190254E+04    0.91843E-02   -0.72793E-02  6096   0.324E+00    0.317E-01
DAV:   5    -0.186971272159E+04   -0.81905E-03   -0.28889E-02  6528   0.139E+00    0.151E-01
DAV:   6    -0.186971367764E+04   -0.95605E-03   -0.13767E-02  5664   0.813E-01    0.150E-01
DAV:   7    -0.186971391068E+04   -0.23304E-03   -0.65442E-03  4776   0.573E-01    0.921E-02
DAV:   8    -0.186971405783E+04   -0.14715E-03   -0.27399E-03  4384   0.307E-01    0.565E-02
DAV:   9    -0.186971416724E+04   -0.10942E-03   -0.17566E-03  3912   0.266E-01
   1 F= -.18697142E+04 E0= -.18696417E+04  d E =-.144858E+00

  free  energy   TOTEN  =     -1869.71416724 eV
  energy  without entropy=    -1869.56930917  energy(sigma->0) =    -1869.64173821
```

It started from PET-MAD's structure, slightly shaken. In 14 steps F fell by 0.21 eV, E0 ended at −1869.6417 eV, and the largest force ended at 0.032 eV/Å.

Its atoms are Si 1 to 25, Cu 26 to 76, Ga 77 to 81, Sb 82 to 110 and La 111 to 120. These are the relaxed atoms nearest to the defect, and any others that moved far.

| Atom | From the defect (Å) | Offset x, y, z (Å) | Moved (Å) |
|---|---|---|---|
| Cu46 (the defect's) | 0.00 | 0.00 0.00 0.00 | 0.47 |
| Cu44 | 2.50 | −1.09 −0.01 2.25 | 0.11 |
| Ga78 | 2.52 | −0.97 1.51 −1.77 | 0.58 |
| Ga80 | 2.53 | −0.97 −1.53 −1.76 | 0.60 |
| Cu37 | 2.53 | 2.20 −0.02 −1.26 | 0.18 |
| Cu36 | 2.63 | −1.54 2.03 0.64 | 0.04 |
| Cu57 | 2.64 | −1.53 −2.06 0.64 | 0.05 |
| Sb91 | 3.03 | 2.27 1.95 0.49 | 0.22 |
| Sb103 | 3.05 | 2.27 −1.98 0.50 | 0.21 |
| Cu38 | 3.10 | 0.40 2.02 2.32 | 0.05 |
| Cu59 | 3.12 | 0.40 −2.05 2.32 | 0.05 |
| Sb86 | 3.28 | −3.22 −0.01 0.61 | 0.13 |
| Si9 | 3.45 | 1.28 −0.01 3.21 | 0.02 |
| Sb89 | 3.94 | 1.78 2.05 −2.85 | 0.05 |

E_defect − E_perfect = −1869.6417 − (−1884.3460) = 14.704 eV.

With the second sampling of k the same atoms gave this.

```
   1 F= -.18696430E+04 E0= -.18695716E+04  d E =-.142760E+00
```

There the difference is −1869.5716 − (−1884.3950) = 14.823 eV, which is the one used, as that mesh is denser. The error bar is √(0.119² + 0.002²), which is rounded to 0.12 eV.

Against the pure elements, E_f = 14.823 − (−10.538) + (−25.542) = −0.18 ± 0.12 eV. It becomes −0.18 − (0.02) + (0.15) = −0.05 eV when fixed by the rival phases.

#### The Cu-on-La antisite, on site La2

##### Charge 0

VASP printed this energy after each step of the relaxation, in eV, and then these last iterations.

```
   1 F= -.18614026E+04 E0= -.18613243E+04  d E =-.156485E+00
   1 F= -.18615146E+04 E0= -.18614428E+04  d E =-.186151E+04
   2 F= -.18615515E+04 E0= -.18614801E+04  d E =-.186155E+04
   3 F= -.18615657E+04 E0= -.18614940E+04  d E =-.186157E+04
   4 F= -.18615716E+04 E0= -.18614998E+04  d E =-.186157E+04
   5 F= -.18615760E+04 E0= -.18615048E+04  d E =-.186158E+04
   6 F= -.18615774E+04 E0= -.18615063E+04  d E =-.186158E+04
   7 F= -.18615797E+04 E0= -.18615084E+04  d E =-.186158E+04
   8 F= -.18615777E+04 E0= -.18615064E+04  d E =-.186158E+04
   9 F= -.18615803E+04 E0= -.18615089E+04  d E =-.186158E+04
  10 F= -.18615804E+04 E0= -.18615089E+04  d E =-.186158E+04
  11 F= -.18615817E+04 E0= -.18615101E+04  d E =-.186158E+04
  12 F= -.18615818E+04 E0= -.18615101E+04  d E =-.186158E+04
   1 F= -.18615820E+04 E0= -.18615100E+04  d E =-.143966E+00

       N       E                     dE             d eps       ncg     rms          rms(c)
...
DAV:   3    -0.186156661856E+04    0.32507E+00   -0.50845E-01  5864   0.132E+01    0.604E-01
DAV:   4    -0.186158036881E+04   -0.13750E-01   -0.23642E-01  8072   0.210E+00    0.396E-01
DAV:   5    -0.186158124335E+04   -0.87453E-03   -0.25655E-02  5936   0.124E+00    0.245E-01
DAV:   6    -0.186158192915E+04   -0.68580E-03   -0.11278E-02  5728   0.100E+00    0.174E-01
DAV:   7    -0.186158203382E+04   -0.10467E-03   -0.62901E-03  5512   0.800E-01    0.980E-02
DAV:   8    -0.186158203285E+04    0.96342E-06   -0.23842E-03  4616   0.479E-01
   1 F= -.18615820E+04 E0= -.18615100E+04  d E =-.143966E+00

  free  energy   TOTEN  =     -1861.58203285 eV
  energy  without entropy=    -1861.43806684  energy(sigma->0) =    -1861.51004985
```

It started from PET-MAD's structure, slightly shaken. In 14 steps F fell by 0.18 eV, E0 ended at −1861.5101 eV, and the largest force ended at 0.036 eV/Å.

Its atoms are Si 1 to 25, Cu 26 to 76, Ga 77 to 81, Sb 82 to 111 and La 112 to 120. These are the relaxed atoms nearest to the defect, and any others that moved far.

| Atom | From the defect (Å) | Offset x, y, z (Å) | Moved (Å) |
|---|---|---|---|
| Cu46 (the defect's) | 0.00 | 0.00 0.00 0.00 | 1.22 |
| Cu30 | 2.38 | −2.10 −0.01 −1.12 | 0.36 |
| Cu41 | 2.54 | −1.23 2.06 0.81 | 0.07 |
| Cu62 | 2.54 | −1.23 −2.07 0.80 | 0.06 |
| Si8 | 2.54 | −0.73 1.97 −1.43 | 0.10 |
| Si18 | 2.55 | −0.72 −1.98 −1.43 | 0.10 |
| Ga78 | 2.88 | 0.55 1.63 2.31 | 0.49 |
| Ga80 | 2.88 | 0.55 −1.64 2.31 | 0.49 |
| Sb84 | 3.02 | −2.54 −0.01 1.64 | 0.10 |
| Sb93 | 3.57 | 1.74 2.03 −2.37 | 0.08 |
| Sb105 | 3.57 | 1.74 −2.03 −2.37 | 0.08 |
| La114 | 4.01 | −0.33 0.00 −3.99 | 0.04 |
| Sb90 | 4.17 | 3.26 1.99 1.66 | 0.10 |
| Sb102 | 4.18 | 3.27 −2.01 1.67 | 0.09 |

E_defect − E_perfect = −1861.5101 − (−1884.3460) = 22.836 eV.

With the second sampling of k the same atoms gave this.

```
   1 F= -.18615558E+04 E0= -.18614822E+04  d E =-.147207E+00
```

There the difference is −1861.4822 − (−1884.3950) = 22.913 eV, which is the one used, as that mesh is denser. The error bar is √(0.077² + 0.001²), which is rounded to 0.08 eV.

Against the pure elements, E_f = 22.913 − (−10.538) + (−29.542) = 3.91 ± 0.08 eV. It becomes 3.91 − (0.02) + (−3.10) = 0.79 eV when fixed by the rival phases.

#### The Ga vacancy, on site Ga1

##### Charge 0

VASP printed this energy after each step of the relaxation, in eV, and then these last iterations.

```
   1 F= -.18729763E+04 E0= -.18728950E+04  d E =-.162604E+00
   1 F= -.18730945E+04 E0= -.18730197E+04  d E =-.187309E+04
   2 F= -.18731113E+04 E0= -.18730378E+04  d E =-.187311E+04
   3 F= -.18731173E+04 E0= -.18730435E+04  d E =-.187312E+04
   4 F= -.18731200E+04 E0= -.18730463E+04  d E =-.187312E+04
   5 F= -.18731218E+04 E0= -.18730481E+04  d E =-.187312E+04
   6 F= -.18731225E+04 E0= -.18730490E+04  d E =-.187312E+04
   7 F= -.18731232E+04 E0= -.18730497E+04  d E =-.187312E+04
   8 F= -.18731224E+04 E0= -.18730489E+04  d E =-.187312E+04
   9 F= -.18731202E+04 E0= -.18730468E+04  d E =-.187312E+04
  10 F= -.18731225E+04 E0= -.18730489E+04  d E =-.187312E+04
  11 F= -.18731020E+04 E0= -.18730278E+04  d E =-.187310E+04
  12 F= -.18731219E+04 E0= -.18730483E+04  d E =-.187312E+04
   1 F= -.18731231E+04 E0= -.18730496E+04  d E =-.147159E+00

       N       E                     dE             d eps       ncg     rms          rms(c)
...
DAV:   4    -0.187312179962E+04   -0.23888E-02   -0.57263E-02  7272   0.165E+00    0.294E-01
DAV:   5    -0.187312283372E+04   -0.10341E-02   -0.17285E-02  6204   0.131E+00    0.209E-01
DAV:   6    -0.187312329084E+04   -0.45713E-03   -0.12822E-02  5888   0.940E-01    0.127E-01
DAV:   7    -0.187312293955E+04    0.35129E-03   -0.85046E-03  5712   0.467E-01    0.659E-02
DAV:   8    -0.187312312922E+04   -0.18967E-03   -0.25259E-03  4312   0.266E-01    0.486E-02
DAV:   9    -0.187312314597E+04   -0.16751E-04   -0.87338E-04  3416   0.180E-01
   1 F= -.18731231E+04 E0= -.18730496E+04  d E =-.147159E+00

  free  energy   TOTEN  =     -1873.12314597 eV
  energy  without entropy=    -1872.97598692  energy(sigma->0) =    -1873.04956644
```

It started from PET-MAD's structure, slightly shaken. In 14 steps F fell by 0.15 eV, E0 ended at −1873.0496 eV, and the largest force ended at 0.033 eV/Å.

Its atoms are Si 1 to 25, Cu 26 to 75, Ga 76 to 79, Sb 80 to 109 and La 110 to 119. These are the relaxed atoms nearest to the defect, and any others that moved far.

| Atom | From the defect (Å) | Offset x, y, z (Å) | Moved (Å) |
|---|---|---|---|
| Cu67 | 2.32 | −2.19 0.00 0.75 | 0.18 |
| Cu41 | 2.42 | −1.65 −0.01 −1.76 | 0.04 |
| Sb87 | 2.50 | 0.81 −1.92 1.37 | 0.24 |
| Sb93 | 2.50 | 0.81 1.92 1.37 | 0.24 |
| Cu36 | 2.65 | −0.47 0.00 2.61 | 0.03 |
| Sb88 | 2.90 | 2.76 0.00 −0.88 | 0.11 |
| La115 | 3.17 | 0.68 2.06 −2.32 | 0.08 |
| La113 | 3.18 | 0.68 −2.06 −2.32 | 0.08 |
| Sb106 | 3.60 | −2.84 2.04 −0.87 | 0.08 |
| Sb82 | 3.61 | −2.84 −2.04 −0.87 | 0.07 |
| Sb108 | 3.95 | −2.24 2.06 2.53 | 0.03 |
| Sb84 | 3.96 | −2.24 −2.06 2.53 | 0.03 |
| Cu47 | 4.00 | 3.34 2.03 0.81 | 0.08 |
| Cu37 | 4.00 | 3.34 −2.03 0.81 | 0.08 |

E_defect − E_perfect = −1873.0496 − (−1884.3460) = 11.296 eV.

With the second sampling of k the same atoms gave this.

```
   1 F= -.18730466E+04 E0= -.18729755E+04  d E =-.142280E+00
```

There the difference is −1872.9755 − (−1884.3950) = 11.420 eV, which is the one used, as that mesh is denser. The error bar is √(0.123² + 0.001²), which is rounded to 0.13 eV.

Against the pure elements, E_f = 11.420 + (−11.032) = 0.39 ± 0.13 eV. It becomes 0.39 + (−0.25) = 0.14 eV when fixed by the rival phases.

#### The Ga-on-Si antisite, on site Si1

##### Charge 0

VASP printed this energy after each step of the relaxation, in eV, and then these last iterations.

```
   1 F= -.18869498E+04 E0= -.18868612E+04  d E =-.177213E+00
   1 F= -.18870079E+04 E0= -.18869235E+04  d E =-.188701E+04
   2 F= -.18870183E+04 E0= -.18869343E+04  d E =-.188702E+04
   3 F= -.18870178E+04 E0= -.18869344E+04  d E =-.188702E+04
   4 F= -.18870213E+04 E0= -.18869379E+04  d E =-.188702E+04
   5 F= -.18870223E+04 E0= -.18869384E+04  d E =-.188702E+04
   6 F= -.18870224E+04 E0= -.18869383E+04  d E =-.188702E+04
   7 F= -.18870222E+04 E0= -.18869382E+04  d E =-.188702E+04
   8 F= -.18870229E+04 E0= -.18869392E+04  d E =-.188702E+04
   9 F= -.18870231E+04 E0= -.18869393E+04  d E =-.188702E+04
  10 F= -.18870233E+04 E0= -.18869392E+04  d E =-.188702E+04
  11 F= -.18870228E+04 E0= -.18869388E+04  d E =-.188702E+04
  12 F= -.18870233E+04 E0= -.18869395E+04  d E =-.188702E+04
   1 F= -.18870230E+04 E0= -.18869391E+04  d E =-.167713E+00

       N       E                     dE             d eps       ncg     rms          rms(c)
...
DAV:   4    -0.188702034487E+04   -0.39763E-02   -0.28638E-01  7936   0.294E+00    0.431E-01
DAV:   5    -0.188702260250E+04   -0.22576E-02   -0.56413E-02  6072   0.220E+00    0.299E-01
DAV:   6    -0.188702228276E+04    0.31974E-03   -0.18636E-02  5752   0.146E+00    0.178E-01
DAV:   7    -0.188702258085E+04   -0.29809E-03   -0.87405E-03  5840   0.779E-01    0.113E-01
DAV:   8    -0.188702287111E+04   -0.29026E-03   -0.49258E-03  4792   0.432E-01    0.640E-02
DAV:   9    -0.188702299055E+04   -0.11944E-03   -0.19751E-03  4064   0.263E-01
   1 F= -.18870230E+04 E0= -.18869391E+04  d E =-.167713E+00

  free  energy   TOTEN  =     -1887.02299055 eV
  energy  without entropy=    -1886.85527706  energy(sigma->0) =    -1886.93913381
```

It started from PET-MAD's structure, slightly shaken. In 14 steps F fell by 0.07 eV, E0 ended at −1886.9391 eV, and the largest force ended at 0.038 eV/Å.

Its atoms are Si 1 to 24, Cu 25 to 74, Ga 75 to 80, Sb 81 to 110 and La 111 to 120. These are the relaxed atoms nearest to the defect, and any others that moved far.

| Atom | From the defect (Å) | Offset x, y, z (Å) | Moved (Å) |
|---|---|---|---|
| Ga76 (the defect's) | 0.00 | 0.00 0.00 0.00 | 0.18 |
| Cu41 | 2.42 | 0.97 2.12 0.67 | 0.07 |
| Cu61 | 2.43 | 0.97 −2.12 0.67 | 0.07 |
| Si2 | 2.45 | −2.45 0.00 −0.04 | 0.09 |
| Cu42 | 2.63 | 2.47 0.00 0.90 | 0.05 |
| Si9 | 2.65 | −0.02 2.08 −1.64 | 0.02 |
| Si19 | 2.65 | −0.02 −2.08 −1.64 | 0.02 |
| Cu43 | 2.74 | 0.99 0.00 −2.56 | 0.04 |
| Sb87 | 3.40 | −0.99 2.07 2.51 | 0.01 |
| Sb99 | 3.41 | −1.00 −2.07 2.52 | 0.01 |
| Si23 | 3.53 | −2.45 2.06 −1.49 | 0.01 |
| Si4 | 3.53 | −2.45 −2.06 −1.49 | 0.01 |
| Si8 | 3.63 | 3.32 0.00 −1.48 | 0.01 |
| Cu34 | 3.69 | −2.84 0.00 2.36 | 0.02 |

E_defect − E_perfect = −1886.9391 − (−1884.3460) = −2.593 eV.

With the second sampling of k the same atoms gave this.

```
   1 F= -.18870323E+04 E0= -.18869516E+04  d E =-.161347E+00
```

There the difference is −1886.9516 − (−1884.3950) = −2.557 eV, which is the one used, as that mesh is denser. The error bar is √(0.037² + 0.001²), which is rounded to 0.04 eV.

Against the pure elements, E_f = −2.557 + (−8.702) − (−11.032) = −0.23 ± 0.04 eV. It becomes −0.23 + (0.15) − (−0.25) = 0.17 eV when fixed by the rival phases.

#### The Ga-on-Cu antisite, on site Cu10

##### Charge 0

VASP printed this energy after each step of the relaxation, in eV, and then these last iterations.

```
   1 F= -.18843819E+04 E0= -.18842774E+04  d E =-.208908E+00
   1 F= -.18844561E+04 E0= -.18843536E+04  d E =-.188446E+04
   2 F= -.18844626E+04 E0= -.18843612E+04  d E =-.188446E+04
   3 F= -.18844557E+04 E0= -.18843546E+04  d E =-.188446E+04
   4 F= -.18844678E+04 E0= -.18843666E+04  d E =-.188447E+04
   5 F= -.18844683E+04 E0= -.18843674E+04  d E =-.188447E+04
   6 F= -.18844708E+04 E0= -.18843699E+04  d E =-.188447E+04
   7 F= -.18844712E+04 E0= -.18843703E+04  d E =-.188447E+04
   8 F= -.18844718E+04 E0= -.18843710E+04  d E =-.188447E+04
   9 F= -.18844719E+04 E0= -.18843709E+04  d E =-.188447E+04
  10 F= -.18844724E+04 E0= -.18843713E+04  d E =-.188447E+04
  11 F= -.18844716E+04 E0= -.18843705E+04  d E =-.188447E+04
  12 F= -.18844724E+04 E0= -.18843714E+04  d E =-.188447E+04
   1 F= -.18844721E+04 E0= -.18843710E+04  d E =-.202127E+00

       N       E                     dE             d eps       ncg     rms          rms(c)
...
DAV:   4    -0.188446839047E+04    0.82363E-02   -0.11073E-01  6480   0.277E+00    0.319E-01
DAV:   5    -0.188447046880E+04   -0.20783E-02   -0.36773E-02  6392   0.142E+00    0.181E-01
DAV:   6    -0.188447145664E+04   -0.98784E-03   -0.17068E-02  5640   0.109E+00    0.158E-01
DAV:   7    -0.188447150762E+04   -0.50979E-04   -0.66986E-03  5056   0.624E-01    0.785E-02
DAV:   8    -0.188447192954E+04   -0.42192E-03   -0.49077E-03  5280   0.295E-01    0.629E-02
DAV:   9    -0.188447206475E+04   -0.13521E-03   -0.17507E-03  4176   0.153E-01
   1 F= -.18844721E+04 E0= -.18843710E+04  d E =-.202127E+00

  free  energy   TOTEN  =     -1884.47206475 eV
  energy  without entropy=    -1884.26993818  energy(sigma->0) =    -1884.37100147
```

It started from PET-MAD's structure, slightly shaken. In 14 steps F fell by 0.09 eV, E0 ended at −1884.3710 eV, and the largest force ended at 0.097 eV/Å.

Its atoms are Si 1 to 25, Cu 26 to 74, Ga 75 to 80, Sb 81 to 110 and La 111 to 120. These are the relaxed atoms nearest to the defect, and any others that moved far.

| Atom | From the defect (Å) | Offset x, y, z (Å) | Moved (Å) |
|---|---|---|---|
| Ga76 (the defect's) | 0.00 | 0.00 0.00 0.00 | 0.15 |
| Si7 | 2.61 | 0.58 0.00 −2.55 | 0.06 |
| Cu42 | 2.62 | −1.92 0.00 −1.78 | 0.00 |
| Cu43 | 2.63 | −0.40 −2.07 −1.58 | 0.01 |
| Cu52 | 2.64 | −0.40 2.07 −1.58 | 0.01 |
| Sb96 | 2.81 | −1.12 2.23 1.28 | 0.21 |
| Sb90 | 2.81 | −1.11 −2.23 1.28 | 0.21 |
| Sb105 | 2.97 | 2.04 2.16 0.10 | 0.14 |
| Sb81 | 2.97 | 2.04 −2.16 0.10 | 0.14 |
| La119 | 3.13 | 1.57 0.00 2.70 | 0.03 |
| Sb87 | 3.85 | −3.85 0.00 0.06 | 0.01 |
| Si21 | 3.99 | 3.02 0.00 −2.61 | 0.02 |
| Cu64 | 4.13 | 0.11 −4.12 −0.11 | 0.01 |
| Cu54 | 4.13 | 0.10 4.12 −0.11 | 0.01 |

E_defect − E_perfect = −1884.3710 − (−1884.3460) = −0.025 eV.

With the second sampling of k the same atoms gave this.

```
   1 F= -.18845569E+04 E0= -.18844584E+04  d E =-.196895E+00
```

There the difference is −1884.4584 − (−1884.3950) = −0.063 eV, which is the one used, as that mesh is denser. The error bar is √(0.038² + 0.001²), which is rounded to 0.04 eV.

Against the pure elements, E_f = −0.063 + (−10.538) − (−11.032) = 0.43 ± 0.04 eV. It becomes 0.43 + (0.02) − (−0.25) = 0.70 eV when fixed by the rival phases.

#### The Ga-on-Sb antisite, on site Sb5

##### Charge 0

VASP printed this energy after each step of the relaxation, in eV, and then these last iterations.

```
   1 F= -.18703036E+04 E0= -.18702210E+04  d E =-.165170E+00
   1 F= -.18703733E+04 E0= -.18702968E+04  d E =-.187037E+04
   2 F= -.18703870E+04 E0= -.18703111E+04  d E =-.187039E+04
   3 F= -.18703903E+04 E0= -.18703147E+04  d E =-.187039E+04
   4 F= -.18703916E+04 E0= -.18703160E+04  d E =-.187039E+04
   5 F= -.18703923E+04 E0= -.18703167E+04  d E =-.187039E+04
   6 F= -.18703924E+04 E0= -.18703170E+04  d E =-.187039E+04
   7 F= -.18703925E+04 E0= -.18703170E+04  d E =-.187039E+04
   8 F= -.18703929E+04 E0= -.18703174E+04  d E =-.187039E+04
   9 F= -.18703924E+04 E0= -.18703169E+04  d E =-.187039E+04
  10 F= -.18703929E+04 E0= -.18703174E+04  d E =-.187039E+04
   1 F= -.18703927E+04 E0= -.18703174E+04  d E =-.150748E+00
   1 F= -.18703930E+04 E0= -.18703175E+04  d E =-.150875E+00

       N       E                     dE             d eps       ncg     rms          rms(c)
...
DAV:   4    -0.187039205741E+04    0.33505E-02   -0.31328E-02  6224   0.172E+00    0.187E-01
DAV:   5    -0.187039248349E+04   -0.42608E-03   -0.12256E-02  6160   0.908E-01    0.940E-02
DAV:   6    -0.187039274623E+04   -0.26275E-03   -0.51029E-03  5232   0.575E-01    0.829E-02
DAV:   7    -0.187039341553E+04   -0.66929E-03   -0.74616E-03  6712   0.363E-01    0.792E-02
DAV:   8    -0.187039291979E+04    0.49574E-03   -0.69993E-03  6256   0.163E-01    0.503E-02
DAV:   9    -0.187039295838E+04   -0.38594E-04   -0.66346E-04  3152   0.680E-02
   1 F= -.18703930E+04 E0= -.18703175E+04  d E =-.150875E+00

  free  energy   TOTEN  =     -1870.39295838 eV
  energy  without entropy=    -1870.24208382  energy(sigma->0) =    -1870.31752110
```

It started from PET-MAD's structure, slightly shaken. In 13 steps F fell by 0.09 eV, E0 ended at −1870.3175 eV, and the largest force ended at 0.045 eV/Å.

Its atoms are Si 1 to 25, Cu 26 to 75, Ga 76 to 81, Sb 82 to 110 and La 111 to 120. These are the relaxed atoms nearest to the defect, and any others that moved far.

| Atom | From the defect (Å) | Offset x, y, z (Å) | Moved (Å) |
|---|---|---|---|
| Ga78 (the defect's) | 0.00 | 0.00 0.00 0.00 | 0.07 |
| Cu38 | 2.53 | −1.96 0.00 1.59 | 0.08 |
| Cu47 | 2.69 | −0.10 2.02 −1.77 | 0.06 |
| Cu37 | 2.69 | −0.10 −2.02 −1.77 | 0.06 |
| Cu26 | 2.70 | 1.76 −2.04 −0.03 | 0.03 |
| Cu66 | 2.70 | 1.76 2.04 −0.03 | 0.03 |
| Cu74 | 2.73 | 2.29 0.00 1.48 | 0.01 |
| Sb106 | 3.32 | 3.13 0.00 −1.10 | 0.08 |
| Si5 | 3.40 | 1.30 −2.06 2.37 | 0.03 |
| Si25 | 3.40 | 1.30 2.06 2.37 | 0.03 |
| Si9 | 3.42 | −1.12 −2.05 2.50 | 0.04 |
| Si14 | 3.42 | −1.12 2.05 2.50 | 0.04 |
| Sb94 | 3.45 | −2.55 2.04 −1.09 | 0.03 |
| Sb89 | 3.45 | −2.55 −2.04 −1.09 | 0.03 |

E_defect − E_perfect = −1870.3175 − (−1884.3460) = 14.028 eV.

With the second sampling of k the same atoms gave this.

```
   1 F= -.18703949E+04 E0= -.18703265E+04  d E =-.136922E+00
```

There the difference is −1870.3265 − (−1884.3950) = 14.069 eV, which is the one used, as that mesh is denser. The error bar is √(0.040² + 0.000²), which is rounded to 0.04 eV.

Against the pure elements, E_f = 14.069 − (−11.032) + (−25.542) = −0.44 ± 0.04 eV. It becomes −0.44 − (−0.25) + (0.15) = −0.05 eV when fixed by the rival phases.

#### The Ga-on-La antisite, on site La2

##### Charge 0

VASP printed this energy after each step of the relaxation, in eV, and then these last iterations.

```
   1 F= -.18622534E+04 E0= -.18621780E+04  d E =-.150798E+00
   1 F= -.18623454E+04 E0= -.18622765E+04  d E =-.186235E+04
   2 F= -.18623633E+04 E0= -.18622948E+04  d E =-.186236E+04
   3 F= -.18623702E+04 E0= -.18623015E+04  d E =-.186237E+04
   4 F= -.18623719E+04 E0= -.18623033E+04  d E =-.186237E+04
   5 F= -.18623737E+04 E0= -.18623055E+04  d E =-.186237E+04
   6 F= -.18623740E+04 E0= -.18623060E+04  d E =-.186237E+04
   7 F= -.18623718E+04 E0= -.18623040E+04  d E =-.186237E+04
   8 F= -.18623737E+04 E0= -.18623055E+04  d E =-.186237E+04
   9 F= -.18623731E+04 E0= -.18623048E+04  d E =-.186237E+04
  10 F= -.18623742E+04 E0= -.18623060E+04  d E =-.186237E+04
  11 F= -.18623736E+04 E0= -.18623058E+04  d E =-.186237E+04
  12 F= -.18623746E+04 E0= -.18623065E+04  d E =-.186237E+04
   1 F= -.18623738E+04 E0= -.18623058E+04  d E =-.136044E+00

       N       E                     dE             d eps       ncg     rms          rms(c)
...
DAV:   4    -0.186237194583E+04    0.63850E-02   -0.41749E-02  6392   0.252E+00    0.254E-01
DAV:   5    -0.186237333367E+04   -0.13878E-02   -0.18468E-02  6720   0.942E-01    0.147E-01
DAV:   6    -0.186237364972E+04   -0.31606E-03   -0.68273E-03  5664   0.666E-01    0.121E-01
DAV:   7    -0.186237372973E+04   -0.80002E-04   -0.31221E-03  4432   0.478E-01    0.757E-02
DAV:   8    -0.186237395956E+04   -0.22983E-03   -0.33223E-03  5448   0.257E-01    0.480E-02
DAV:   9    -0.186237384140E+04    0.11815E-03   -0.19720E-03  4608   0.183E-01
   1 F= -.18623738E+04 E0= -.18623058E+04  d E =-.136044E+00

  free  energy   TOTEN  =     -1862.37384140 eV
  energy  without entropy=    -1862.23779743  energy(sigma->0) =    -1862.30581942
```

It started from PET-MAD's structure, slightly shaken. In 14 steps F fell by 0.12 eV, E0 ended at −1862.3058 eV, and the largest force ended at 0.043 eV/Å.

Its atoms are Si 1 to 25, Cu 26 to 75, Ga 76 to 81, Sb 82 to 111 and La 112 to 120. These are the relaxed atoms nearest to the defect, and any others that moved far.

| Atom | From the defect (Å) | Offset x, y, z (Å) | Moved (Å) |
|---|---|---|---|
| Ga78 (the defect's) | 0.00 | 0.00 0.00 0.00 | 0.56 |
| Cu30 | 2.66 | −2.48 0.00 −0.97 | 0.04 |
| Cu41 | 2.88 | −1.88 2.05 0.74 | 0.05 |
| Cu61 | 2.88 | −1.88 −2.06 0.74 | 0.05 |
| Si8 | 2.95 | −1.44 2.08 −1.52 | 0.04 |
| Si18 | 2.95 | −1.44 −2.09 −1.52 | 0.03 |
| Ga77 | 3.02 | −0.14 1.87 2.36 | 0.22 |
| Ga80 | 3.03 | −0.13 −1.89 2.36 | 0.23 |
| Sb93 | 3.32 | 1.06 2.03 −2.40 | 0.08 |
| Sb105 | 3.32 | 1.06 −2.03 −2.40 | 0.09 |
| Sb84 | 3.57 | −3.17 0.00 1.65 | 0.07 |
| Sb90 | 3.65 | 2.60 2.00 1.62 | 0.10 |
| Sb102 | 3.66 | 2.60 −2.01 1.62 | 0.10 |
| Cu39 | 3.89 | 2.53 0.00 −2.95 | 0.02 |

E_defect − E_perfect = −1862.3058 − (−1884.3460) = 22.040 eV.

With the second sampling of k the same atoms gave this.

```
   1 F= -.18623371E+04 E0= -.18622663E+04  d E =-.141626E+00
```

There the difference is −1862.2663 − (−1884.3950) = 22.129 eV, which is the one used, as that mesh is denser. The error bar is √(0.089² + 0.002²), which is rounded to 0.09 eV.

Against the pure elements, E_f = 22.129 − (−11.032) + (−29.542) = 3.62 ± 0.09 eV. It becomes 3.62 − (−0.25) + (−3.10) = 0.76 eV when fixed by the rival phases.

#### The Sb vacancy, on site Sb2

##### Charge 0

VASP printed this energy after each step of the relaxation, in eV, and then these last iterations.

```
   1 F= -.18587198E+04 E0= -.18586495E+04  d E =-.140566E+00
   1 F= -.18588749E+04 E0= -.18588079E+04  d E =-.185887E+04
   2 F= -.18589014E+04 E0= -.18588347E+04  d E =-.185890E+04
   3 F= -.18589093E+04 E0= -.18588428E+04  d E =-.185891E+04
   4 F= -.18589138E+04 E0= -.18588473E+04  d E =-.185891E+04
   5 F= -.18589161E+04 E0= -.18588495E+04  d E =-.185892E+04
   6 F= -.18589176E+04 E0= -.18588510E+04  d E =-.185892E+04
   7 F= -.18589203E+04 E0= -.18588536E+04  d E =-.185892E+04
   8 F= -.18589211E+04 E0= -.18588543E+04  d E =-.185892E+04
   9 F= -.18589215E+04 E0= -.18588543E+04  d E =-.185892E+04
  10 F= -.18589232E+04 E0= -.18588561E+04  d E =-.185892E+04
  11 F= -.18589221E+04 E0= -.18588552E+04  d E =-.185892E+04
  12 F= -.18589236E+04 E0= -.18588565E+04  d E =-.185892E+04
  13 F= -.18589238E+04 E0= -.18588567E+04  d E =-.185892E+04
  14 F= -.18589241E+04 E0= -.18588569E+04  d E =-.185892E+04
   1 F= -.18589237E+04 E0= -.18588566E+04  d E =-.134336E+00

       N       E                     dE             d eps       ncg     rms          rms(c)
...
DAV:   5    -0.185892252788E+04    0.12248E-03   -0.21325E-02  6248   0.138E+00    0.132E-01
DAV:   6    -0.185892325046E+04   -0.72258E-03   -0.10110E-02  5616   0.699E-01    0.128E-01
DAV:   7    -0.185892344346E+04   -0.19300E-03   -0.56033E-03  4920   0.523E-01    0.836E-02
DAV:   8    -0.185892426273E+04   -0.81927E-03   -0.97008E-03  7064   0.309E-01    0.783E-02
DAV:   9    -0.185892365752E+04    0.60521E-03   -0.65431E-03  6072   0.179E-01    0.283E-02
DAV:  10    -0.185892372441E+04   -0.66884E-04   -0.72341E-04  3104   0.659E-02
   1 F= -.18589237E+04 E0= -.18588566E+04  d E =-.134336E+00

  free  energy   TOTEN  =     -1858.92372441 eV
  energy  without entropy=    -1858.78938868  energy(sigma->0) =    -1858.85655654
```

It started from PET-MAD's structure, slightly shaken. In 16 steps F fell by 0.20 eV, E0 ended at −1858.8566 eV, and the largest force ended at 0.036 eV/Å.

Its atoms are Si 1 to 25, Cu 26 to 75, Ga 76 to 80, Sb 81 to 109 and La 110 to 119. These are the relaxed atoms nearest to the defect, and any others that moved far.

| Atom | From the defect (Å) | Offset x, y, z (Å) | Moved (Å) |
|---|---|---|---|
| Ga79 | 2.09 | −0.84 −1.41 −1.29 | 0.70 |
| Ga77 | 2.09 | −0.84 1.41 −1.29 | 0.70 |
| Cu37 | 2.48 | 2.36 0.00 −0.76 | 0.13 |
| Cu56 | 2.72 | −1.40 −2.07 1.08 | 0.03 |
| Cu36 | 2.73 | −1.41 2.08 1.08 | 0.03 |
| Cu44 | 2.77 | −0.89 0.01 2.62 | 0.04 |
| Sb85 | 3.20 | −3.02 0.00 1.05 | 0.19 |
| Sb102 | 3.31 | 2.44 −2.01 0.97 | 0.16 |
| Sb90 | 3.31 | 2.44 2.02 0.97 | 0.15 |
| Cu58 | 3.50 | 0.55 −2.06 2.77 | 0.03 |
| Cu38 | 3.50 | 0.55 2.07 2.77 | 0.03 |
| Sb100 | 3.64 | 1.89 −2.05 −2.34 | 0.05 |
| Sb88 | 3.64 | 1.89 2.05 −2.35 | 0.04 |
| Si9 | 3.89 | 1.42 0.00 3.62 | 0.02 |

E_defect − E_perfect = −1858.8566 − (−1884.3460) = 25.489 eV.

With the second sampling of k the same atoms gave this.

```
   1 F= -.18588095E+04 E0= -.18587432E+04  d E =-.132517E+00
```

There the difference is −1858.7432 − (−1884.3950) = 25.652 eV, which is the one used, as that mesh is denser. The error bar is √(0.162² + 0.001²), which is rounded to 0.16 eV.

Against the pure elements, E_f = 25.652 + (−25.542) = 0.11 ± 0.16 eV. It becomes 0.11 + (0.15) = 0.26 eV when fixed by the rival phases.

#### The Sb-on-Si antisite, on site Si3

##### Charge 0

VASP printed this energy after each step of the relaxation, in eV, and then these last iterations.

```
   1 F= -.19007023E+04 E0= -.19005969E+04  d E =-.210815E+00
   1 F= -.19007859E+04 E0= -.19006835E+04  d E =-.190079E+04
   2 F= -.19008015E+04 E0= -.19006999E+04  d E =-.190080E+04
   3 F= -.19008070E+04 E0= -.19007054E+04  d E =-.190081E+04
   4 F= -.19008087E+04 E0= -.19007073E+04  d E =-.190081E+04
   5 F= -.19008103E+04 E0= -.19007092E+04  d E =-.190081E+04
   6 F= -.19008113E+04 E0= -.19007104E+04  d E =-.190081E+04
   7 F= -.19008115E+04 E0= -.19007106E+04  d E =-.190081E+04
   8 F= -.19007965E+04 E0= -.19006952E+04  d E =-.190080E+04
   9 F= -.19008117E+04 E0= -.19007105E+04  d E =-.190081E+04
   1 F= -.19008122E+04 E0= -.19007110E+04  d E =-.202506E+00
   1 F= -.19008126E+04 E0= -.19007115E+04  d E =-.202099E+00
   1 F= -.19008130E+04 E0= -.19007119E+04  d E =-.202207E+00

       N       E                     dE             d eps       ncg     rms          rms(c)
...
DAV:   8    -0.190081289193E+04   -0.37392E-03   -0.47888E-03  5192   0.328E-01    0.626E-02
DAV:   9    -0.190081316951E+04   -0.27757E-03   -0.34755E-03  5408   0.210E-01    0.549E-02
DAV:  10    -0.190081298366E+04    0.18585E-03   -0.27175E-03  4208   0.115E-01    0.356E-02
DAV:  11    -0.190081334885E+04   -0.36519E-03   -0.38013E-03  4840   0.108E-01    0.519E-02
DAV:  12    -0.190081299562E+04    0.35323E-03   -0.34543E-03  4672   0.111E-01    0.186E-02
DAV:  13    -0.190081302164E+04   -0.26017E-04   -0.28632E-04  2752   0.408E-02
   1 F= -.19008130E+04 E0= -.19007119E+04  d E =-.202207E+00

  free  energy   TOTEN  =     -1900.81302164 eV
  energy  without entropy=    -1900.61081415  energy(sigma->0) =    -1900.71191790
```

It started from PET-MAD's structure, slightly shaken. In 13 steps F fell by 0.11 eV, E0 ended at −1900.7119 eV, and the largest force ended at 0.031 eV/Å.

Its atoms are Si 1 to 24, Cu 25 to 74, Ga 75 to 79, Sb 80 to 110 and La 111 to 120. These are the relaxed atoms nearest to the defect, and any others that moved far.

| Atom | From the defect (Å) | Offset x, y, z (Å) | Moved (Å) |
|---|---|---|---|
| Sb86 (the defect's) | 0.00 | 0.00 0.00 0.00 | 0.19 |
| Cu40 | 2.48 | −0.29 0.00 2.47 | 0.20 |
| Cu68 | 2.55 | −1.95 0.00 −1.65 | 0.37 |
| Cu29 | 2.61 | −1.04 −2.32 0.59 | 0.32 |
| Cu69 | 2.61 | −1.04 2.32 0.60 | 0.33 |
| Sb92 | 2.98 | 2.80 0.00 −1.03 | 0.15 |
| La115 | 3.33 | 0.57 2.07 −2.54 | 0.03 |
| La113 | 3.33 | 0.56 −2.08 −2.54 | 0.03 |
| La114 | 3.38 | 2.14 −2.07 1.60 | 0.02 |
| La116 | 3.38 | 2.14 2.07 1.61 | 0.02 |
| Sb110 | 3.92 | −3.15 2.11 −0.98 | 0.06 |
| Sb85 | 3.92 | −3.15 −2.11 −0.98 | 0.06 |
| La120 | 3.94 | −3.61 0.00 1.59 | 0.04 |
| Sb82 | 4.12 | −1.53 −2.10 3.20 | 0.07 |

E_defect − E_perfect = −1900.7119 − (−1884.3460) = −16.366 eV.

With the second sampling of k the same atoms gave this.

```
   1 F= -.19008749E+04 E0= -.19007823E+04  d E =-.185243E+00
```

There the difference is −1900.7823 − (−1884.3950) = −16.387 eV, which is the one used, as that mesh is denser. The error bar is √(0.021² + 0.000²), which is rounded to 0.02 eV.

Against the pure elements, E_f = −16.387 + (−8.702) − (−25.542) = 0.45 ± 0.02 eV. It becomes 0.45 + (0.15) − (0.15) = 0.45 eV when fixed by the rival phases.

#### The Sb-on-Cu antisite, on site Cu10

##### Charge 0

VASP printed this energy after each step of the relaxation, in eV, and then these last iterations.

```
   1 F= -.18979068E+04 E0= -.18977969E+04  d E =-.219791E+00
   1 F= -.18980158E+04 E0= -.18979117E+04  d E =-.189802E+04
   2 F= -.18980424E+04 E0= -.18979393E+04  d E =-.189804E+04
   3 F= -.18980567E+04 E0= -.18979541E+04  d E =-.189806E+04
   4 F= -.18980589E+04 E0= -.18979565E+04  d E =-.189806E+04
   5 F= -.18980618E+04 E0= -.18979595E+04  d E =-.189806E+04
   6 F= -.18980617E+04 E0= -.18979594E+04  d E =-.189806E+04
   7 F= -.18980627E+04 E0= -.18979604E+04  d E =-.189806E+04
   8 F= -.18980628E+04 E0= -.18979603E+04  d E =-.189806E+04
   1 F= -.18980630E+04 E0= -.18979605E+04  d E =-.204977E+00

       N       E                     dE             d eps       ncg     rms          rms(c)
...
DAV:   3    -0.189806235466E+04    0.57607E-01   -0.16445E-01  6160   0.617E+00    0.396E-01
DAV:   4    -0.189806222818E+04    0.12648E-03   -0.62296E-02  7264   0.178E+00    0.260E-01
DAV:   5    -0.189806276736E+04   -0.53919E-03   -0.17242E-02  6936   0.122E+00    0.159E-01
DAV:   6    -0.189806277080E+04   -0.34388E-05   -0.64677E-03  5440   0.784E-01    0.101E-01
DAV:   7    -0.189806285712E+04   -0.86322E-04   -0.28290E-03  4440   0.428E-01    0.597E-02
DAV:   8    -0.189806298538E+04   -0.12826E-03   -0.20692E-03  4200   0.233E-01
   1 F= -.18980630E+04 E0= -.18979605E+04  d E =-.204977E+00

  free  energy   TOTEN  =     -1898.06298538 eV
  energy  without entropy=    -1897.85800793  energy(sigma->0) =    -1897.96049666
```

It started from PET-MAD's structure, slightly shaken. In 10 steps F fell by 0.16 eV, E0 ended at −1897.9605 eV, and the largest force ended at 0.038 eV/Å.

Its atoms are Si 1 to 25, Cu 26 to 74, Ga 75 to 79, Sb 80 to 110 and La 111 to 120. These are the relaxed atoms nearest to the defect, and any others that moved far.

| Atom | From the defect (Å) | Offset x, y, z (Å) | Moved (Å) |
|---|---|---|---|
| Sb86 (the defect's) | 0.00 | 0.00 0.00 0.00 | 0.33 |
| Cu42 | 2.63 | −1.81 0.00 −1.90 | 0.03 |
| Cu52 | 2.75 | −0.27 2.09 −1.76 | 0.07 |
| Cu43 | 2.75 | −0.27 −2.10 −1.76 | 0.07 |
| Si7 | 2.85 | 0.73 0.00 −2.75 | 0.15 |
| Sb96 | 2.99 | −1.06 2.49 1.29 | 0.50 |
| Sb90 | 2.99 | −1.06 −2.49 1.29 | 0.50 |
| La119 | 3.16 | 1.76 0.00 2.62 | 0.10 |
| Sb105 | 3.22 | 2.27 2.28 0.03 | 0.31 |
| Sb80 | 3.22 | 2.28 −2.28 0.03 | 0.31 |
| Sb87 | 3.72 | −3.72 0.00 −0.05 | 0.00 |
| Cu54 | 4.15 | 0.25 4.14 −0.25 | 0.03 |
| Cu64 | 4.16 | 0.25 −4.14 −0.25 | 0.03 |
| Si21 | 4.18 | 3.16 0.00 −2.74 | 0.03 |

E_defect − E_perfect = −1897.9605 − (−1884.3460) = −13.615 eV.

With the second sampling of k the same atoms gave this.

```
   1 F= -.18981815E+04 E0= -.18980813E+04  d E =-.200277E+00
```

There the difference is −1898.0813 − (−1884.3950) = −13.686 eV, which is the one used, as that mesh is denser. The error bar is √(0.072² + 0.000²), which is rounded to 0.07 eV.

Against the pure elements, E_f = −13.686 + (−10.538) − (−25.542) = 1.32 ± 0.07 eV. It becomes 1.32 + (0.02) − (0.15) = 1.19 eV when fixed by the rival phases.

#### The Sb-on-Ga antisite, on site Ga1

##### Charge 0

VASP printed this energy after each step of the relaxation, in eV, and then these last iterations.

```
   1 F= -.18976772E+04 E0= -.18975566E+04  d E =-.241337E+00
   1 F= -.18977770E+04 E0= -.18976640E+04  d E =-.189778E+04
   2 F= -.18977980E+04 E0= -.18976861E+04  d E =-.189780E+04
   3 F= -.18978039E+04 E0= -.18976928E+04  d E =-.189780E+04
   4 F= -.18978066E+04 E0= -.18976964E+04  d E =-.189781E+04
   5 F= -.18978082E+04 E0= -.18976984E+04  d E =-.189781E+04
   6 F= -.18978097E+04 E0= -.18977003E+04  d E =-.189781E+04
   7 F= -.18978082E+04 E0= -.18977007E+04  d E =-.189781E+04
   8 F= -.18978114E+04 E0= -.18977038E+04  d E =-.189781E+04
   9 F= -.18978100E+04 E0= -.18977015E+04  d E =-.189781E+04
  10 F= -.18978134E+04 E0= -.18977056E+04  d E =-.189781E+04
  11 F= -.18978115E+04 E0= -.18977046E+04  d E =-.189781E+04
  12 F= -.18978131E+04 E0= -.18977062E+04  d E =-.189781E+04
   1 F= -.18978130E+04 E0= -.18977062E+04  d E =-.213743E+00

       N       E                     dE             d eps       ncg     rms          rms(c)
DAV:   1    -0.189781434480E+04   -0.18978E+04   -0.88131E-03  4888   0.676E-01    0.132E-01
DAV:   2    -0.189781609281E+04   -0.17480E-02   -0.18063E-02  5552   0.178E+00    0.244E-01
DAV:   3    -0.189781291294E+04    0.31799E-02   -0.61257E-03  5032   0.123E+00    0.342E-02
DAV:   4    -0.189781303260E+04   -0.11965E-03   -0.11397E-03  4312   0.137E-01
   1 F= -.18978130E+04 E0= -.18977062E+04  d E =-.213743E+00

  free  energy   TOTEN  =     -1897.81303260 eV
  energy  without entropy=    -1897.59928980  energy(sigma->0) =    -1897.70616120
```

It started from PET-MAD's structure, slightly shaken. In 14 steps F fell by 0.14 eV, E0 ended at −1897.7062 eV, and the largest force ended at 0.031 eV/Å.

Its atoms are Si 1 to 25, Cu 26 to 75, Ga 76 to 79, Sb 80 to 110 and La 111 to 120. These are the relaxed atoms nearest to the defect, and any others that moved far.

| Atom | From the defect (Å) | Offset x, y, z (Å) | Moved (Å) |
|---|---|---|---|
| Sb86 (the defect's) | 0.00 | 0.00 0.00 0.00 | 0.03 |
| Cu41 | 2.54 | −1.78 −0.01 −1.81 | 0.20 |
| Cu67 | 2.55 | −2.39 0.01 0.89 | 0.09 |
| Cu36 | 2.71 | −0.52 0.01 2.66 | 0.10 |
| Sb88 | 2.90 | 1.07 −2.13 1.65 | 0.17 |
| Sb94 | 2.90 | 1.07 2.14 1.65 | 0.17 |
| Sb89 | 3.24 | 3.07 −0.01 −1.02 | 0.25 |
| La116 | 3.28 | 0.83 2.05 −2.42 | 0.08 |
| La114 | 3.29 | 0.83 −2.06 −2.42 | 0.08 |
| Sb107 | 3.68 | −2.91 2.08 −0.83 | 0.04 |
| Sb82 | 3.68 | −2.91 −2.09 −0.83 | 0.04 |
| Sb84 | 4.03 | −2.26 −2.10 2.60 | 0.07 |
| Sb109 | 4.04 | −2.26 2.11 2.60 | 0.07 |
| Ga78 | 4.10 | 0.06 −4.10 0.01 | 0.04 |

E_defect − E_perfect = −1897.7062 − (−1884.3460) = −13.360 eV.

With the second sampling of k the same atoms gave this.

```
   1 F= -.18978961E+04 E0= -.18977892E+04  d E =-.213863E+00
```

There the difference is −1897.7892 − (−1884.3950) = −13.394 eV, which is the one used, as that mesh is denser. The error bar is √(0.034² + 0.006²), which is rounded to 0.04 eV.

Against the pure elements, E_f = −13.394 + (−11.032) − (−25.542) = 1.12 ± 0.04 eV. It becomes 1.12 + (−0.25) − (0.15) = 0.72 eV when fixed by the rival phases.

#### The Sb-on-La antisite, on site La2

##### Charge 0

VASP printed this energy after each step of the relaxation, in eV, and then these last iterations.

```
   1 F= -.18763381E+04 E0= -.18762550E+04  d E =-.166225E+00
   1 F= -.18764385E+04 E0= -.18763615E+04  d E =-.187644E+04
   2 F= -.18764564E+04 E0= -.18763803E+04  d E =-.187646E+04
   3 F= -.18764655E+04 E0= -.18763887E+04  d E =-.187647E+04
   4 F= -.18764678E+04 E0= -.18763914E+04  d E =-.187647E+04
   5 F= -.18764690E+04 E0= -.18763926E+04  d E =-.187647E+04
   6 F= -.18764684E+04 E0= -.18763923E+04  d E =-.187647E+04
   7 F= -.18764698E+04 E0= -.18763936E+04  d E =-.187647E+04
   8 F= -.18764693E+04 E0= -.18763928E+04  d E =-.187647E+04
   9 F= -.18764703E+04 E0= -.18763939E+04  d E =-.187647E+04
  10 F= -.18764700E+04 E0= -.18763938E+04  d E =-.187647E+04
  11 F= -.18764699E+04 E0= -.18763938E+04  d E =-.187647E+04
   1 F= -.18764702E+04 E0= -.18763940E+04  d E =-.152445E+00

       N       E                     dE             d eps       ncg     rms          rms(c)
...
DAV:   4    -0.187646885095E+04    0.10180E-02   -0.75704E-02  7328   0.200E+00    0.266E-01
DAV:   5    -0.187646975519E+04   -0.90423E-03   -0.20596E-02  7440   0.103E+00    0.140E-01
DAV:   6    -0.187646993115E+04   -0.17597E-03   -0.69813E-03  5432   0.692E-01    0.108E-01
DAV:   7    -0.187647039042E+04   -0.45926E-03   -0.74464E-03  5800   0.531E-01    0.835E-02
DAV:   8    -0.187647014757E+04    0.24284E-03   -0.58537E-03  5984   0.265E-01    0.466E-02
DAV:   9    -0.187647021108E+04   -0.63511E-04   -0.76193E-04  3016   0.109E-01
   1 F= -.18764702E+04 E0= -.18763940E+04  d E =-.152445E+00

  free  energy   TOTEN  =     -1876.47021108 eV
  energy  without entropy=    -1876.31776633  energy(sigma->0) =    -1876.39398871
```

It started from PET-MAD's structure, slightly shaken. In 13 steps F fell by 0.13 eV, E0 ended at −1876.3940 eV, and the largest force ended at 0.026 eV/Å.

Its atoms are Si 1 to 25, Cu 26 to 75, Ga 76 to 80, Sb 81 to 111 and La 112 to 120. These are the relaxed atoms nearest to the defect, and any others that moved far.

| Atom | From the defect (Å) | Offset x, y, z (Å) | Moved (Å) |
|---|---|---|---|
| Sb93 (the defect's) | 0.00 | 0.00 0.00 0.00 | 0.74 |
| Cu30 | 2.64 | −2.49 −0.01 −0.89 | 0.20 |
| Cu41 | 2.80 | −1.70 2.03 0.92 | 0.04 |
| Cu61 | 2.81 | −1.70 −2.04 0.92 | 0.03 |
| Si8 | 2.86 | −1.31 2.14 −1.37 | 0.09 |
| Si18 | 2.86 | −1.30 −2.15 −1.37 | 0.09 |
| Ga77 | 3.25 | 0.01 1.94 2.60 | 0.15 |
| Ga79 | 3.25 | 0.01 −1.95 2.60 | 0.15 |
| Sb92 | 3.33 | 1.25 2.07 −2.29 | 0.04 |
| Sb105 | 3.33 | 1.25 −2.08 −2.29 | 0.05 |
| Sb83 | 3.55 | −3.06 −0.01 1.81 | 0.09 |
| Sb89 | 3.85 | 2.75 2.01 1.80 | 0.08 |
| Sb102 | 3.86 | 2.75 −2.03 1.81 | 0.08 |
| Cu39 | 3.90 | 2.68 0.00 −2.83 | 0.06 |

E_defect − E_perfect = −1876.3940 − (−1884.3460) = 7.952 eV.

With the second sampling of k the same atoms gave this.

```
   1 F= -.18764499E+04 E0= -.18763635E+04  d E =-.172820E+00
```

There the difference is −1876.3635 − (−1884.3950) = 8.031 eV, which is the one used, as that mesh is denser. The error bar is √(0.080² + 0.000²), which is rounded to 0.08 eV.

Against the pure elements, E_f = 8.031 − (−25.542) + (−29.542) = 4.03 ± 0.08 eV. It becomes 4.03 − (0.15) + (−3.10) = 0.78 eV when fixed by the rival phases.

#### The La vacancy, on site La2

##### Charge 0

VASP printed this energy after each step of the relaxation, in eV, and then these last iterations.

```
   1 F= -.18512780E+04 E0= -.18512129E+04  d E =-.130192E+00
   1 F= -.18513598E+04 E0= -.18512991E+04  d E =-.185136E+04
   2 F= -.18513748E+04 E0= -.18513142E+04  d E =-.185137E+04
   3 F= -.18513787E+04 E0= -.18513180E+04  d E =-.185138E+04
   4 F= -.18513811E+04 E0= -.18513205E+04  d E =-.185138E+04
   5 F= -.18513820E+04 E0= -.18513218E+04  d E =-.185138E+04
   6 F= -.18513825E+04 E0= -.18513224E+04  d E =-.185138E+04
   7 F= -.18513822E+04 E0= -.18513222E+04  d E =-.185138E+04
   8 F= -.18513831E+04 E0= -.18513230E+04  d E =-.185138E+04
   9 F= -.18513822E+04 E0= -.18513220E+04  d E =-.185138E+04
  10 F= -.18513818E+04 E0= -.18513215E+04  d E =-.185138E+04
  11 F= -.18513825E+04 E0= -.18513225E+04  d E =-.185138E+04
  12 F= -.18513817E+04 E0= -.18513220E+04  d E =-.185138E+04
   1 F= -.18513782E+04 E0= -.18513183E+04  d E =-.119800E+00

       N       E                     dE             d eps       ncg     rms          rms(c)
...
DAV:   5    -0.185137335727E+04   -0.51161E-02   -0.16339E-01  5520   0.388E+00    0.611E-01
DAV:   6    -0.185137479598E+04   -0.14387E-02   -0.58923E-02  5368   0.245E+00    0.392E-01
DAV:   7    -0.185137667311E+04   -0.18771E-02   -0.39989E-02  5744   0.205E+00    0.271E-01
DAV:   8    -0.185137781664E+04   -0.11435E-02   -0.23905E-02  5672   0.110E+00    0.115E-01
DAV:   9    -0.185137821883E+04   -0.40220E-03   -0.17579E-02  7408   0.391E-01    0.107E-01
DAV:  10    -0.185137824815E+04   -0.29320E-04   -0.22422E-03  4824   0.269E-01
   1 F= -.18513782E+04 E0= -.18513183E+04  d E =-.119800E+00

  free  energy   TOTEN  =     -1851.37824815 eV
  energy  without entropy=    -1851.25844789  energy(sigma->0) =    -1851.31834802
```

It started from PET-MAD's structure, slightly shaken. In 14 steps F fell by 0.10 eV, E0 ended at −1851.3184 eV, and the largest force ended at 0.070 eV/Å.

Its atoms are Si 1 to 25, Cu 26 to 75, Ga 76 to 80, Sb 81 to 110 and La 111 to 119. These are the relaxed atoms nearest to the defect, and any others that moved far.

| Atom | From the defect (Å) | Offset x, y, z (Å) | Moved (Å) |
|---|---|---|---|
| Ga77 | 3.00 | −0.70 1.86 2.24 | 0.25 |
| Ga79 | 3.00 | −0.69 −1.87 2.24 | 0.24 |
| Cu30 | 3.15 | −2.97 −0.01 −1.05 | 0.05 |
| Sb89 | 3.21 | 2.03 1.99 1.50 | 0.12 |
| Sb101 | 3.22 | 2.04 −2.00 1.50 | 0.12 |
| Si18 | 3.22 | −1.93 −2.03 −1.60 | 0.05 |
| Si8 | 3.23 | −1.94 2.03 −1.60 | 0.05 |
| Cu41 | 3.25 | −2.44 2.06 0.63 | 0.06 |
| Cu61 | 3.25 | −2.43 −2.07 0.64 | 0.05 |
| Sb104 | 3.26 | 0.52 −2.02 −2.50 | 0.10 |
| Sb92 | 3.26 | 0.51 2.03 −2.51 | 0.09 |
| Cu31 | 3.48 | 3.41 0.00 0.66 | 0.02 |
| Cu40 | 3.64 | 2.78 2.09 −1.07 | 0.03 |
| Cu60 | 3.64 | 2.79 −2.08 −1.06 | 0.04 |

E_defect − E_perfect = −1851.3184 − (−1884.3460) = 33.028 eV.

With the second sampling of k the same atoms gave this.

```
   1 F= -.18513020E+04 E0= -.18512358E+04  d E =-.132248E+00
```

There the difference is −1851.2358 − (−1884.3950) = 33.159 eV, which is the one used, as that mesh is denser. The error bar is √(0.132² + 0.009²), which is rounded to 0.13 eV.

Against the pure elements, E_f = 33.159 + (−29.542) = 3.62 ± 0.13 eV. It becomes 3.62 + (−3.10) = 0.51 eV when fixed by the rival phases.

#### The La-on-Si antisite, on site Si1

##### Charge 0

VASP printed this energy after each step of the relaxation, in eV, and then these last iterations.

```
   1 F= -.19055667E+04 E0= -.19054652E+04  d E =-.203064E+00
   1 F= -.19057122E+04 E0= -.19056174E+04  d E =-.190571E+04
   2 F= -.19057680E+04 E0= -.19056748E+04  d E =-.190577E+04
   3 F= -.19057828E+04 E0= -.19056897E+04  d E =-.190578E+04
   4 F= -.19057940E+04 E0= -.19057016E+04  d E =-.190579E+04
   5 F= -.19057976E+04 E0= -.19057055E+04  d E =-.190580E+04
   6 F= -.19058005E+04 E0= -.19057089E+04  d E =-.190580E+04
   7 F= -.19057955E+04 E0= -.19057055E+04  d E =-.190580E+04
   8 F= -.19058028E+04 E0= -.19057120E+04  d E =-.190580E+04
   9 F= -.19058022E+04 E0= -.19057112E+04  d E =-.190580E+04
  10 F= -.19058038E+04 E0= -.19057133E+04  d E =-.190580E+04
  11 F= -.19058037E+04 E0= -.19057139E+04  d E =-.190580E+04
  12 F= -.19058036E+04 E0= -.19057145E+04  d E =-.190580E+04
  13 F= -.19058051E+04 E0= -.19057160E+04  d E =-.190581E+04
   1 F= -.19058055E+04 E0= -.19057164E+04  d E =-.178093E+00

       N       E                     dE             d eps       ncg     rms          rms(c)
...
DAV:   6    -0.190580173756E+04   -0.18333E-02   -0.69400E-02  5584   0.268E+00    0.371E-01
DAV:   7    -0.190580294178E+04   -0.12042E-02   -0.38464E-02  5592   0.162E+00    0.195E-01
DAV:   8    -0.190580532572E+04   -0.23839E-02   -0.35064E-02  6768   0.801E-01    0.143E-01
DAV:   9    -0.190580537020E+04   -0.44473E-04   -0.13930E-02  6704   0.398E-01    0.102E-01
DAV:  10    -0.190580540657E+04   -0.36378E-04   -0.30095E-03  5096   0.199E-01    0.769E-02
DAV:  11    -0.190580546064E+04   -0.54064E-04   -0.10178E-03  3624   0.222E-01
   1 F= -.19058055E+04 E0= -.19057164E+04  d E =-.178093E+00

  free  energy   TOTEN  =     -1905.80546064 eV
  energy  without entropy=    -1905.62736806  energy(sigma->0) =    -1905.71641435
```

It started from PET-MAD's structure, slightly shaken. In 15 steps F fell by 0.24 eV, E0 ended at −1905.7164 eV, and the largest force ended at 0.068 eV/Å.

Its atoms are Si 1 to 24, Cu 25 to 74, Ga 75 to 79, Sb 80 to 109 and La 110 to 120. These are the relaxed atoms nearest to the defect, and any others that moved far.

| Atom | From the defect (Å) | Offset x, y, z (Å) | Moved (Å) |
|---|---|---|---|
| La112 (the defect's) | 0.00 | 0.00 0.00 0.00 | 0.75 |
| Si2 | 2.81 | −2.74 0.00 −0.63 | 0.86 |
| Cu41 | 2.83 | 1.55 2.34 0.38 | 0.33 |
| Cu61 | 2.83 | 1.54 −2.34 0.38 | 0.33 |
| Si9 | 2.99 | 0.54 2.13 −2.03 | 0.13 |
| Si19 | 3.00 | 0.54 −2.14 −2.03 | 0.14 |
| Cu42 | 3.13 | 3.08 0.00 0.56 | 0.21 |
| Cu34 | 3.17 | −2.48 0.00 1.98 | 0.10 |
| Sb86 | 3.19 | −0.50 2.20 2.25 | 0.18 |
| Sb98 | 3.19 | −0.51 −2.20 2.25 | 0.18 |
| Cu43 | 3.27 | 1.48 0.00 −2.91 | 0.06 |
| Si23 | 3.38 | −1.95 2.04 −1.86 | 0.06 |
| Si4 | 3.38 | −1.95 −2.04 −1.86 | 0.06 |
| Cu72 | 3.60 | −2.90 2.08 0.53 | 0.04 |
| Cu31 | 4.69 | −4.67 0.00 0.46 | 0.31 |

E_defect − E_perfect = −1905.7164 − (−1884.3460) = −21.370 eV.

With the second sampling of k the same atoms gave this.

```
   1 F= -.19058977E+04 E0= -.19058080E+04  d E =-.179440E+00
```

There the difference is −1905.8080 − (−1884.3950) = −21.413 eV, which is the one used, as that mesh is denser. The error bar is √(0.043² + 0.002²), which is rounded to 0.04 eV.

Against the pure elements, E_f = −21.413 + (−8.702) − (−29.542) = −0.57 ± 0.04 eV. It becomes −0.57 + (0.15) − (−3.10) = 2.68 eV when fixed by the rival phases.

#### The La-on-Cu antisite, on site Cu7

##### Charge 0

VASP printed this energy after each step of the relaxation, in eV, and then these last iterations.

```
   1 F= -.19034785E+04 E0= -.19033868E+04  d E =-.183421E+00
   1 F= -.19037401E+04 E0= -.19036549E+04  d E =-.190374E+04
   2 F= -.19038136E+04 E0= -.19037301E+04  d E =-.190381E+04
   3 F= -.19038497E+04 E0= -.19037676E+04  d E =-.190385E+04
   4 F= -.19038673E+04 E0= -.19037862E+04  d E =-.190387E+04
   5 F= -.19038732E+04 E0= -.19037928E+04  d E =-.190387E+04
   6 F= -.19038802E+04 E0= -.19038014E+04  d E =-.190388E+04
   7 F= -.19038823E+04 E0= -.19038031E+04  d E =-.190388E+04
   8 F= -.19038853E+04 E0= -.19038057E+04  d E =-.190389E+04
   9 F= -.19038859E+04 E0= -.19038063E+04  d E =-.190389E+04
  10 F= -.19038879E+04 E0= -.19038085E+04  d E =-.190389E+04
  11 F= -.19038883E+04 E0= -.19038088E+04  d E =-.190389E+04
  12 F= -.19038793E+04 E0= -.19037995E+04  d E =-.190388E+04
  13 F= -.19038885E+04 E0= -.19038086E+04  d E =-.190389E+04
  14 F= -.19038872E+04 E0= -.19038078E+04  d E =-.190389E+04
  15 F= -.19038891E+04 E0= -.19038094E+04  d E =-.190389E+04
   1 F= -.19038873E+04 E0= -.19038074E+04  d E =-.159705E+00

       N       E                     dE             d eps       ncg     rms          rms(c)
...
DAV:   8    -0.190388618568E+04   -0.16673E-02   -0.26301E-02  5840   0.995E-01    0.125E-01
DAV:   9    -0.190388735545E+04   -0.11698E-02   -0.22150E-02  8048   0.397E-01    0.123E-01
DAV:  10    -0.190388721608E+04    0.13937E-03   -0.43522E-03  6464   0.189E-01    0.838E-02
DAV:  11    -0.190388817301E+04   -0.95694E-03   -0.10016E-02  7176   0.237E-01    0.952E-02
DAV:  12    -0.190388724060E+04    0.93241E-03   -0.82706E-03  5984   0.178E-01    0.423E-02
DAV:  13    -0.190388729449E+04   -0.53889E-04   -0.11777E-03  3688   0.756E-02
   1 F= -.19038873E+04 E0= -.19038074E+04  d E =-.159705E+00

  free  energy   TOTEN  =     -1903.88729449 eV
  energy  without entropy=    -1903.72758906  energy(sigma->0) =    -1903.80744178
```

It started from PET-MAD's structure, slightly shaken. In 17 steps F fell by 0.41 eV, E0 ended at −1903.8074 eV, and the largest force ended at 0.058 eV/Å.

Its atoms are Si 1 to 25, Cu 26 to 74, Ga 75 to 79, Sb 80 to 109 and La 110 to 120. These are the relaxed atoms nearest to the defect, and any others that moved far.

| Atom | From the defect (Å) | Offset x, y, z (Å) | Moved (Å) |
|---|---|---|---|
| La112 (the defect's) | 0.00 | 0.00 0.00 0.00 | 1.40 |
| Si11 | 2.96 | 0.29 2.17 −1.99 | 0.25 |
| Si6 | 2.96 | 0.29 −2.17 −1.99 | 0.25 |
| Cu44 | 3.12 | 3.05 0.00 0.68 | 0.04 |
| Sb86 | 3.16 | −2.38 0.00 2.08 | 1.90 |
| Cu72 | 3.27 | −3.16 0.00 −0.86 | 0.14 |
| Si10 | 3.29 | 0.13 0.00 −3.29 | 0.07 |
| Cu52 | 3.33 | 2.47 2.09 −0.80 | 0.08 |
| Cu42 | 3.33 | 2.47 −2.09 −0.80 | 0.08 |
| Sb95 | 3.42 | 1.84 2.08 2.01 | 0.09 |
| Sb89 | 3.42 | 1.84 −2.08 2.00 | 0.09 |
| Si2 | 3.43 | −2.18 −2.06 −1.66 | 0.08 |
| Si22 | 3.43 | −2.19 2.06 −1.66 | 0.07 |
| Cu35 | 3.52 | −2.71 −2.14 0.66 | 0.10 |
| Sb107 | 5.12 | −4.99 0.00 1.13 | 1.45 |

E_defect − E_perfect = −1903.8074 − (−1884.3460) = −19.461 eV.

With the second sampling of k the same atoms gave this.

```
   1 F= -.19039248E+04 E0= -.19038337E+04  d E =-.182060E+00
```

There the difference is −1903.8337 − (−1884.3950) = −19.439 eV, which is the one used, as that mesh is denser. The error bar is √(0.023² + 0.004²), which is rounded to 0.03 eV.

Against the pure elements, E_f = −19.439 + (−10.538) − (−29.542) = −0.43 ± 0.03 eV. It becomes −0.43 + (0.02) − (−3.10) = 2.69 eV when fixed by the rival phases.

#### The La-on-Ga antisite, on site Ga1

##### Charge 0

VASP printed this energy after each step of the relaxation, in eV, and then these last iterations.

```
   1 F= -.19018518E+04 E0= -.19017479E+04  d E =-.207781E+00
   1 F= -.19021727E+04 E0= -.19020762E+04  d E =-.190217E+04
   2 F= -.19023322E+04 E0= -.19022369E+04  d E =-.190233E+04
   3 F= -.19023785E+04 E0= -.19022841E+04  d E =-.190238E+04
   4 F= -.19024077E+04 E0= -.19023140E+04  d E =-.190241E+04
   5 F= -.19024261E+04 E0= -.19023333E+04  d E =-.190243E+04
   6 F= -.19024377E+04 E0= -.19023461E+04  d E =-.190244E+04
   7 F= -.19024483E+04 E0= -.19023570E+04  d E =-.190245E+04
   8 F= -.19024552E+04 E0= -.19023633E+04  d E =-.190246E+04
   9 F= -.19024618E+04 E0= -.19023701E+04  d E =-.190246E+04
  10 F= -.19024664E+04 E0= -.19023755E+04  d E =-.190247E+04
  11 F= -.19024662E+04 E0= -.19023760E+04  d E =-.190247E+04
  12 F= -.19024736E+04 E0= -.19023829E+04  d E =-.190247E+04
  13 F= -.19024597E+04 E0= -.19023675E+04  d E =-.190246E+04
  14 F= -.19024773E+04 E0= -.19023861E+04  d E =-.190248E+04
  15 F= -.19024776E+04 E0= -.19023868E+04  d E =-.190248E+04
  16 F= -.19024796E+04 E0= -.19023885E+04  d E =-.190248E+04
  17 F= -.19024805E+04 E0= -.19023893E+04  d E =-.190248E+04
  18 F= -.19024816E+04 E0= -.19023903E+04  d E =-.190248E+04
   1 F= -.19024813E+04 E0= -.19023898E+04  d E =-.183148E+00

       N       E                     dE             d eps       ncg     rms          rms(c)
...
DAV:   8    -0.190248102878E+04   -0.76918E-03   -0.91917E-03  5736   0.470E-01    0.101E-01
DAV:   9    -0.190248192918E+04   -0.90040E-03   -0.12832E-02  6872   0.358E-01    0.921E-02
DAV:  10    -0.190248128378E+04    0.64540E-03   -0.87253E-03  6808   0.182E-01    0.615E-02
DAV:  11    -0.190248172540E+04   -0.44162E-03   -0.50915E-03  5504   0.122E-01    0.629E-02
DAV:  12    -0.190248132088E+04    0.40452E-03   -0.48334E-03  5072   0.124E-01    0.314E-02
DAV:  13    -0.190248133110E+04   -0.10220E-04   -0.82081E-04  3128   0.619E-02
   1 F= -.19024813E+04 E0= -.19023898E+04  d E =-.183148E+00

  free  energy   TOTEN  =     -1902.48133110 eV
  energy  without entropy=    -1902.29818292  energy(sigma->0) =    -1902.38975701
```

It started from PET-MAD's structure, slightly shaken. In 20 steps F fell by 0.63 eV, E0 ended at −1902.3898 eV, and the largest force ended at 0.041 eV/Å.

Its atoms are Si 1 to 25, Cu 26 to 75, Ga 76 to 79, Sb 80 to 109 and La 110 to 120. These are the relaxed atoms nearest to the defect, and any others that moved far.

| Atom | From the defect (Å) | Offset x, y, z (Å) | Moved (Å) |
|---|---|---|---|
| La112 (the defect's) | 0.00 | 0.00 0.00 0.00 | 1.03 |
| Cu67 | 2.79 | −1.79 −1.37 1.64 | 0.88 |
| Cu41 | 2.82 | −1.62 −0.67 −2.21 | 0.88 |
| Sb93 | 3.08 | 1.79 1.38 2.09 | 0.50 |
| Cu36 | 3.08 | 0.28 −0.82 2.95 | 0.27 |
| Sb106 | 3.11 | −2.56 1.42 −1.05 | 0.46 |
| Ga77 | 3.25 | 0.77 3.15 0.14 | 0.23 |
| Sb108 | 3.32 | −1.60 1.01 2.72 | 0.26 |
| La116 | 3.33 | 1.50 1.44 −2.60 | 0.44 |
| Sb87 | 3.35 | 1.42 −2.64 1.50 | 0.32 |
| Sb88 | 3.42 | 3.25 −0.72 −0.82 | 0.28 |
| Sb82 | 3.49 | −2.18 −2.63 −0.72 | 0.27 |
| Cu57 | 3.51 | −1.61 2.97 0.98 | 0.38 |
| Cu51 | 3.78 | −0.92 3.33 −1.54 | 0.10 |
| Cu70 | 4.19 | −1.62 1.39 −3.61 | 0.32 |
| Cu47 | 4.35 | 4.13 0.86 1.05 | 0.42 |
| Sb84 | 4.85 | −1.73 −3.48 2.90 | 0.66 |
| Sb90 | 5.05 | 4.09 −1.14 2.73 | 0.34 |
| Cu27 | 5.64 | −1.68 −5.28 1.02 | 0.36 |

E_defect − E_perfect = −1902.3898 − (−1884.3460) = −18.044 eV.

With the second sampling of k the same atoms gave this.

```
   1 F= -.19024479E+04 E0= -.19023605E+04  d E =-.174726E+00
```

There the difference is −1902.3605 − (−1884.3950) = −17.966 eV, which is the one used, as that mesh is denser. The error bar is √(0.078² + 0.001²), which is rounded to 0.08 eV.

Against the pure elements, E_f = −17.966 + (−11.032) − (−29.542) = 0.54 ± 0.08 eV. It becomes 0.54 + (−0.25) − (−3.10) = 3.40 eV when fixed by the rival phases.

#### The La-on-Sb antisite, on site Sb5

##### Charge 0

VASP printed this energy after each step of the relaxation, in eV, and then these last iterations.

```
   1 F= -.18907106E+04 E0= -.18906189E+04  d E =-.183377E+00
   1 F= -.18908364E+04 E0= -.18907485E+04  d E =-.189084E+04
   2 F= -.18908647E+04 E0= -.18907778E+04  d E =-.189086E+04
   3 F= -.18908701E+04 E0= -.18907830E+04  d E =-.189087E+04
   4 F= -.18908772E+04 E0= -.18907904E+04  d E =-.189088E+04
   5 F= -.18908774E+04 E0= -.18907906E+04  d E =-.189088E+04
   6 F= -.18908812E+04 E0= -.18907946E+04  d E =-.189088E+04
   7 F= -.18906982E+04 E0= -.18906127E+04  d E =-.189070E+04
   8 F= -.18908719E+04 E0= -.18907856E+04  d E =-.189087E+04
   9 F= -.18908811E+04 E0= -.18907944E+04  d E =-.189088E+04
  10 F= -.18908665E+04 E0= -.18907794E+04  d E =-.189087E+04
  11 F= -.18908835E+04 E0= -.18907968E+04  d E =-.189088E+04
  12 F= -.18908831E+04 E0= -.18907964E+04  d E =-.189088E+04
  13 F= -.18908783E+04 E0= -.18907919E+04  d E =-.189088E+04
   1 F= -.18908784E+04 E0= -.18907920E+04  d E =-.172922E+00

       N       E                     dE             d eps       ncg     rms          rms(c)
DAV:   1    -0.189087881210E+04   -0.18909E+04   -0.33555E-03  4864   0.600E-01    0.111E-01
DAV:   2    -0.189087906245E+04   -0.25035E-03   -0.63099E-03  4792   0.111E+00    0.137E-01
DAV:   3    -0.189087840748E+04    0.65497E-03   -0.27193E-03  4568   0.695E-01    0.374E-02
DAV:   4    -0.189087868742E+04   -0.27994E-03   -0.34248E-03  5000   0.201E-01    0.478E-02
DAV:   5    -0.189087839091E+04    0.29652E-03   -0.27275E-03  4456   0.831E-02    0.138E-02
DAV:   6    -0.189087841744E+04   -0.26532E-04   -0.20664E-04  2752   0.427E-02
   1 F= -.18908784E+04 E0= -.18907920E+04  d E =-.172922E+00

  free  energy   TOTEN  =     -1890.87841744 eV
  energy  without entropy=    -1890.70549570  energy(sigma->0) =    -1890.79195657
```

It started from PET-MAD's structure, slightly shaken. In 15 steps F fell by 0.17 eV, E0 ended at −1890.7920 eV, and the largest force ended at 0.089 eV/Å.

Its atoms are Si 1 to 25, Cu 26 to 75, Ga 76 to 80, Sb 81 to 109 and La 110 to 120. These are the relaxed atoms nearest to the defect, and any others that moved far.

| Atom | From the defect (Å) | Offset x, y, z (Å) | Moved (Å) |
|---|---|---|---|
| La112 (the defect's) | 0.00 | 0.00 0.00 0.00 | 0.51 |
| Cu38 | 2.88 | −1.88 0.00 2.18 | 0.78 |
| Cu74 | 3.07 | 2.79 0.00 1.28 | 0.07 |
| Cu47 | 3.07 | 0.33 2.23 −2.08 | 0.19 |
| Cu37 | 3.07 | 0.33 −2.23 −2.09 | 0.19 |
| Cu66 | 3.10 | 2.25 2.12 −0.27 | 0.08 |
| Cu26 | 3.11 | 2.25 −2.12 −0.27 | 0.08 |
| Si14 | 3.23 | −0.71 2.08 2.38 | 0.04 |
| Si9 | 3.24 | −0.71 −2.07 2.38 | 0.05 |
| Sb93 | 3.28 | −2.16 2.06 −1.35 | 0.05 |
| Sb88 | 3.28 | −2.16 −2.07 −1.35 | 0.05 |
| Si25 | 3.44 | 1.74 2.05 2.14 | 0.05 |
| Si5 | 3.44 | 1.73 −2.05 2.14 | 0.05 |
| Sb89 | 3.52 | −0.20 0.00 −3.51 | 0.15 |

E_defect − E_perfect = −1890.7920 − (−1884.3460) = −6.446 eV.

With the second sampling of k the same atoms gave this.

```
   1 F= -.18909872E+04 E0= -.18909036E+04  d E =-.167184E+00
```

There the difference is −1890.9036 − (−1884.3950) = −6.509 eV, which is the one used, as that mesh is denser. The error bar is √(0.063² + 0.011²), which is rounded to 0.07 eV.

Against the pure elements, E_f = −6.509 + (−25.542) − (−29.542) = −2.51 ± 0.07 eV. It becomes −2.51 + (0.15) − (−3.10) = 0.74 eV when fixed by the rival phases.

### All the formation energies

| Defect | fixed by the rival phases (eV) | Error bar (eV) |
|---|---|---|
| Si vacancy | 1.18 | 0.17 |
| Si-on-Cu antisite | 0.86 | 0.07 |
| Si-on-Ga antisite | 0.16 | 0.03 |
| Si-on-Sb antisite | 0.10 | 0.03 |
| Si-on-La antisite | 1.18 | 0.09 |
| Cu vacancy | −0.10 | 0.02 |
| Cu-on-Si antisite | 0.13 | 0.17 |
| Cu-on-Ga antisite | −0.13 | 0.10 |
| Cu-on-Sb antisite | −0.05 | 0.12 |
| Cu-on-La antisite | 0.79 | 0.08 |
| Ga vacancy | 0.14 | 0.13 |
| Ga-on-Si antisite | 0.17 | 0.04 |
| Ga-on-Cu antisite | 0.70 | 0.04 |
| Ga-on-Sb antisite | −0.05 | 0.04 |
| Ga-on-La antisite | 0.76 | 0.09 |
| Sb vacancy | 0.26 | 0.16 |
| Sb-on-Si antisite | 0.45 | 0.02 |
| Sb-on-Cu antisite | 1.19 | 0.07 |
| Sb-on-Ga antisite | 0.72 | 0.04 |
| Sb-on-La antisite | 0.78 | 0.08 |
| La vacancy | 0.51 | 0.13 |
| La-on-Si antisite | 2.68 | 0.04 |
| La-on-Cu antisite | 2.69 | 0.03 |
| La-on-Ga antisite | 3.40 | 0.08 |
| La-on-Sb antisite | 0.74 | 0.07 |

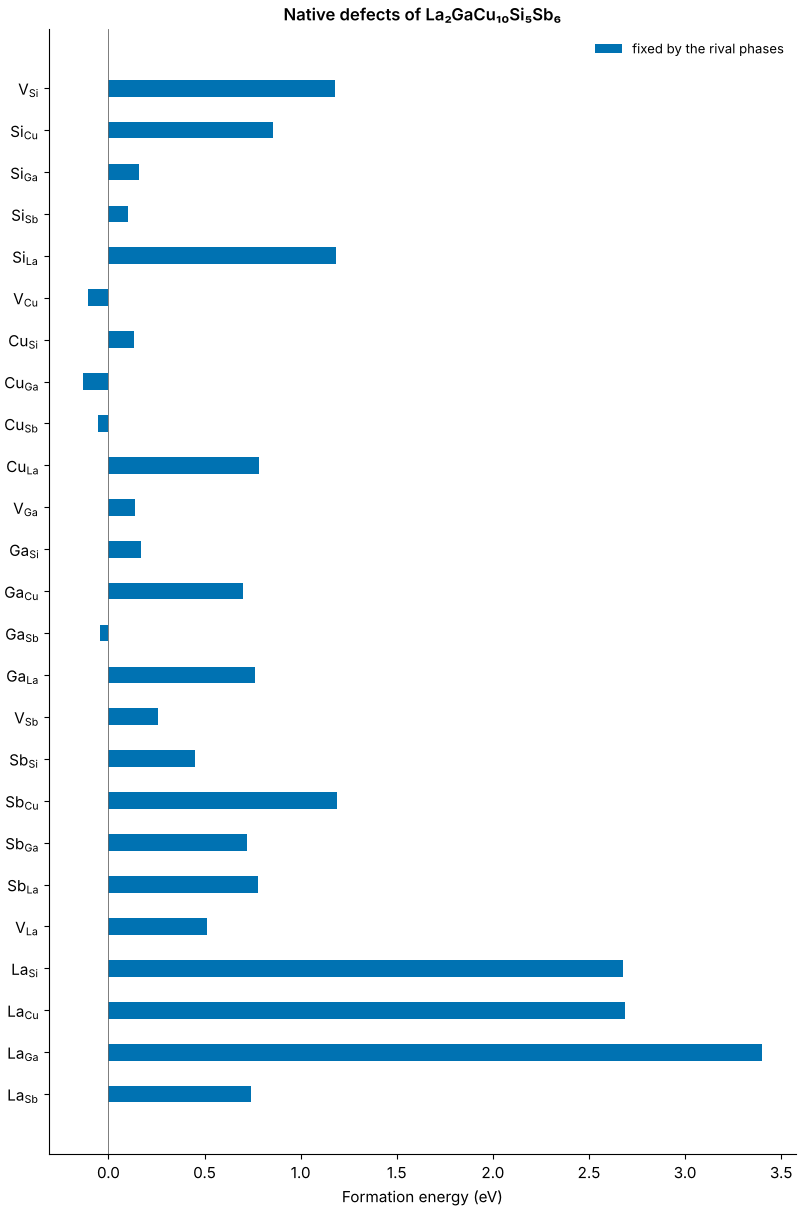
Each defect's formation energy at the chemical potentials that the neighbouring phases fix. V is a vacancy. A pair of elements is an atom of the first on a site of the second.

### Disorder that keeps the composition

A set of defects that keeps the composition has an energy that depends on no chemical potential. Its members are far apart. In its error bar their changes with k add with their signs.

| Set | Defects | Their E_f against the pure elements (eV) | Sum (eV) | For each defect (eV) |
|---|---|---|---|---|
| Si–Ga exchange | Si-on-Ga antisite, Ga-on-Si antisite | (0.55) + (−0.23) | 0.33 ± 0.02 | 0.16 |
| Si–Sb exchange | Si-on-Sb antisite, Sb-on-Si antisite | (0.10) + (0.45) | 0.55 ± 0.01 | 0.28 |
| Cu–Ga exchange | Cu-on-Ga antisite, Ga-on-Cu antisite | (0.13) + (0.43) | 0.57 ± 0.06 | 0.28 |
| Schottky set | 10 × Cu vacancy, Ga vacancy, 2 × La vacancy, 6 × Sb vacancy, 5 × Si vacancy | 10 × (−0.12) + (0.39) + 2 × (3.62) + 6 × (0.11) + 5 × (1.03), with 24 atoms returned to the crystal at −0.193 each | 7.57 ± 2.39 | 0.32 |
| Ga–Sb exchange | Ga-on-Sb antisite, Sb-on-Ga antisite | (−0.44) + (1.12) | 0.67 ± 0.01 | 0.34 |
| Si–Cu exchange | Si-on-Cu antisite, Cu-on-Si antisite | (0.99) + (0.00) | 0.99 ± 0.10 | 0.49 |
| Cu–Sb exchange | Cu-on-Sb antisite, Sb-on-Cu antisite | (−0.18) + (1.32) | 1.14 ± 0.05 | 0.57 |
| Sb–La exchange | Sb-on-La antisite, La-on-Sb antisite | (4.03) + (−2.51) | 1.52 ± 0.03 | 0.76 |
| Cu–La exchange | Cu-on-La antisite, La-on-Cu antisite | (3.91) + (−0.43) | 3.47 ± 0.10 | 1.74 |
| Si–La exchange | Si-on-La antisite, La-on-Si antisite | (4.43) + (−0.57) | 3.86 ± 0.05 | 1.93 |
| Ga–La exchange | Ga-on-La antisite, La-on-Ga antisite | (3.62) + (0.54) | 4.16 ± 0.17 | 2.08 |

### Limits

The supercell has 120 atoms, and no larger one was tried. Each kind was calculated on one site, from one start. Clusters and impurities are left out, so the cheapest defect is only that among defects of single atoms. The crystal has covalent Si–Si bonds, so a defect of a whole bonded group, which wasn't tried, could be cheaper. The error bars cover the k-points, and the unfinished relaxation, and leave out the cell's size, the functional and any lower minimum that no start found.
